# Simulated properties of RbMg2Tl4HgI10, polymorph F1 (part 2 of 3)

The nominal charges in RbMg2Tl4HgI10 are Rb +1, Mg +2, Tl +1, Hg +1 and I -1. A structure search gave the polymorphs and their orderings their names. “The learned potential” is the interatomic potential of that search. PET-MAD and PET-OMat are open learned potentials, and are named wherever they're used. Our DFT code, like VASP, is a plane-wave DFT code. These logs supplement a report on the compound, whose other calculations supply the inputs that aren't derived here.

## Optical properties of RbMg2Tl4HgI10 in polymorph F1

Values are weighted means over 2 orderings of this polymorph, ordering F1-1 (P2) (72%) and ordering F1-2 (P1) (27%), which together stand for 99% of its weight at 300 K. Each one's share includes the orderings that it stands for, which have no DFT of their own.

### Ordering F1-1 (P2)

#### Set-up

The cell has 36 atoms, and these vectors in Å, which fix the axes x, y and z and all fractional coordinates: a₁ = (10.5151, -0.0308, -0.0001); a₂ = (2.5294, 10.2237, -0.0009); a₃ = (0.0001, 0.0022, 13.0566). The ground state is that of r²SCAN+rVV10 in VASP, at 600 eV on a 3×3×2 mesh, with 326 valence electrons.

```
       N       E                     dE             d eps       ncg     rms          rms(c)
DAV:   1    -0.108693205897E+04   -0.10869E+04   -0.15356E-04  5505   0.314E-02    0.904E-02
DAV:   2    -0.108693205973E+04   -0.76239E-06   -0.79131E-06  3405   0.186E-02    0.864E-02
DAV:   3    -0.108693206339E+04   -0.36555E-05   -0.87746E-06  3525   0.230E-02    0.180E-02
DAV:   4    -0.108693206207E+04    0.13208E-05   -0.34326E-06  2730   0.178E-02    0.609E-03
DAV:   5    -0.108693206148E+04    0.58926E-06   -0.30030E-06  2715   0.115E-02
   1 F= -.10869321E+04 E0= -.10869321E+04  d E =-.129886E-35
```

Its density was then held while many empty bands were found on other meshes. ε₂ is the sum of the squared dipoles of all the vertical transitions at each energy, integrated by tetrahedra, and ε₁ follows from it by the Kramers–Kronig relation. This treats electrons and holes as independent, so it has no excitons, no local fields and no transitions that need a phonon. These are the optical run's main settings.

```
ENCUT = 600
NBANDS = 548
ISMEAR = -5
SIGMA = 0.03
METAGGA = R2SCAN
LUSE_VDW = True
BPARAM = 11.95
CPARAM = 0.0093
ICHARG = 11
LOPTICS = True
OMEGAMAX = 120
NEDOS = 12001
CSHIFT = 1e-06
```

#### Convergence

On the 2×2×2 mesh VASP's real part begins with the static tensor:

```
  frequency dependent      REAL DIELECTRIC FUNCTION (independent particle, no local field effects) density-density
     E(ev)        X           Y           Z          XY          YZ          ZX
    0.000000    5.219013    5.132851    4.967401    0.175440    0.000150   -0.000330
```

On the 3×3×2 mesh VASP's real part begins with the static tensor:

```
  frequency dependent      REAL DIELECTRIC FUNCTION (independent particle, no local field effects) density-density
     E(ev)        X           Y           Z          XY          YZ          ZX
    0.000000    5.191407    5.109034    4.971539    0.169065    0.000151   -0.000374
```

| Mesh | Distinct points | Bands | Complete to (eV) | Least direct gap (eV) | ε₁(0) along x | Along y | Along z | Mean |
| --- | --- | --- | --- | --- | --- | --- | --- | --- |
| 2×2×2 | 8 | 600 | 25.2 | 2.452 | 5.219 | 5.133 | 4.967 | 5.106 |
| 3×3×2 | 10 | 600 | 25.21 | 2.610 | 5.191 | 5.109 | 4.972 | 5.091 |

A run is complete up to its top band's lowest level, measured from the valence top. VASP rounds the number of bands up to suit its processors, so two meshes can have unlike numbers. The finer mesh is the one used from here on. As a check, the static limit was also summed directly from the dipoles at the mesh's points, as ε = 1 + (8π e²/V) Σ w r²/ΔE, where r² is the squared dipole as a mean over x, y and z, with e² = 14.400 eV Å, V = 1404.64 Å³ and w each point's weight with its spins. That gives 5.093, against 5.091 from VASP. Up to 23 eV, where both runs are complete, this sum is 5.070 on the coarser mesh and 5.047 on the finer. The table shows how this sum and the oscillator strengths build up with the transitions' energy.

| Up to (eV) | ε₁(0) so far | Electrons' worth of strength |
| --- | --- | --- |
| 3 | 1.068 | 0.56 |
| 4 | 1.498 | 6.28 |
| 5 | 2.522 | 27.52 |
| 6 | 3.286 | 50.71 |
| 7 | 3.738 | 70.05 |
| 8 | 4.108 | 91.18 |
| 9 | 4.383 | 111.35 |
| 10 | 4.584 | 129.76 |
| 12 | 4.779 | 153.17 |
| 14 | 4.876 | 169.73 |
| 16 | 4.949 | 186.30 |
| 18 | 4.993 | 199.34 |
| 20 | 5.022 | 209.71 |
| 22 | 5.040 | 217.73 |
| 24 | 5.053 | 224.64 |
| 26 | 5.062 | 230.87 |
| 28 | 5.070 | 236.36 |
| 30 | 5.077 | 242.66 |
| all | 5.093 | 261.07 |

A complete set of bands would give about the cell's 326 electrons, so 65 are missing, all in transitions above 25.21 eV. One electron's strength at the energy ΔE adds (4π e² ħ²/mV)/ΔE² = 0.98 eV²/ΔE² to the static permittivity. So the permittivity here is too low, by at most 65 × 0.98/25.21² = 0.10, and by less as far as those transitions lie higher.

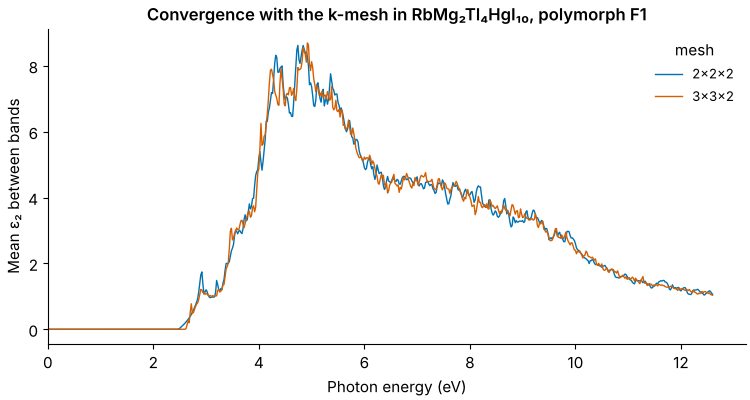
Ordering F1-1 (P2). The mean ε₂ of transitions between bands on each k-mesh, as calculated, with no shift and no further smoothing.

#### The gap

The band edges were sought on the finer mesh and in a further run at the held density, at Γ and at the band edges' own points. These are VASP's levels in eV round the gap, where the edges and the least direct gap lie.

```
 k-point     9 :       0.3333    0.3333    0.5000
  band No.  band energies     occupation
    162       1.2258      2.00000
    163       1.2606      2.00000
    164       3.9279      0.00000
    165       4.4778      0.00000
 k-point     2 :      -0.3333    0.3333    0.0000
  band No.  band energies     occupation
    162       1.1691      2.00000
    163       1.1836      2.00000
    164       3.8389      0.00000
    165       4.6262      0.00000
 k-point     1 :      -0.3333    0.3333    0.5000
  band No.  band energies     occupation
    162       1.1250      2.00000
    163       1.2363      2.00000
    164       3.8463      0.00000
    165       4.6466      0.00000
```

So r²SCAN+rVV10 has the valence top at (0.333, 0.333, 0.5) and the conduction bottom at (-0.333, 0.333, 0), and its gap is 3.8389 − 1.2606 = 2.578 eV. The least direct gap is 2.610 eV, at (-0.333, 0.333, 0.5).

A semilocal functional tends to make gaps too narrow, so the levels were calculated again in the hybrid HSE06. A gap needs fewer k-points than a spectrum does. It was run at 500 eV on a 2×2×2 mesh, with the band edges' own points added at no weight where the mesh lacks them. r²SCAN was run first with the same settings and no rVV10, to give the starting orbitals and a gap to compare with.

```
 k-point     4 :       0.5000    0.5000    0.0000
  band No.  band energies     occupation
    162       1.2267      2.00000
    163       1.2815      2.00000
    164       3.7503      0.00000
    165       4.5857      0.00000
```

Its gap is 3.7503 − 1.2815 = 2.469 eV, and its least direct gap among these few points 2.469 eV. The hybrid then took these settings and cycles.

```
ENCUT = 500
NBANDS = 195
GGA = PE
LHFCALC = True
HFSCREEN = 0.20787
PRECFOCK = Fast
```

```
       N       E                     dE             d eps       ncg     rms          rms(c)
DAV:   1    -0.107071877890E+03   -0.10707E+03   -0.60532E+00  4815   0.787E+00    0.836E+00
DAV:   2    -0.107125824357E+03   -0.53946E-01   -0.33084E-01  6900   0.217E+00    0.635E+00
DAV:   3    -0.107121021424E+03    0.48029E-02   -0.20703E-02  6915   0.548E-01    0.472E+00
DAV:   4    -0.107117446351E+03    0.35751E-02   -0.39758E-03  4425   0.248E-01    0.354E+00
DAV:   5    -0.107115808574E+03    0.16378E-02   -0.14827E-03  2925   0.170E-01    0.264E+00
DAV:   6    -0.107115043502E+03    0.76507E-03   -0.91079E-04  2730   0.168E-01    0.197E+00
DAV:   7    -0.107114689484E+03    0.35402E-03   -0.90540E-04  2490   0.148E-01
   1 F= -.10711469E+03 E0= -.10711469E+03  d E =-.802943E-95
```

These are its levels at every point that was run.

```
 k-point     1 :       0.0000    0.0000    0.0000
  band No.  band energies     occupation
    162       0.8549      2.00000
    163       0.9409      2.00000
    164       4.3561      0.00000
    165       4.5145      0.00000
 k-point     2 :       0.5000    0.0000    0.0000
  band No.  band energies     occupation
    162       0.8416      2.00000
    163       0.8448      2.00000
    164       4.3904      0.00000
    165       4.7302      0.00000
 k-point     3 :       0.0000    0.5000    0.0000
  band No.  band energies     occupation
    162       0.8455      2.00000
    163       0.8830      2.00000
    164       4.3649      0.00000
    165       4.7110      0.00000
 k-point     4 :       0.5000    0.5000    0.0000
  band No.  band energies     occupation
    162       0.9045      2.00000
    163       0.9930      2.00000
    164       3.9755      0.00000
    165       4.6405      0.00000
 k-point     5 :       0.0000    0.0000    0.5000
  band No.  band energies     occupation
    162       0.7548      2.00000
    163       0.9220      2.00000
    164       4.4414      0.00000
    165       4.7346      0.00000
 k-point     6 :       0.5000    0.0000    0.5000
  band No.  band energies     occupation
    162       0.8357      2.00000
    163       0.8682      2.00000
    164       4.3859      0.00000
    165       4.9184      0.00000
 k-point     7 :       0.0000    0.5000    0.5000
  band No.  band energies     occupation
    162       0.7684      2.00000
    163       0.9562      2.00000
    164       4.3667      0.00000
    165       4.9510      0.00000
 k-point     8 :       0.5000    0.5000    0.5000
  band No.  band energies     occupation
    162       0.9952      2.00000
    163       1.0274      2.00000
    164       4.0118      0.00000
    165       4.5263      0.00000
 k-point     9 :       0.3333    0.3333    0.5000
  band No.  band energies     occupation
    162       0.9764      2.00000
    163       0.9812      2.00000
    164       4.2017      0.00000
    165       4.5706      0.00000
 k-point    10 :      -0.3333    0.3333    0.0000
  band No.  band energies     occupation
    162       0.8719      2.00000
    163       0.9015      2.00000
    164       4.1027      0.00000
    165       4.7317      0.00000
```

The valence top lies at (0.5, 0.5, 0.5) and the conduction bottom at (0.5, 0.5, 0), so the gap is 3.9755 − 1.0274 = 2.948 eV. Among these points the least direct gap is 2.982 eV, at (0.5, 0.5, 0). At the same settings the hybrid thus changes the gap by +0.479 eV. Those settings, with no rVV10, a lower cutoff and fewer points, take the gap from r²SCAN+rVV10's 2.578 to 2.469 eV, which no error bar here covers. Against the gap of the spectrum's own bands, HSE06's lies 2.9481 − 2.5783 = 0.3698 eV higher. Moving all their empty levels up by that puts their least direct gap at 2.610 + 0.370 = 2.98 eV.

For an error bar both were run again on a 1×1×1 mesh. First r²SCAN, then HSE06:

```
 k-point     2 :       0.3333    0.3333    0.5000
  band No.  band energies     occupation
    162       1.2415      2.00000
    163       1.2957      2.00000
    164       3.9493      0.00000
    165       4.5249      0.00000
 k-point     3 :      -0.3333    0.3333    0.0000
  band No.  band energies     occupation
    162       1.1816      2.00000
    163       1.2084      2.00000
    164       3.8624      0.00000
    165       4.6676      0.00000
```

```
 k-point     2 :       0.3333    0.3333    0.5000
  band No.  band energies     occupation
    162       0.9854      2.00000
    163       1.0026      2.00000
    164       4.1885      0.00000
    165       4.5701      0.00000
 k-point     3 :      -0.3333    0.3333    0.0000
  band No.  band energies     occupation
    162       0.8857      2.00000
    163       0.9067      2.00000
    164       4.0900      0.00000
    165       4.7282      0.00000
```

Here the gaps are 3.8624 − 1.2957 = 2.567 eV and 4.0900 − 1.0026 = 3.087 eV, so the hybrid's change is +0.521 eV. HSE06's gaps on the two meshes differ by |2.9481 − 3.0874| = 0.1393 eV.

Heavy atoms' orbitals make up part of the band edges, so r²SCAN was also run with spinors and spin–orbit coupling, self-consistently on a 1×1×1 mesh with the band edges' own points added. These are the edges without the coupling, and then with it, where each level holds one electron.

```
 k-point     2 :       0.3333    0.3333    0.5000
  band No.  band energies     occupation
    162       1.1702      2.00000
    163       1.2240      2.00000
    164       3.8783      0.00000
    165       4.4537      0.00000
 k-point     3 :      -0.3333    0.3333    0.0000
  band No.  band energies     occupation
    162       1.1102      2.00000
    163       1.1371      2.00000
    164       3.7914      0.00000
    165       4.5962      0.00000
```

```
 k-point     2 :       0.3333    0.3333    0.5000
  band No.  band energies     occupation
    323       1.3095      1.00000
    324       1.3180      1.00000
    325       1.4102      1.00000
    326       1.4192      1.00000
    327       3.8440      0.00000
    328       3.8581      0.00000
    329       4.2079      0.00000
    330       4.2241      0.00000
 k-point     3 :      -0.3333    0.3333    0.0000
  band No.  band energies     occupation
    323       1.2727      1.00000
    324       1.3013      1.00000
    325       1.3183      1.00000
    326       1.3312      1.00000
    327       3.7552      0.00000
    328       3.7782      0.00000
    329       4.3362      0.00000
    330       4.3507      0.00000
```

The gap goes from 3.7914 − 1.2240 = 2.567 eV to 3.7552 − 1.4192 = 2.336 eV, a change of -0.231 eV. Added to HSE06's gap, that gives 2.72 eV. The spectrum below leaves the coupling out.

#### Which transitions are allowed

A transition's oscillator strength along an axis is f = ΔE |r|² / (ħ²/2m), with r the dipole between its two states, read from VASP's file WAVEDER. It is added up over degenerate levels, for one spin. ħ²/2m is 3.810 eV Å². Here and below, physical constants are CODATA's. V1 is the highest filled band and C1 the lowest empty one. Here a transition counts as allowed if f reaches 0.05 along some axis, as forbidden if it stays under 0.001, and as weak in between. These are the lowest at the points of the further run, among those from at most the 11 highest filled bands to at most the 7 lowest empty ones, with r²SCAN+rVV10's own energies.

At (-0.333, 0.333, 0.5):

| ΔE (eV) | From | To | r² along x, y, z (Å²) | f along x | f along y | f along z | Kind |
| --- | --- | --- | --- | --- | --- | --- | --- |
| 2.610 | V1 (I p 74% and Tl s 13%) | C1 (Hg s 44% and I p 32%) | 0.3308, 0.5740, 0.0050 | 0.2266 | 0.3932 | 0.0034 | allowed |
| 2.721 | V2 (I p 82% and Tl s 15%) | C1 (Hg s 44% and I p 32%) | 0.0454, 0.0214, 0.0109 | 0.0324 | 0.0153 | 0.0078 | weak |
| 2.737 | V3 (I p 99%) | C1 (Hg s 44% and I p 32%) | 0.0058, 0.0002, 0.0002 | 0.0041 | 0.0001 | 0.0002 | weak |
| 2.759 | V4 (I p 80% and Tl s 16%) | C1 (Hg s 44% and I p 32%) | 0.1980, 0.0028, 0.0302 | 0.1434 | 0.0020 | 0.0219 | allowed |
| 2.847 | V5 (I p 85% and Tl s 12%) | C1 (Hg s 44% and I p 32%) | 0.0322, 0.0683, 0.1661 | 0.0240 | 0.0511 | 0.1241 | allowed |
| 2.889 | V6 (I p 91%) | C1 (Hg s 44% and I p 32%) | 0.0705, 0.0004, 0.0101 | 0.0534 | 0.0003 | 0.0077 | allowed |
| 2.898 | V7 (I p 93%) | C1 (Hg s 44% and I p 32%) | 0.0418, 0.0005, 0.0048 | 0.0318 | 0.0004 | 0.0037 | weak |
| 2.929 | V8 (I p 95%) | C1 (Hg s 44% and I p 32%) | 0.0216, 0.0112, 0.0034 | 0.0166 | 0.0086 | 0.0026 | weak |
| 2.960 | V9 (I p 90%) | C1 (Hg s 44% and I p 32%) | 0.0502, 0.0088, 0.0013 | 0.0390 | 0.0068 | 0.0010 | weak |
| 2.981 | V10 (I p 86%) | C1 (Hg s 44% and I p 32%) | 0.0001, 0.0359, 0.0119 | 0.0001 | 0.0281 | 0.0093 | weak |
| 3.043 | V11 (I p 89%) | C1 (Hg s 44% and I p 32%) | 0.1293, 0.0203, 0.0250 | 0.1033 | 0.0162 | 0.0199 | allowed |
| 3.410 | V1 (I p 74% and Tl s 13%) | C2 (Tl p 65% and I p 13%) | 0.1207, 0.1224, 0.0084 | 0.1080 | 0.1096 | 0.0075 | allowed |

At (-0.333, 0.333, 0):

| ΔE (eV) | From | To | r² along x, y, z (Å²) | f along x | f along y | f along z | Kind |
| --- | --- | --- | --- | --- | --- | --- | --- |
| 2.655 | V1 (I p 90%) | C1 (Hg s 44% and I p 32%) | 0.0340, 0.0036, 0.0016 | 0.0237 | 0.0025 | 0.0011 | weak |
| 2.670 | V2 (I p 77% and Tl s 14%) | C1 (Hg s 44% and I p 32%) | 0.2212, 0.4739, 0.0063 | 0.1550 | 0.3321 | 0.0044 | allowed |
| 2.708 | V3 (I p 82% and Tl s 15%) | C1 (Hg s 44% and I p 32%) | 0.0218, 0.0000, 0.0058 | 0.0155 | 0.0000 | 0.0041 | weak |
| 2.764 | V4 (I p 79% and Tl s 16%) | C1 (Hg s 44% and I p 32%) | 0.0721, 0.1473, 0.0101 | 0.0523 | 0.1069 | 0.0073 | allowed |
| 2.813 | V5 (I p 89%) | C1 (Hg s 44% and I p 32%) | 0.0314, 0.0014, 0.0148 | 0.0232 | 0.0010 | 0.0109 | weak |
| 2.844 | V6 (I p 83% and Tl s 13%) | C1 (Hg s 44% and I p 32%) | 0.0020, 0.0069, 0.0252 | 0.0015 | 0.0052 | 0.0188 | weak |
| 2.862 | V7 (I p 82% and Tl s 14%) | C1 (Hg s 44% and I p 32%) | 0.0142, 0.0378, 0.0276 | 0.0107 | 0.0284 | 0.0208 | weak |
| 2.919 | V8 (I p 96%) | C1 (Hg s 44% and I p 32%) | 0.1705, 0.0250, 0.0041 | 0.1306 | 0.0192 | 0.0031 | allowed |
| 2.961 | V9 (I p 89%) | C1 (Hg s 44% and I p 32%) | 0.2048, 0.0003, 0.0173 | 0.1591 | 0.0002 | 0.0135 | allowed |
| 2.989 | V10 (I p 94%) | C1 (Hg s 44% and I p 32%) | 0.0112, 0.0142, 0.0031 | 0.0088 | 0.0112 | 0.0025 | weak |
| 3.024 | V11 (I p 89%) | C1 (Hg s 44% and I p 32%) | 0.3773, 0.0208, 0.0017 | 0.2994 | 0.0165 | 0.0013 | allowed |
| 3.443 | V1 (I p 90%) | C2 (Tl p 57% and I p 19%) | 0.0000, 0.0057, 0.0175 | 0.0000 | 0.0051 | 0.0158 | weak |

At Γ:

| ΔE (eV) | From | To | r² along x, y, z (Å²) | f along x | f along y | f along z | Kind |
| --- | --- | --- | --- | --- | --- | --- | --- |
| 2.851 | V1 (I p 79% and Tl s 19%) | C1 (Hg s 45% and I p 33%) | 0.0847, 0.0203, 0.0000 | 0.0634 | 0.0152 | 0.0000 | allowed |
| 2.934 | V2 (I p 84% and Tl s 11%) | C1 (Hg s 45% and I p 33%) | 0.3777, 0.0125, 0.0000 | 0.2909 | 0.0097 | 0.0000 | allowed |
| 2.945 | V3 (I p 82% and Tl s 13%) | C1 (Hg s 45% and I p 33%) | 0.0094, 0.3457, 0.0000 | 0.0073 | 0.2671 | 0.0000 | allowed |
| 2.957 | V4 (I p 80% and Tl s 17%) | C1 (Hg s 45% and I p 33%) | 0.0000, 0.0000, 0.8251 | 0.0000 | 0.0000 | 0.6403 | allowed |
| 3.095 | V5 (I p 97%) | C1 (Hg s 45% and I p 33%) | 0.0000, 0.0000, 0.0019 | 0.0000 | 0.0000 | 0.0015 | weak |
| 3.169 | V6 (I p 98%) | C1 (Hg s 45% and I p 33%) | 0.0000, 0.0000, 0.1567 | 0.0000 | 0.0000 | 0.1303 | allowed |
| 3.181 | V7 (I p 93%) | C1 (Hg s 45% and I p 33%) | 0.0001, 0.0002, 0.1746 | 0.0001 | 0.0001 | 0.1458 | allowed |
| 3.197 | V8 (I p 74% and Tl s 14%) | C1 (Hg s 45% and I p 33%) | 0.1891, 0.1622, 0.0003 | 0.1587 | 0.1361 | 0.0003 | allowed |
| 3.200 | V1 (I p 79% and Tl s 19%) | C2 (Tl p 64% and Mg s 11%) | 0.0000, 0.0000, 0.2373 | 0.0000 | 0.0000 | 0.1993 | allowed |
| 3.234 | V9 (I p 98%) | C1 (Hg s 45% and I p 33%) | 0.0000, 0.0000, 0.0122 | 0.0000 | 0.0000 | 0.0104 | weak |
| 3.262 | V10 (I p 91%) | C1 (Hg s 45% and I p 33%) | 0.0026, 0.1063, 0.0000 | 0.0022 | 0.0910 | 0.0000 | allowed |
| 3.284 | V2 (I p 84% and Tl s 11%) | C2 (Tl p 64% and Mg s 11%) | 0.0000, 0.0000, 0.0064 | 0.0000 | 0.0000 | 0.0055 | weak |

The lowest transition, at (-0.333, 0.333, 0.5), goes from I p 74% and Tl s 13% to Hg s 44% and I p 32%. It is allowed, with f = 0.393 along y.

#### The spectrum

These are rows of VASP's imaginary part, every 0.1 eV and then every 0.5, on the 3×3×2 mesh, from just under the gap, before any shift.

```
  frequency dependent IMAGINARY DIELECTRIC FUNCTION (independent particle, no local field effects) density-density
     E(ev)      X         Y         Z        XY        YZ        ZX
    2.400000    0.000000    0.000000    0.000000    0.000000    0.000000    0.000000
    2.500000    0.000000    0.000000    0.000000    0.000000    0.000000    0.000000
    2.600000    0.000000    0.000000    0.000000    0.000000    0.000000    0.000000
    2.700000    0.596747    0.732690    0.022739    0.573478    0.000874    0.000604
    2.800000    0.987731    0.962075    0.130861    0.718243    0.000843   -0.000074
    2.900000    1.570734    1.624529    0.507528    1.073186    0.006293   -0.000243
    3.000000    1.253265    1.228480    0.808026    0.611874    0.002107    0.000038
    3.100000    1.407220    1.041808    0.533607    0.692617   -0.002490    0.000853
    3.200000    1.666204    0.997057    0.318386    0.824043   -0.002211   -0.001774
    3.300000    1.716354    1.312122    0.576582    0.831827   -0.001575   -0.000719
    3.400000    2.539322    2.000515    1.182833    1.350281   -0.000994   -0.001983
    3.500000    3.253757    2.500479    2.273526    1.388962   -0.010782   -0.023218
    3.600000    3.578723    2.987394    2.432373    0.887524   -0.003469    0.002936
    3.700000    3.775232    3.156944    2.690261    0.390968    0.002711   -0.002680
    3.800000    4.151886    3.504166    2.914569    0.639918   -0.001960   -0.003657
    3.900000    3.757185    3.746115    3.746185    0.010443   -0.001378    0.002520
    4.000000    4.859017    4.387958    5.021015    0.207410    0.004555   -0.003061
    4.100000    5.065601    4.857113    7.660597   -0.240950    0.000855   -0.009655
    4.200000    6.782937    7.226999    8.001772   -0.509662   -0.010037   -0.009084
    4.300000    7.695586    6.652577    7.155989   -0.605150   -0.000385    0.003813
    4.400000    6.227763    7.739162    8.480147   -0.348679    0.005489   -0.003960
    4.500000    6.486555    6.385872    7.212072    0.462374   -0.003382   -0.002347
    4.600000    6.587625    7.358299    8.189680   -0.441961    0.010757   -0.002156
    4.700000    7.302522    6.370174    6.925518    0.276427    0.002829   -0.004220
    4.800000    7.626276    7.561294    8.379825    0.097351   -0.014292   -0.003432
    4.900000    8.191629    8.416996    7.036533   -0.199391    0.009768   -0.009614
    5.000000    7.275289    8.698393    7.848410   -1.687344   -0.003848    0.005047
    5.100000    7.677277    7.558024    7.120165    0.547114    0.005350    0.000116
    5.200000    8.004272    7.439957    6.420958    0.582417   -0.006394    0.005457
    5.300000    6.884098    7.672261    7.448882   -0.574210    0.022265   -0.021293
    5.400000    6.568932    7.223041    6.100434   -1.257299   -0.022579    0.024688
    5.500000    6.000985    7.471751    6.517162   -0.535896   -0.000128   -0.000169
    5.600000    6.121909    6.207468    5.968501   -0.619782   -0.020043    0.018379
    5.700000    6.741738    6.536884    6.001616    0.075433    0.006550   -0.004031
    5.800000    6.158974    6.259320    5.547524   -0.209327    0.006881   -0.000741
    5.900000    5.216188    5.666315    4.925515   -0.603577   -0.003888   -0.005873
    6.000000    5.246988    5.383593    5.161567    0.042766    0.005471    0.001102
    6.100000    5.725607    5.453463    4.616126   -0.115289   -0.006761    0.010398
    6.200000    4.978351    4.834277    4.768573    0.505668    0.003268    0.004277
    6.300000    4.782498    4.882386    3.935680    0.767104   -0.001037    0.005636
    6.400000    4.487970    4.293053    4.172873    0.499964   -0.002171   -0.001496
    6.500000    4.779338    4.376645    4.217183    0.623528   -0.004437   -0.002803
    6.600000    4.568580    4.897337    3.963526    0.311884    0.002830    0.004704
    6.700000    4.589747    4.105499    3.929092    0.269307    0.003377   -0.005160
    6.800000    4.958523    4.770278    4.580182    0.453021   -0.002093    0.000381
    6.900000    4.311480    4.218528    4.140212    0.538151   -0.005786    0.007644
    7.000000    4.618801    4.288481    4.789037    0.517531   -0.003754    0.003472
    7.100000    5.167652    4.546278    4.195093    0.627030    0.000808   -0.000005
    7.200000    4.680053    4.340457    4.422453    0.499028    0.004580    0.001695
    7.300000    4.323165    4.450539    4.288518    0.651268    0.009023    0.001481
    7.400000    4.703019    4.293032    4.727381    0.218897   -0.007190    0.010610
    7.500000    4.253484    4.027403    4.645606    0.160080    0.003353   -0.007170
    7.600000    3.841905    4.434716    4.655204   -0.369768   -0.011051    0.006426
    7.700000    4.000631    4.118288    4.909215   -0.399577    0.003896   -0.003327
    7.800000    4.096403    4.328617    4.286708   -0.286584    0.009064   -0.011242
    7.900000    3.844187    4.469593    3.812509    0.123673    0.002883    0.006036
    8.000000    3.916552    3.555765    4.646761   -0.026292    0.000115    0.000105
    8.100000    3.230866    3.114819    3.931034    0.087960   -0.007160    0.004162
    8.200000    4.021942    3.613705    3.857007    0.123092    0.005048   -0.002732
    8.300000    3.635322    3.922106    3.452682    0.022558   -0.001620   -0.005668
    8.400000    3.606586    3.755292    3.894517   -0.126757   -0.000094    0.003814
    8.500000    3.523958    3.955531    3.599387   -0.195950   -0.003592   -0.005841
    8.600000    3.684429    3.473450    3.422113   -0.153570   -0.000860   -0.008986
    8.700000    3.577402    3.526012    3.783523    0.235919   -0.004218    0.004553
    8.800000    3.743902    3.711364    3.918960   -0.026101   -0.012053    0.002687
    8.900000    3.650889    3.805951    3.502232    0.089735   -0.000251    0.002056
    9.000000    3.193375    3.562047    3.521902    0.112772    0.002820   -0.004874
    9.100000    3.323272    3.107056    3.690364    0.131360    0.004781    0.003246
    9.200000    3.500876    3.141755    3.428571   -0.095578   -0.007122    0.001328
    9.300000    2.857625    3.147605    3.135702   -0.308108   -0.000668   -0.002662
    9.400000    2.961886    3.035190    2.989351   -0.177862   -0.002220    0.003643
    9.500000    2.833543    2.626594    2.739012   -0.056379    0.000297   -0.000073
    9.600000    2.679035    3.101041    2.913893   -0.217263   -0.001531   -0.003436
    9.700000    2.683199    3.059995    2.735231    0.050270    0.007700    0.002753
    9.800000    2.717125    2.920631    2.909955   -0.207534   -0.007800    0.000117
    9.900000    2.533520    2.576756    2.537843   -0.147513    0.001206    0.003247
   10.000000    2.382533    2.346617    2.622981   -0.293063    0.003652    0.005963
   10.100000    2.331723    2.295477    2.309493   -0.082859   -0.002498   -0.002375
   10.200000    2.313378    2.512811    2.396050   -0.169196    0.003599   -0.000286
   10.300000    2.095120    2.161617    2.242014   -0.076055   -0.001621    0.005841
   10.400000    1.845254    1.880342    2.104520   -0.005571   -0.001208   -0.001988
   10.500000    1.982935    2.161760    1.877599   -0.123749   -0.003481    0.004072
   10.600000    1.837546    1.938226    1.820342   -0.106214    0.004138   -0.001938
   10.700000    1.949557    1.694131    1.698040    0.022480   -0.002237    0.002870
   10.800000    1.844286    1.936969    1.676141    0.217367   -0.002428   -0.000229
   10.900000    1.624182    1.810981    1.581395    0.005192    0.005055   -0.000222
   11.000000    1.467808    1.607771    1.521894    0.006411   -0.001905   -0.004167
   11.100000    1.505510    1.561191    1.577266    0.057067   -0.002044    0.002312
   11.200000    1.309173    1.527182    1.424529    0.066809    0.000172    0.001728
   11.300000    1.367317    1.431817    1.441311    0.080794    0.007258    0.002249
   11.400000    1.514064    1.375265    1.340032    0.081588   -0.005921   -0.000830
   11.500000    1.445246    1.381087    1.203278    0.026841    0.001917    0.002520
   11.600000    1.383657    1.286217    1.388134   -0.066671   -0.002136    0.000312
   11.700000    1.287800    1.255853    1.353793   -0.048306    0.002011   -0.002094
   11.800000    1.359183    1.340057    1.255018    0.047570   -0.000337    0.000216
   11.900000    1.181030    1.301086    1.183531   -0.068053    0.000971   -0.000248
   12.000000    1.175089    1.127460    1.405374   -0.123079    0.000389    0.001155
   12.100000    1.080515    1.159088    1.300960   -0.061703   -0.000233   -0.001583
   12.200000    1.054333    1.095338    1.238950   -0.090065   -0.000571   -0.003117
   12.300000    1.063189    1.030623    1.158835   -0.079263    0.002258    0.001577
   12.400000    1.096790    1.113122    1.223656   -0.107180   -0.004169   -0.001380
   12.500000    1.085202    1.078104    1.233758   -0.086104   -0.004748   -0.001453
   12.600000    0.996291    1.040278    1.069705   -0.088159    0.000343   -0.000270
   13.000000    0.998116    1.005180    0.882453   -0.022506   -0.002020    0.002269
   13.500000    0.873082    0.818388    0.759147   -0.075321    0.000316   -0.000285
   14.000000    0.890798    0.918768    0.810169    0.013794    0.000361    0.000653
   14.500000    0.954388    0.932034    0.930383    0.062460   -0.000081    0.000225
   15.000000    0.972542    0.965615    1.001090    0.041484    0.000122    0.000680
   15.500000    0.731114    0.719842    0.680483    0.003281    0.000617   -0.000243
   16.000000    0.692448    0.671796    0.646849    0.001764   -0.000971    0.000074
   16.500000    0.586914    0.650923    0.609167   -0.037951    0.001450   -0.001482
   17.000000    0.498893    0.555849    0.627541   -0.048427    0.000157    0.000004
   17.500000    0.563295    0.550447    0.591588   -0.035415   -0.000740   -0.000451
   18.000000    0.565127    0.565453    0.498197   -0.002270   -0.000433   -0.000039
   18.500000    0.400237    0.455200    0.395174   -0.030275    0.000354   -0.000233
   19.000000    0.433603    0.415965    0.441780   -0.019896    0.000195    0.000014
   19.500000    0.371872    0.373806    0.431023   -0.017240   -0.000082   -0.000143
   20.000000    0.298045    0.297444    0.325542    0.006800   -0.000465    0.000050
   20.500000    0.311311    0.316422    0.323219   -0.019271   -0.004033    0.004769
   21.000000    0.295518    0.292669    0.298221   -0.010088   -0.000248    0.000256
   21.500000    0.284486    0.279743    0.278072    0.002902    0.000125    0.000137
   22.000000    0.264954    0.259165    0.271104   -0.000817   -0.000069    0.000306
   22.500000    0.249816    0.239990    0.268407    0.010961   -0.000069   -0.000055
   23.000000    0.220458    0.241760    0.231760    0.000068    0.000185    0.000020
   23.500000    0.214141    0.229074    0.196438   -0.009108   -0.000237    0.000184
   24.000000    0.214650    0.208797    0.213646    0.006170   -0.000356   -0.000022
   24.500000    0.212971    0.198860    0.219345    0.001251    0.000331    0.000064
```

Every transition under 30 eV was moved up by the 0.370 eV that brings the gap to HSE06's, with its dipole kept, and ε₁ was found again. That takes the mean static permittivity from 5.09 to 4.84, with principal values from 4.74 to 5.05.

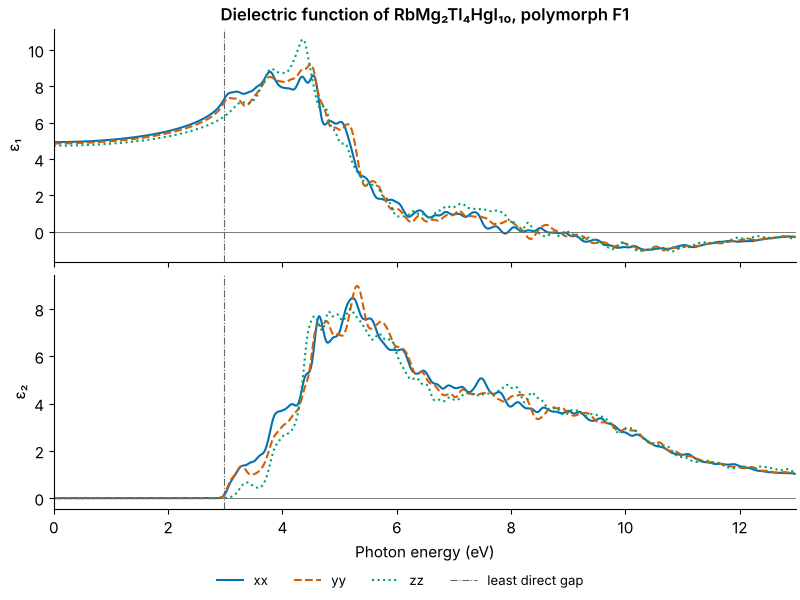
Ordering F1-1 (P2). The real (top) and imaginary (bottom) diagonal parts of the dielectric tensor from independent transitions in r²SCAN+rVV10, moved up by 0.37 eV to HSE06's gap, smoothed by 0.05 eV.

The table gives the tensor that results, in the axes above, each value as a mean over 0.02 eV. The complex index is n + ik = √ε, the absorption coefficient is α = 4πk/λ, and the reflectance face on is |(√ε − 1)/(√ε + 1)|². In the table n, k and α are those of the mean of the tensor's diagonal, and R is the mean over its three principal polarisations.

| Energy (eV) | ε₁ xx | ε₁ yy | ε₁ zz | ε₁ xy | ε₁ xz | ε₁ yz | ε₂ xx | ε₂ yy | ε₂ zz | ε₂ xy | ε₂ xz | ε₂ yz | n | k | α (1/µm) | R (%) |
| --- | --- | --- | --- | --- | --- | --- | --- | --- | --- | --- | --- | --- | --- | --- | --- | --- |
| 0.0 | 4.93 | 4.86 | 4.74 | 0.15 | 0.00 | 0.00 | 0.00 | 0.00 | 0.00 | 0.00 | 0.00 | 0.00 | 2.201 | 0.000 | 0.00 | 14.1 |
| 0.5 | 4.96 | 4.89 | 4.76 | 0.15 | 0.00 | 0.00 | 0.00 | 0.00 | 0.00 | 0.00 | 0.00 | 0.00 | 2.207 | 0.000 | 0.00 | 14.2 |
| 1.0 | 5.06 | 4.98 | 4.85 | 0.16 | 0.00 | 0.00 | 0.00 | 0.00 | 0.00 | 0.00 | 0.00 | 0.00 | 2.228 | 0.000 | 0.00 | 14.5 |
| 1.5 | 5.24 | 5.15 | 5.00 | 0.19 | 0.00 | 0.00 | 0.00 | 0.00 | 0.00 | 0.00 | 0.00 | 0.00 | 2.265 | 0.000 | 0.00 | 15.0 |
| 2.0 | 5.53 | 5.43 | 5.24 | 0.23 | 0.00 | 0.00 | 0.00 | 0.00 | 0.00 | 0.00 | 0.00 | 0.00 | 2.324 | 0.000 | 0.00 | 15.9 |
| 2.1 | 5.61 | 5.50 | 5.31 | 0.24 | 0.00 | 0.00 | 0.00 | 0.00 | 0.00 | 0.00 | 0.00 | 0.00 | 2.340 | 0.000 | 0.00 | 16.1 |
| 2.2 | 5.70 | 5.59 | 5.38 | 0.26 | 0.00 | 0.00 | 0.00 | 0.00 | 0.00 | 0.00 | 0.00 | 0.00 | 2.357 | 0.000 | 0.00 | 16.3 |
| 2.3 | 5.80 | 5.68 | 5.46 | 0.28 | 0.00 | 0.00 | 0.00 | 0.00 | 0.00 | 0.00 | 0.00 | 0.00 | 2.376 | 0.000 | 0.00 | 16.6 |
| 2.4 | 5.91 | 5.78 | 5.54 | 0.30 | 0.00 | 0.00 | 0.00 | 0.00 | 0.00 | 0.00 | 0.00 | 0.00 | 2.397 | 0.000 | 0.00 | 16.9 |
| 2.5 | 6.04 | 5.90 | 5.64 | 0.33 | 0.00 | 0.00 | 0.00 | 0.00 | 0.00 | 0.00 | 0.00 | 0.00 | 2.421 | 0.000 | 0.00 | 17.2 |
| 2.6 | 6.19 | 6.04 | 5.75 | 0.36 | 0.00 | 0.00 | 0.00 | 0.00 | 0.00 | 0.00 | 0.00 | 0.00 | 2.448 | 0.000 | 0.00 | 17.6 |
| 2.7 | 6.37 | 6.21 | 5.87 | 0.41 | 0.00 | 0.00 | 0.00 | 0.00 | 0.00 | 0.00 | 0.00 | 0.00 | 2.480 | 0.000 | 0.00 | 18.1 |
| 2.8 | 6.59 | 6.42 | 6.01 | 0.48 | 0.00 | 0.00 | 0.00 | 0.00 | 0.00 | 0.00 | 0.00 | 0.00 | 2.517 | 0.000 | 0.00 | 18.6 |
| 2.9 | 6.88 | 6.70 | 6.17 | 0.60 | 0.00 | 0.00 | 0.00 | 0.00 | 0.00 | 0.00 | 0.00 | 0.00 | 2.566 | 0.000 | 0.00 | 19.2 |
| 3.0 | 7.45 | 7.31 | 6.38 | 0.95 | 0.00 | 0.00 | 0.09 | 0.14 | 0.00 | 0.10 | 0.00 | 0.00 | 2.655 | 0.015 | 0.45 | 20.4 |
| 3.1 | 7.51 | 7.18 | 6.65 | 0.69 | 0.00 | 0.00 | 0.87 | 0.97 | 0.04 | 0.79 | 0.00 | 0.00 | 2.670 | 0.117 | 3.67 | 20.8 |
| 3.2 | 7.72 | 7.38 | 7.00 | 0.67 | 0.00 | 0.00 | 1.08 | 1.08 | 0.18 | 0.79 | 0.00 | 0.00 | 2.718 | 0.144 | 4.67 | 21.5 |
| 3.3 | 7.48 | 6.93 | 7.13 | 0.24 | 0.00 | 0.00 | 1.42 | 1.45 | 0.59 | 1.00 | 0.00 | 0.00 | 2.688 | 0.214 | 7.17 | 21.4 |
| 3.4 | 7.78 | 6.90 | 6.95 | 0.20 | 0.00 | 0.00 | 1.47 | 0.95 | 0.73 | 0.59 | 0.00 | 0.00 | 2.692 | 0.195 | 6.71 | 21.2 |
| 3.5 | 7.80 | 7.37 | 7.26 | 0.32 | 0.00 | 0.00 | 1.46 | 1.05 | 0.52 | 0.71 | 0.00 | 0.00 | 2.740 | 0.185 | 6.56 | 21.9 |
| 3.6 | 8.04 | 7.82 | 7.76 | 0.26 | 0.00 | 0.00 | 2.01 | 1.22 | 0.35 | 1.07 | 0.00 | 0.00 | 2.814 | 0.212 | 7.75 | 23.1 |
| 3.7 | 8.55 | 8.34 | 8.46 | 0.32 | 0.00 | 0.00 | 1.87 | 1.49 | 0.71 | 0.92 | 0.00 | 0.00 | 2.916 | 0.232 | 8.71 | 24.3 |
| 3.8 | 9.18 | 8.73 | 9.18 | 0.15 | 0.00 | 0.00 | 2.76 | 2.24 | 1.70 | 1.13 | 0.00 | 0.00 | 3.028 | 0.369 | 14.20 | 26.1 |
| 3.9 | 8.27 | 8.35 | 8.71 | -0.80 | 0.01 | 0.00 | 3.57 | 2.66 | 2.30 | 1.43 | 0.00 | 0.00 | 2.945 | 0.483 | 19.08 | 25.8 |
| 4.0 | 7.98 | 8.27 | 8.81 | -1.15 | 0.00 | 0.00 | 3.64 | 2.99 | 2.63 | 0.59 | 0.01 | 0.00 | 2.938 | 0.525 | 21.30 | 25.7 |
| 4.1 | 7.96 | 8.29 | 8.81 | -0.67 | 0.00 | 0.00 | 3.77 | 3.10 | 2.58 | 0.36 | 0.00 | 0.00 | 2.939 | 0.536 | 22.26 | 25.7 |
| 4.2 | 7.53 | 8.36 | 9.35 | -1.16 | 0.00 | 0.00 | 4.03 | 3.66 | 2.78 | 0.54 | 0.00 | 0.00 | 2.960 | 0.590 | 25.10 | 26.4 |
| 4.3 | 8.48 | 8.85 | 10.17 | -0.85 | -0.01 | 0.00 | 3.85 | 3.50 | 3.57 | 0.00 | -0.01 | -0.01 | 3.085 | 0.590 | 25.71 | 27.5 |
| 4.4 | 8.34 | 8.90 | 10.82 | -0.81 | 0.00 | 0.00 | 5.81 | 4.99 | 6.84 | 0.42 | -0.01 | 0.00 | 3.194 | 0.921 | 41.05 | 30.7 |
| 4.5 | 8.37 | 9.76 | 8.60 | -1.07 | 0.00 | 0.00 | 5.17 | 5.55 | 7.48 | -0.42 | -0.01 | 0.00 | 3.137 | 0.967 | 44.09 | 30.5 |
| 4.6 | 8.46 | 8.00 | 6.77 | -0.67 | 0.01 | 0.01 | 8.10 | 7.72 | 7.82 | -0.75 | 0.01 | 0.00 | 3.065 | 1.286 | 59.94 | 32.5 |
| 4.7 | 5.69 | 7.32 | 6.38 | -0.11 | 0.00 | 0.00 | 7.33 | 7.08 | 6.77 | -0.89 | 0.01 | 0.00 | 2.832 | 1.246 | 59.36 | 30.2 |
| 4.8 | 6.23 | 5.85 | 6.04 | 0.51 | 0.00 | 0.00 | 6.44 | 7.93 | 8.88 | -0.01 | 0.01 | -0.01 | 2.817 | 1.376 | 66.92 | 31.5 |
| 4.9 | 5.97 | 5.78 | 5.91 | -0.40 | 0.00 | 0.02 | 7.01 | 6.83 | 7.59 | 0.20 | 0.00 | 0.01 | 2.751 | 1.298 | 64.47 | 30.2 |
| 5.0 | 6.30 | 5.49 | 4.61 | -0.07 | 0.00 | -0.01 | 6.76 | 6.87 | 7.79 | -0.36 | 0.00 | 0.00 | 2.689 | 1.327 | 67.26 | 30.1 |
| 5.1 | 6.06 | 6.08 | 5.17 | 0.06 | 0.01 | 0.00 | 8.21 | 6.96 | 7.71 | 0.07 | 0.01 | 0.00 | 2.769 | 1.377 | 71.19 | 31.2 |
| 5.2 | 5.00 | 6.01 | 3.83 | -0.78 | 0.00 | 0.01 | 8.65 | 8.10 | 8.28 | 0.28 | -0.01 | 0.00 | 2.706 | 1.541 | 81.24 | 33.0 |
| 5.3 | 3.33 | 4.28 | 3.40 | -1.11 | 0.01 | -0.01 | 8.53 | 9.28 | 8.18 | -0.77 | -0.01 | 0.00 | 2.557 | 1.694 | 90.99 | 34.2 |
| 5.4 | 3.21 | 2.37 | 2.52 | 0.89 | 0.00 | 0.01 | 7.52 | 8.34 | 7.46 | -0.93 | -0.01 | 0.02 | 2.338 | 1.663 | 91.02 | 32.8 |
| 5.5 | 2.87 | 2.47 | 2.54 | 0.20 | 0.01 | -0.01 | 7.56 | 7.13 | 6.97 | 0.42 | 0.00 | 0.00 | 2.271 | 1.590 | 88.65 | 31.3 |
| 5.6 | 1.98 | 2.73 | 2.80 | -0.85 | -0.01 | 0.00 | 7.38 | 7.37 | 6.47 | -0.08 | 0.00 | -0.01 | 2.237 | 1.581 | 89.75 | 31.2 |
| 5.7 | 1.77 | 2.44 | 2.20 | -0.68 | 0.03 | -0.02 | 6.56 | 7.46 | 7.07 | -0.72 | -0.01 | 0.01 | 2.177 | 1.614 | 93.27 | 31.5 |
| 5.8 | 1.71 | 1.76 | 2.09 | 0.52 | -0.01 | 0.01 | 6.23 | 7.13 | 6.70 | -0.74 | 0.00 | -0.01 | 2.097 | 1.594 | 93.72 | 30.8 |
| 5.9 | 1.94 | 0.98 | 1.62 | 0.27 | 0.00 | -0.01 | 6.13 | 6.63 | 6.91 | -0.39 | -0.01 | 0.00 | 2.030 | 1.615 | 96.56 | 31.1 |
| 6.0 | 1.56 | 1.39 | 0.76 | 0.59 | -0.01 | 0.01 | 6.11 | 6.37 | 5.93 | -0.60 | 0.00 | -0.01 | 1.936 | 1.585 | 96.39 | 30.5 |
| 6.1 | 1.16 | 1.02 | 0.74 | 0.17 | 0.01 | 0.00 | 6.33 | 6.25 | 5.49 | -0.16 | 0.00 | 0.01 | 1.881 | 1.601 | 99.00 | 30.7 |
| 6.2 | 0.65 | 0.53 | 0.72 | 0.30 | 0.00 | 0.00 | 5.73 | 5.97 | 5.12 | -0.26 | -0.01 | 0.01 | 1.772 | 1.583 | 99.46 | 30.4 |
| 6.3 | 1.11 | 0.44 | 1.31 | 0.88 | 0.01 | 0.00 | 5.33 | 5.22 | 5.14 | -0.20 | 0.00 | 0.00 | 1.771 | 1.477 | 94.32 | 28.5 |
| 6.4 | 1.28 | 0.99 | 0.83 | 0.64 | 0.01 | -0.01 | 5.20 | 5.42 | 4.94 | 0.07 | 0.01 | -0.01 | 1.778 | 1.458 | 94.60 | 28.0 |
| 6.5 | 0.77 | 0.37 | 1.21 | 0.92 | 0.00 | 0.00 | 5.40 | 5.16 | 4.73 | 0.13 | 0.00 | 0.00 | 1.723 | 1.478 | 97.38 | 28.7 |
| 6.6 | 0.75 | 0.68 | 0.44 | 0.62 | -0.01 | 0.00 | 4.94 | 4.84 | 4.30 | 0.63 | 0.00 | 0.00 | 1.636 | 1.434 | 95.94 | 27.6 |
| 6.7 | 0.99 | 0.54 | 1.29 | -0.03 | 0.00 | 0.00 | 4.93 | 4.72 | 4.28 | 0.51 | 0.00 | 0.00 | 1.685 | 1.379 | 93.61 | 26.0 |
| 6.8 | 0.92 | 0.71 | 1.14 | 0.22 | -0.01 | 0.00 | 4.52 | 4.36 | 3.98 | 0.61 | 0.00 | 0.01 | 1.629 | 1.315 | 90.65 | 24.6 |
| 6.9 | 1.07 | 1.07 | 1.56 | -0.17 | 0.00 | 0.00 | 4.96 | 4.33 | 4.35 | 0.32 | 0.00 | 0.00 | 1.724 | 1.318 | 92.20 | 24.7 |
| 7.0 | 0.98 | 0.71 | 1.37 | 0.07 | 0.00 | 0.00 | 4.75 | 4.16 | 4.19 | 0.23 | 0.00 | 0.00 | 1.659 | 1.316 | 93.37 | 24.7 |
| 7.1 | 1.04 | 1.38 | 1.59 | 0.28 | 0.00 | 0.00 | 4.68 | 4.61 | 4.26 | 0.40 | -0.01 | 0.01 | 1.739 | 1.299 | 93.44 | 24.3 |
| 7.2 | 0.61 | 0.68 | 1.48 | 0.08 | 0.01 | 0.00 | 4.59 | 4.63 | 4.53 | 0.38 | 0.00 | 0.00 | 1.673 | 1.370 | 99.95 | 25.9 |
| 7.3 | 1.07 | 0.98 | 1.35 | 0.03 | -0.01 | 0.01 | 4.51 | 4.44 | 4.23 | 0.52 | 0.01 | 0.00 | 1.684 | 1.305 | 96.55 | 24.3 |
| 7.4 | 1.23 | 0.86 | 1.14 | -0.05 | -0.01 | 0.00 | 4.72 | 4.20 | 4.33 | 0.55 | -0.01 | 0.00 | 1.677 | 1.317 | 98.81 | 24.6 |
| 7.5 | 0.48 | 0.78 | 1.38 | -0.36 | 0.00 | 0.00 | 5.14 | 4.42 | 4.37 | 0.36 | 0.00 | 0.00 | 1.674 | 1.386 | 105.35 | 26.2 |
| 7.6 | 0.14 | 0.79 | 1.15 | -0.23 | 0.01 | 0.00 | 4.53 | 4.54 | 4.38 | 0.59 | 0.01 | 0.01 | 1.617 | 1.386 | 106.76 | 26.2 |
| 7.7 | 0.30 | 0.28 | 1.19 | -0.61 | 0.00 | -0.01 | 4.28 | 4.22 | 4.29 | 0.61 | 0.00 | 0.00 | 1.564 | 1.363 | 106.36 | 25.9 |
| 7.8 | 0.07 | 0.42 | 0.93 | -0.61 | -0.01 | 0.00 | 4.60 | 4.23 | 4.65 | 0.32 | 0.01 | 0.00 | 1.580 | 1.422 | 112.44 | 27.4 |
| 7.9 | -0.24 | 0.56 | 1.07 | -0.88 | 0.00 | 0.00 | 4.20 | 4.01 | 5.06 | -0.02 | -0.01 | 0.00 | 1.567 | 1.412 | 113.05 | 27.8 |
| 8.0 | 0.23 | 0.62 | 0.60 | -0.57 | -0.01 | 0.01 | 3.80 | 4.30 | 4.45 | -0.38 | -0.01 | -0.01 | 1.532 | 1.365 | 110.68 | 26.4 |
| 8.1 | 0.23 | 0.45 | 0.30 | -0.20 | 0.00 | 0.00 | 4.18 | 4.31 | 4.85 | -0.39 | 0.00 | 0.00 | 1.547 | 1.438 | 118.03 | 27.7 |
| 8.2 | -0.09 | 0.13 | -0.10 | 0.02 | 0.01 | 0.00 | 3.86 | 4.40 | 4.15 | -0.18 | -0.01 | 0.00 | 1.435 | 1.442 | 119.81 | 28.3 |
| 8.3 | 0.12 | -0.37 | 0.92 | -0.19 | 0.00 | 0.00 | 3.78 | 4.09 | 4.30 | 0.02 | 0.00 | 0.00 | 1.463 | 1.387 | 116.64 | 27.1 |
| 8.4 | -0.08 | -0.29 | -0.07 | 0.01 | 0.00 | -0.01 | 3.79 | 3.33 | 4.32 | -0.04 | 0.00 | 0.00 | 1.355 | 1.407 | 119.82 | 28.0 |
| 8.5 | 0.42 | 0.30 | 0.15 | -0.07 | 0.00 | 0.00 | 3.64 | 3.22 | 4.20 | 0.18 | 0.01 | 0.00 | 1.412 | 1.306 | 112.48 | 24.8 |
| 8.6 | -0.03 | 0.32 | -0.23 | -0.33 | 0.00 | 0.00 | 3.69 | 3.51 | 3.92 | -0.05 | 0.00 | 0.00 | 1.365 | 1.358 | 118.34 | 26.7 |
| 8.7 | -0.14 | 0.13 | 0.03 | -0.31 | 0.00 | 0.00 | 3.68 | 3.99 | 3.54 | -0.01 | 0.00 | 0.00 | 1.368 | 1.366 | 120.42 | 26.9 |
| 8.8 | -0.07 | -0.02 | -0.20 | -0.12 | 0.00 | -0.01 | 3.69 | 3.74 | 3.81 | -0.09 | 0.00 | -0.01 | 1.352 | 1.386 | 123.64 | 27.5 |
| 8.9 | -0.05 | -0.23 | -0.29 | -0.04 | 0.00 | 0.00 | 3.52 | 4.07 | 3.46 | -0.22 | -0.01 | 0.00 | 1.322 | 1.392 | 125.59 | 27.9 |
| 9.0 | -0.11 | -0.22 | 0.12 | 0.09 | 0.01 | 0.00 | 3.84 | 3.68 | 3.63 | 0.01 | 0.00 | 0.00 | 1.351 | 1.376 | 125.50 | 27.2 |
| 9.1 | -0.25 | -0.18 | -0.27 | -0.21 | 0.00 | 0.00 | 3.44 | 3.41 | 3.74 | 0.25 | 0.00 | 0.00 | 1.285 | 1.374 | 126.76 | 27.6 |
| 9.2 | -0.42 | -0.23 | -0.50 | -0.29 | 0.00 | 0.01 | 3.79 | 3.57 | 3.72 | 0.03 | 0.00 | 0.00 | 1.289 | 1.431 | 133.48 | 29.3 |
| 9.3 | -0.55 | -0.31 | -0.27 | -0.13 | 0.00 | 0.00 | 3.34 | 3.57 | 3.29 | -0.10 | 0.00 | 0.00 | 1.234 | 1.377 | 129.78 | 28.4 |
| 9.4 | -0.42 | -0.56 | -0.35 | -0.21 | 0.00 | 0.00 | 3.27 | 3.53 | 3.58 | -0.07 | 0.00 | 0.00 | 1.233 | 1.403 | 133.63 | 29.1 |
| 9.5 | -0.43 | -0.53 | -0.64 | -0.33 | 0.00 | 0.00 | 3.31 | 3.20 | 3.50 | -0.02 | 0.00 | 0.00 | 1.193 | 1.398 | 134.61 | 29.5 |
| 9.6 | -0.71 | -0.47 | -0.56 | -0.19 | 0.00 | 0.00 | 3.52 | 3.20 | 3.54 | -0.12 | 0.01 | -0.01 | 1.202 | 1.422 | 138.40 | 30.1 |
| 9.7 | -0.61 | -0.65 | -0.79 | -0.01 | 0.00 | 0.00 | 3.19 | 3.13 | 3.31 | -0.13 | 0.00 | 0.00 | 1.141 | 1.408 | 138.44 | 30.5 |
| 9.8 | -0.79 | -0.83 | -0.99 | -0.08 | 0.00 | 0.00 | 3.09 | 3.01 | 2.83 | -0.15 | 0.00 | 0.00 | 1.056 | 1.409 | 139.99 | 32.1 |
| 9.9 | -0.87 | -0.58 | -0.79 | -0.18 | 0.00 | 0.00 | 2.86 | 2.63 | 2.59 | -0.10 | 0.00 | 0.00 | 1.012 | 1.330 | 133.47 | 30.5 |
| 10.0 | -0.80 | -0.79 | -0.57 | -0.03 | 0.00 | 0.00 | 2.90 | 3.07 | 3.20 | -0.19 | 0.00 | 0.00 | 1.100 | 1.389 | 140.79 | 30.7 |
| 10.1 | -0.86 | -0.77 | -0.65 | -0.13 | 0.00 | -0.01 | 2.56 | 2.90 | 2.99 | -0.17 | 0.00 | 0.00 | 1.038 | 1.355 | 138.72 | 30.9 |
| 10.2 | -0.83 | -0.94 | -1.17 | -0.02 | 0.00 | 0.01 | 2.84 | 2.94 | 2.80 | -0.24 | 0.00 | -0.01 | 1.011 | 1.415 | 146.31 | 33.2 |
| 10.3 | -0.93 | -1.01 | -1.07 | 0.04 | 0.00 | 0.00 | 2.61 | 2.57 | 2.69 | -0.09 | 0.00 | 0.00 | 0.949 | 1.380 | 144.06 | 33.4 |
| 10.4 | -0.94 | -0.92 | -0.96 | 0.04 | 0.00 | 0.00 | 2.29 | 2.36 | 2.34 | -0.18 | 0.00 | 0.00 | 0.887 | 1.314 | 138.51 | 32.9 |
| 10.5 | -1.03 | -0.87 | -0.91 | 0.06 | 0.00 | 0.00 | 2.17 | 2.19 | 2.27 | -0.14 | 0.00 | 0.00 | 0.855 | 1.292 | 137.50 | 33.1 |
| 10.6 | -0.92 | -0.92 | -1.03 | 0.07 | 0.00 | 0.00 | 2.22 | 2.46 | 2.15 | -0.10 | 0.00 | 0.00 | 0.869 | 1.309 | 140.67 | 33.3 |
| 10.7 | -0.93 | -1.05 | -0.90 | 0.06 | 0.00 | 0.00 | 2.13 | 2.02 | 2.36 | -0.02 | 0.00 | 0.00 | 0.840 | 1.290 | 139.89 | 33.5 |
| 10.8 | -0.90 | -0.78 | -1.09 | -0.05 | 0.00 | 0.00 | 1.90 | 2.01 | 2.00 | -0.08 | 0.00 | 0.00 | 0.791 | 1.246 | 136.41 | 33.6 |
| 10.9 | -0.84 | -0.97 | -1.00 | 0.02 | 0.00 | 0.00 | 1.87 | 1.88 | 1.71 | -0.20 | 0.00 | 0.00 | 0.746 | 1.221 | 134.86 | 34.4 |
| 11.0 | -0.74 | -0.86 | -0.83 | 0.18 | 0.00 | 0.00 | 1.78 | 1.76 | 1.68 | -0.05 | 0.00 | 0.00 | 0.744 | 1.168 | 130.18 | 32.4 |
| 11.1 | -0.79 | -0.74 | -0.92 | 0.14 | 0.00 | 0.00 | 1.90 | 1.80 | 1.63 | 0.02 | 0.00 | 0.00 | 0.753 | 1.177 | 132.40 | 32.6 |
| 11.2 | -0.87 | -0.86 | -0.79 | -0.04 | 0.00 | 0.00 | 1.68 | 1.64 | 1.50 | 0.08 | 0.00 | 0.00 | 0.699 | 1.152 | 130.72 | 33.7 |
| 11.3 | -0.74 | -0.81 | -0.61 | 0.03 | 0.00 | 0.00 | 1.55 | 1.62 | 1.53 | 0.08 | 0.00 | 0.00 | 0.709 | 1.106 | 126.71 | 31.6 |
| 11.4 | -0.65 | -0.74 | -0.55 | 0.05 | 0.00 | 0.00 | 1.53 | 1.51 | 1.59 | 0.04 | 0.00 | 0.00 | 0.717 | 1.077 | 124.49 | 30.3 |
| 11.5 | -0.61 | -0.63 | -0.62 | 0.00 | 0.00 | 0.00 | 1.50 | 1.53 | 1.49 | 0.00 | 0.00 | 0.00 | 0.711 | 1.060 | 123.60 | 29.8 |
| 11.6 | -0.47 | -0.60 | -0.50 | -0.01 | 0.00 | 0.00 | 1.38 | 1.53 | 1.36 | 0.15 | 0.00 | 0.00 | 0.705 | 1.009 | 118.68 | 28.2 |
| 11.7 | -0.55 | -0.64 | -0.65 | -0.06 | 0.00 | 0.00 | 1.42 | 1.38 | 1.41 | 0.02 | 0.00 | 0.00 | 0.677 | 1.035 | 122.68 | 30.2 |
| 11.8 | -0.52 | -0.58 | -0.48 | -0.09 | 0.00 | 0.00 | 1.38 | 1.38 | 1.34 | 0.04 | 0.00 | 0.00 | 0.685 | 0.999 | 119.44 | 28.6 |
| 11.9 | -0.51 | -0.56 | -0.34 | -0.13 | 0.00 | 0.00 | 1.48 | 1.34 | 1.23 | 0.01 | 0.00 | 0.00 | 0.694 | 0.974 | 117.51 | 27.3 |
| 12.0 | -0.53 | -0.45 | -0.37 | -0.09 | 0.00 | 0.00 | 1.27 | 1.33 | 1.42 | -0.07 | 0.00 | 0.00 | 0.695 | 0.966 | 117.47 | 27.2 |
| 12.1 | -0.52 | -0.38 | -0.40 | -0.01 | 0.00 | 0.00 | 1.29 | 1.23 | 1.32 | 0.00 | 0.00 | 0.00 | 0.678 | 0.944 | 115.79 | 26.9 |
| 12.2 | -0.55 | -0.39 | -0.35 | -0.12 | 0.00 | 0.00 | 1.26 | 1.35 | 1.29 | -0.02 | 0.00 | 0.00 | 0.685 | 0.947 | 117.15 | 26.8 |
| 12.3 | -0.47 | -0.51 | -0.18 | -0.10 | 0.00 | 0.00 | 1.14 | 1.19 | 1.26 | -0.05 | 0.00 | 0.00 | 0.660 | 0.906 | 112.95 | 26.5 |
| 12.4 | -0.42 | -0.38 | -0.32 | -0.05 | 0.00 | 0.00 | 1.17 | 1.17 | 1.32 | -0.07 | 0.00 | 0.00 | 0.671 | 0.907 | 113.97 | 25.9 |
| 12.5 | -0.34 | -0.35 | -0.34 | -0.09 | 0.00 | 0.00 | 1.09 | 1.17 | 1.31 | -0.10 | 0.00 | 0.00 | 0.668 | 0.890 | 112.70 | 25.5 |
| 12.6 | -0.30 | -0.34 | -0.31 | -0.01 | 0.00 | 0.00 | 1.11 | 1.06 | 1.28 | -0.06 | 0.00 | 0.00 | 0.661 | 0.870 | 111.14 | 24.9 |
| 12.7 | -0.29 | -0.24 | -0.30 | -0.07 | 0.00 | 0.00 | 1.05 | 1.05 | 1.15 | -0.10 | 0.00 | 0.00 | 0.649 | 0.834 | 107.30 | 24.2 |
| 12.8 | -0.28 | -0.27 | -0.23 | -0.01 | 0.00 | 0.00 | 1.02 | 1.13 | 1.23 | -0.11 | 0.00 | 0.00 | 0.670 | 0.841 | 109.14 | 23.6 |
| 12.9 | -0.25 | -0.25 | -0.39 | 0.01 | 0.00 | 0.00 | 1.09 | 1.04 | 1.16 | -0.12 | 0.00 | 0.00 | 0.647 | 0.847 | 110.70 | 24.6 |
| 13.0 | -0.25 | -0.26 | -0.29 | 0.06 | 0.00 | 0.00 | 0.97 | 1.05 | 1.07 | -0.09 | 0.00 | 0.00 | 0.631 | 0.815 | 107.35 | 24.1 |
| 13.5 | -0.16 | -0.12 | -0.20 | 0.01 | 0.00 | 0.00 | 0.90 | 0.93 | 0.87 | -0.03 | 0.00 | 0.00 | 0.615 | 0.734 | 100.39 | 21.9 |
| 14.0 | 0.17 | 0.14 | 0.16 | 0.01 | 0.00 | 0.00 | 0.85 | 0.96 | 1.01 | -0.13 | 0.00 | 0.00 | 0.745 | 0.630 | 89.44 | 13.4 |
| 14.5 | 0.23 | 0.16 | 0.13 | 0.05 | 0.00 | 0.00 | 0.99 | 0.94 | 0.89 | 0.04 | 0.00 | 0.00 | 0.752 | 0.625 | 91.88 | 13.2 |
| 15.0 | 0.05 | 0.01 | -0.01 | -0.02 | 0.00 | 0.00 | 1.02 | 1.02 | 0.93 | 0.03 | 0.00 | 0.00 | 0.709 | 0.698 | 106.15 | 16.8 |
| 15.5 | -0.13 | -0.10 | -0.08 | -0.05 | 0.00 | 0.00 | 0.89 | 0.87 | 0.86 | -0.01 | 0.00 | 0.00 | 0.623 | 0.700 | 109.94 | 20.2 |
| 16.0 | -0.04 | -0.03 | 0.05 | -0.03 | 0.00 | 0.00 | 0.72 | 0.71 | 0.75 | 0.01 | 0.00 | 0.00 | 0.601 | 0.604 | 98.01 | 18.0 |
| 16.5 | 0.09 | 0.09 | 0.17 | -0.04 | 0.00 | 0.00 | 0.64 | 0.66 | 0.70 | 0.00 | 0.00 | 0.00 | 0.632 | 0.530 | 88.57 | 14.2 |
| 17.0 | 0.17 | 0.10 | 0.14 | 0.01 | 0.00 | 0.00 | 0.55 | 0.58 | 0.69 | -0.04 | 0.00 | 0.00 | 0.617 | 0.493 | 84.93 | 13.6 |
| 17.5 | 0.23 | 0.22 | 0.13 | 0.00 | 0.00 | 0.00 | 0.51 | 0.53 | 0.58 | -0.01 | 0.00 | 0.00 | 0.620 | 0.436 | 77.29 | 11.9 |
| 18.0 | 0.19 | 0.24 | 0.09 | -0.04 | 0.00 | 0.00 | 0.57 | 0.61 | 0.62 | 0.00 | 0.00 | 0.00 | 0.632 | 0.476 | 86.79 | 12.6 |
| 18.5 | 0.21 | 0.17 | 0.18 | 0.05 | 0.00 | 0.00 | 0.44 | 0.45 | 0.48 | 0.01 | 0.00 | 0.00 | 0.582 | 0.390 | 73.05 | 12.4 |
| 19.0 | 0.22 | 0.24 | 0.27 | -0.01 | 0.00 | 0.00 | 0.43 | 0.45 | 0.41 | 0.01 | 0.00 | 0.00 | 0.608 | 0.354 | 68.22 | 10.3 |
| 19.5 | 0.31 | 0.30 | 0.33 | -0.02 | 0.00 | 0.00 | 0.44 | 0.43 | 0.42 | 0.02 | 0.00 | 0.00 | 0.648 | 0.332 | 65.55 | 8.3 |
| 20.0 | 0.30 | 0.31 | 0.34 | -0.01 | 0.00 | 0.00 | 0.39 | 0.38 | 0.41 | 0.00 | 0.00 | 0.00 | 0.642 | 0.308 | 62.42 | 8.0 |
| 20.5 | 0.37 | 0.32 | 0.34 | 0.02 | 0.00 | 0.00 | 0.36 | 0.36 | 0.36 | 0.00 | 0.00 | 0.00 | 0.647 | 0.279 | 57.97 | 7.3 |
| 21.0 | 0.33 | 0.33 | 0.33 | 0.02 | 0.00 | 0.00 | 0.31 | 0.30 | 0.30 | -0.01 | 0.00 | 0.00 | 0.623 | 0.244 | 51.91 | 7.5 |
| 21.5 | 0.42 | 0.39 | 0.39 | 0.01 | 0.00 | 0.00 | 0.27 | 0.29 | 0.30 | -0.01 | 0.00 | 0.00 | 0.667 | 0.215 | 46.77 | 5.6 |
| 22.0 | 0.41 | 0.41 | 0.42 | 0.00 | 0.00 | 0.00 | 0.25 | 0.26 | 0.26 | 0.00 | 0.00 | 0.00 | 0.673 | 0.191 | 42.54 | 5.1 |
| 22.5 | 0.44 | 0.44 | 0.43 | 0.00 | 0.00 | 0.00 | 0.25 | 0.26 | 0.26 | 0.00 | 0.00 | 0.00 | 0.685 | 0.187 | 42.66 | 4.7 |
| 23.0 | 0.47 | 0.46 | 0.44 | 0.01 | 0.00 | 0.00 | 0.25 | 0.24 | 0.26 | 0.00 | 0.00 | 0.00 | 0.699 | 0.179 | 41.75 | 4.2 |
| 23.5 | 0.48 | 0.48 | 0.48 | 0.01 | 0.00 | 0.00 | 0.22 | 0.22 | 0.22 | 0.00 | 0.00 | 0.00 | 0.712 | 0.155 | 36.81 | 3.6 |
| 24.0 | 0.49 | 0.49 | 0.48 | 0.01 | 0.00 | 0.00 | 0.21 | 0.21 | 0.18 | 0.00 | 0.00 | 0.00 | 0.711 | 0.141 | 34.32 | 3.5 |
| 24.5 | 0.53 | 0.52 | 0.53 | 0.00 | 0.00 | 0.00 | 0.21 | 0.21 | 0.20 | 0.01 | 0.00 | 0.00 | 0.740 | 0.141 | 35.08 | 2.9 |
| 25.0 | 0.54 | 0.53 | 0.55 | -0.01 | 0.00 | 0.00 | 0.21 | 0.20 | 0.21 | 0.00 | 0.00 | 0.00 | 0.747 | 0.138 | 35.03 | 2.7 |

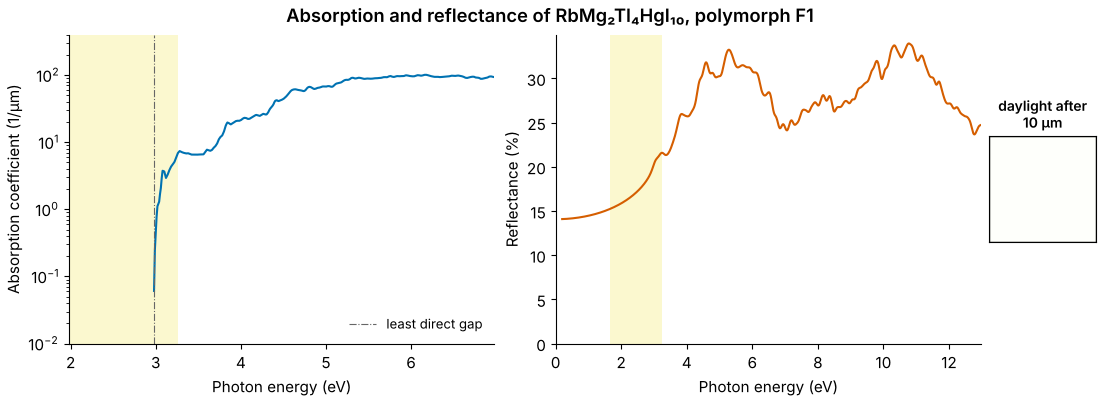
Ordering F1-1 (P2). The absorption coefficient of the mean permittivity (left), and the reflectance face on as a mean over polarisations, smoothed by 0.05 eV (middle), moved up by 0.37 eV to HSE06's gap. Yellow marks the visible range. The square is the colour of daylight after 10 µm of the crystal, with no loss to reflection.

Daylight that has passed 10 µm of the crystal has the CIELAB coordinates L* 100, a* -1, b* 2, which is colourless. With no shift it has L* 99, a* -27, b* 84, which is yellow. Daylight and the eye are the CIE's standards, D65 and the observer of 1931. Excitons, which are left out, absorb below the gap, and so could colour it.

These are the most prominent peaks of the mean ε₂ between bands below 13 eV, after smoothing by 0.1 eV. The shares are those of the transitions within 0.25 eV of each, by the shells on which they start and end.

| Energy (eV) | ε₂ | Largest shares |
| --- | --- | --- |
| 5.26 | 8.10 | I p → Tl p 48% and I p → I p 15% |

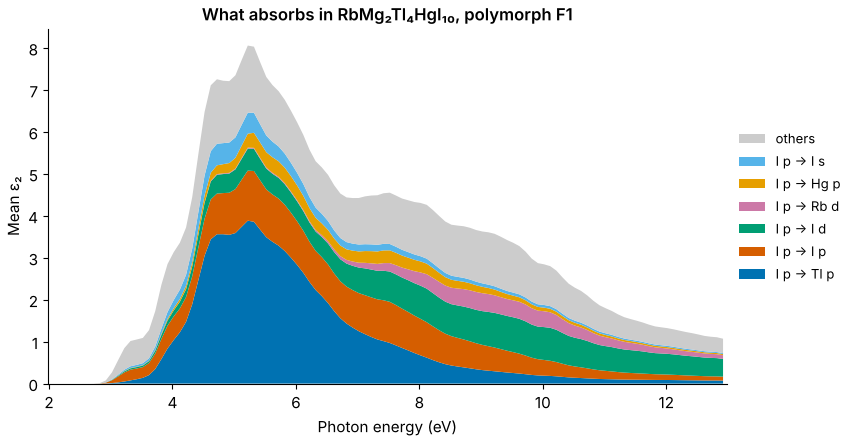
Ordering F1-1 (P2). The mean ε₂, moved up by 0.37 eV to HSE06's gap, smoothed by 0.1 eV and split by the shells on which its transitions start and end. The shares are those at the coarser mesh's points, by the states' weights in the atoms' spheres.

#### Energy loss and films

A fast electron loses energy in proportion to −Im(1/ε), which peaks at a plasmon, where ε₁ passes through zero. A peak at which ε₁ stays far from zero comes from transitions between bands, and the main plasmon can lie above the range shown. Local fields, which are left out, move such peaks, and transitions above 30 eV count here only by their static part.

A free-standing film of thickness d passes the share |(1 − r²) e^(iδ) / (1 − r² e^(2iδ))|² of the light, with r = (√ε − 1)/(√ε + 1) and δ = 2π √ε d/λ. The table gives it in %, for the mean permittivity.

| Wavelength (nm) | 50 nm | 200 nm | 1000 nm |
| --- | --- | --- | --- |
| 193 | 0.7 | 0.0 | 0.0 |
| 248 | 2.1 | 0.0 | 0.0 |
| 355 | 46.7 | 18.3 | 0.1 |
| 405 | 46.1 | 35.3 | 6.7 |
| 486 | 49.4 | 100.0 | 99.7 |
| 589 | 54.8 | 54.2 | 97.6 |
| 656 | 58.7 | 55.3 | 98.7 |
| 1064 | 76.8 | 84.5 | 77.4 |
| 1550 | 87.2 | 57.4 | 87.8 |
| 2500 | 94.5 | 61.9 | 74.2 |

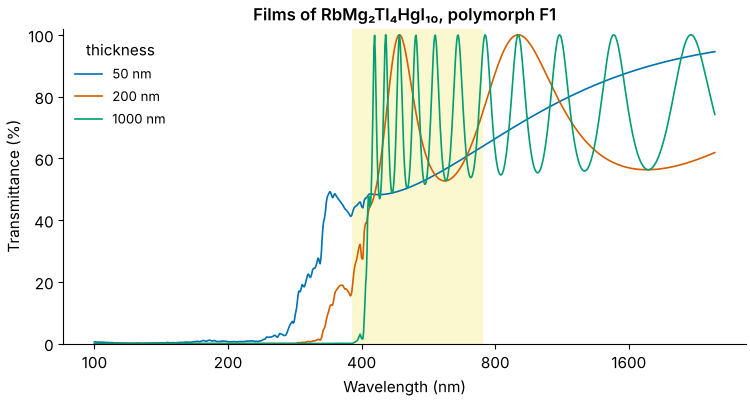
Ordering F1-1 (P2). The transmittance of free-standing films of fine grains, with their interference fringes, moved up by 0.37 eV to HSE06's gap. Yellow marks the visible range.

#### Refractive index

Under the gap the principal indices are the roots of the tensor's eigenvalues, and the birefringence is the greatest less the least. The lattice's part, which lowers the index in the infrared, is left out.

| Wavelength (nm) | Least | Middle | Greatest | Mean | Birefringence |
| --- | --- | --- | --- | --- | --- |
| 486 | 2.386 | 2.386 | 2.529 | 2.434 | 0.143 |
| 589 | 2.305 | 2.305 | 2.411 | 2.340 | 0.106 |
| 656 | 2.276 | 2.277 | 2.372 | 2.308 | 0.096 |
| 1064 | 2.211 | 2.212 | 2.290 | 2.238 | 0.079 |
| 1550 | 2.192 | 2.193 | 2.267 | 2.217 | 0.075 |
| 2500 | 2.182 | 2.183 | 2.255 | 2.207 | 0.073 |
| 5000 | 2.178 | 2.179 | 2.249 | 2.202 | 0.072 |

The Abbe number is (n₅₈₉ − 1)/(n₄₈₆ − n₆₅₆) = 1.3401/0.12531 = 11. Infrared phonons and excitons, which are missing, would both lower it.

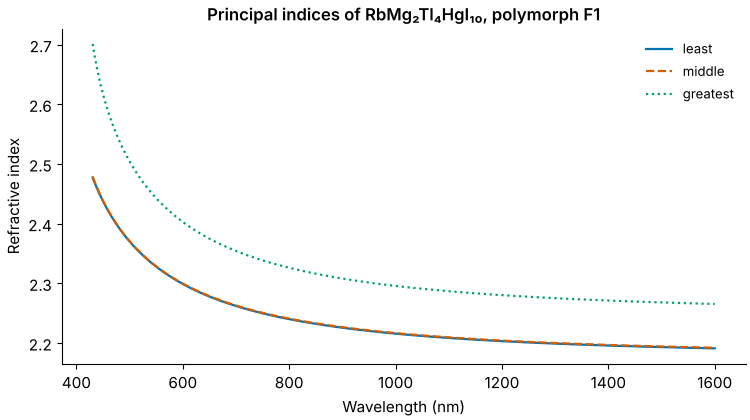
Ordering F1-1 (P2). The three principal refractive indices where the crystal doesn't absorb by direct transitions, moved up by 0.37 eV to HSE06's gap. The lattice's part is left out.

Up to 2.23 eV the mean permittivity fits Sellmeier's form n² = 2.4387 + 2.4041 λ²/(λ² − 0.07258), with λ in µm, and misses by 3.5e-04 as a root mean square. From it come the group index, n − λ dn/dλ, and the dispersion of the group velocity, λ³/(2πc²) d²n/dλ². The lattice's part, which turns the dispersion negative in the infrared, is left out.

| Wavelength (nm) | Index | Group index | Dispersion (fs²/mm) |
| --- | --- | --- | --- |
| 589 | 2.341 | 2.684 | 1402 |
| 656 | 2.309 | 2.563 | 1093 |
| 1064 | 2.238 | 2.316 | 480 |
| 1550 | 2.218 | 2.252 | 297 |
| 2500 | 2.207 | 2.220 | 174 |

#### Excitons

The gap is indirect, so this is the exciton between the two band edges, and not the one that light makes directly. The band structure's run gave the edges' curvatures along x, y and z, as inverse masses in units of the free electron's: 0.745, 0.693, 0.199 for holes and 1.795, 1.286, 0.063 for electrons. Their means are 0.546 and 1.048, so the reduced mass is μ = 1/(0.546 + 1.048) = 0.627. With the electronic permittivity ε = 4.84, the hydrogen model binds an exciton by 13.606 eV × μ/ε² = 364 meV, at a radius of 0.529 Å × ε/μ = 4.1 Å. That radius is under 8 Å, the least at which the model is trusted here, so the number only says that the exciton is tightly bound.

#### As a solar absorber

A film of thickness d with a mirror behind it absorbs the share 1 − exp(−2αd) of each energy in the standard spectrum AM1.5G (ASTM G173, 1000 W/m²), which gives its short-circuit current J. Its dark current is taken as the emission of a perfect absorber with its gap of 2.9481 eV, without spin–orbit coupling, at 300 K: J₀ = 2πq (kT)³ (x² + 2x + 2) exp(−x)/(h³c²) = 1.08e-43 mA/cm², with q the electron's charge and x the gap over kT. So a weak edge lowers the current, and isn't allowed to raise the open-circuit voltage, V = kT ln(J/J₀ + 1)/q. The efficiency is the greatest power on the diode's curve, J × V × the fill factor, over the sunlight's. All the sunlight above the gap would give 2.2 mA/cm² and 5.2%, which is Shockley and Queisser's limit. Defects, reflection and transport are left out.

| Thickness (nm) | J (mA/cm²) | Share of the light above the gap (%) | V (V) | Fill factor | Efficiency (%) |
| --- | --- | --- | --- | --- | --- |
| 50 | 0.75 | 35 | 2.550 | 0.944 | 1.8 |
| 100 | 1.13 | 53 | 2.561 | 0.944 | 2.7 |
| 200 | 1.49 | 69 | 2.568 | 0.944 | 3.6 |
| 500 | 1.77 | 82 | 2.572 | 0.944 | 4.3 |
| 1000 | 1.86 | 86 | 2.574 | 0.944 | 4.5 |
| 2000 | 1.92 | 89 | 2.575 | 0.944 | 4.7 |
| 5000 | 1.96 | 91 | 2.575 | 0.944 | 4.8 |

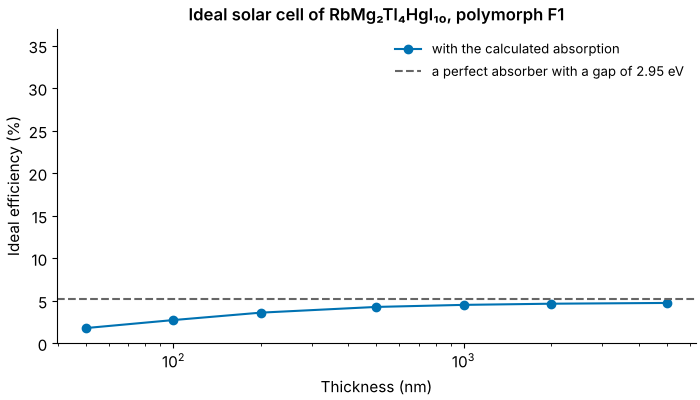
Ordering F1-1 (P2). An ideal solar cell's efficiency against the film's thickness, with two passes of the light and a perfect absorber's dark current.

#### Error bars

Each value was found again from the coarser mesh's spectrum, and with the gap raised by its own error bar. Its error bar is the root of the sum of the two changes' squares. That covers the sampling of the Brillouin zone alone, and not along a₃, where both meshes have the same count. The last column has each value with r²SCAN+rVV10's own gap, and so shows how much it hangs on the functional. Neither covers excitons, local fields or the lattice's motion.

|  | Finer mesh | Coarser mesh | Gap raised by its error bar | ± | With no shift |
| --- | --- | --- | --- | --- | --- |
| Mean electronic permittivity after the shift | 4.842 | 4.856 | 4.757 | 0.086 | 5.091 |
| Least principal permittivity | 4.736 | 4.732 | 4.655 | 0.081 | 4.972 |
| Greatest principal permittivity | 5.051 | 5.080 | 4.958 | 0.097 | 5.324 |
| Mean index at 589 nm | 2.3401 | 2.3452 | 2.3087 | 0.0318 | 2.4394 |
| Birefringence at 589 nm without local fields | 0.1059 | 0.1179 | 0.0988 | 0.0140 | 0.1350 |
| Abbe number | 10.7 | 10.5 | 11.8 | 1.2 | – |
| Energy at which absorption first reaches 1 per µm (eV) | 3.017 | 2.980 | 3.154 | 0.143 | 2.651 |
| Absorption 0.5 eV above the least direct gap (1/µm) | 6.51 | 6.33 | 6.79 | 0.33 | 5.77 |
| Absorption 1 eV above the least direct gap (1/µm) | 20.81 | 20.23 | 21.58 | 0.96 | 18.78 |
| Ideal solar efficiency of a 500 nm film (%) | 4.29 | 4.52 | 3.00 | 1.31 | 9.29 |
| Ideal solar efficiency of a 2 µm film (%) | 4.66 | 4.79 | 3.19 | 1.48 | 10.02 |
| Solar limit of a perfect absorber with the same gap (%) | 5.25 | 5.25 | 3.61 | 1.63 | 11.09 |
| Reflectance at 589 nm (%) | 16.09 | 16.17 | 15.64 | 0.46 | 17.51 |

The error bar of HSE06's gaps is the 0.1393 eV between its two meshes, and covers the mesh alone.

### Ordering F1-2 (P1)

#### Set-up

The cell has 36 atoms, and these vectors in Å, which fix the axes x, y and z and all fractional coordinates: a₁ = (10.4910, 0.0297, 0.0003); a₂ = (-2.5046, 10.2202, 0.0001); a₃ = (-0.0004, -0.0013, 13.0450). The ground state is that of r²SCAN+rVV10 in VASP, at 600 eV on a 3×3×2 mesh, with 326 valence electrons.

```
       N       E                     dE             d eps       ncg     rms          rms(c)
DAV:   1    -0.108727615536E+04   -0.10873E+04   -0.11062E+01  6165   0.165E+01    0.832E+00
DAV:   2    -0.108708742474E+04    0.18873E+00   -0.23590E+00  6825   0.611E+00    0.682E+00
DAV:   3    -0.108697141905E+04    0.11601E+00   -0.24937E-01  7140   0.206E+00    0.475E+00
DAV:   4    -0.108690063155E+04    0.70787E-01   -0.14397E-01  6945   0.121E+00    0.810E-01
DAV:   5    -0.108690632374E+04   -0.56922E-02   -0.10867E-01  6555   0.639E-01    0.106E+00
DAV:   6    -0.108690365304E+04    0.26707E-02   -0.91449E-03  7620   0.343E-01    0.131E+00
DAV:   7    -0.108690245059E+04    0.12025E-02   -0.14867E-03  7395   0.137E-01    0.107E+00
DAV:   8    -0.108689986971E+04    0.25809E-02   -0.34519E-03  6435   0.259E-01    0.934E-01
DAV:   9    -0.108689982527E+04    0.44436E-04   -0.12508E-03  6090   0.101E-01    0.778E-01
DAV:  10    -0.108689974974E+04    0.75538E-04   -0.46967E-04  5520   0.491E-02    0.585E-01
DAV:  11    -0.108689977154E+04   -0.21803E-04   -0.14296E-04  6210   0.336E-02    0.237E-01
DAV:  12    -0.108689976843E+04    0.31055E-05   -0.92629E-06  3015   0.160E-02
   1 F= -.10868998E+04 E0= -.10868998E+04  d E =-.391031E-16
```

Its density was then held while many empty bands were found on other meshes. ε₂ is the sum of the squared dipoles of all the vertical transitions at each energy, integrated by tetrahedra, and ε₁ follows from it by the Kramers–Kronig relation. This treats electrons and holes as independent, so it has no excitons, no local fields and no transitions that need a phonon. These are the optical run's main settings.

```
ENCUT = 600
NBANDS = 547
ISMEAR = -5
SIGMA = 0.03
METAGGA = R2SCAN
LUSE_VDW = True
BPARAM = 11.95
CPARAM = 0.0093
ICHARG = 11
LOPTICS = True
OMEGAMAX = 120
NEDOS = 12001
CSHIFT = 1e-06
```

#### Convergence

On the 2×2×2 mesh VASP's real part begins with the static tensor:

```
  frequency dependent      REAL DIELECTRIC FUNCTION (independent particle, no local field effects) density-density
     E(ev)        X           Y           Z          XY          YZ          ZX
    0.000000    5.230272    5.138740    4.978868   -0.176892   -0.000471   -0.000206
```

On the 3×3×2 mesh VASP's real part begins with the static tensor:

```
  frequency dependent      REAL DIELECTRIC FUNCTION (independent particle, no local field effects) density-density
     E(ev)        X           Y           Z          XY          YZ          ZX
    0.000000    5.204860    5.116962    4.984383   -0.170414   -0.000453   -0.000160
```

| Mesh | Distinct points | Bands | Complete to (eV) | Least direct gap (eV) | ε₁(0) along x | Along y | Along z | Mean |
| --- | --- | --- | --- | --- | --- | --- | --- | --- |
| 2×2×2 | 8 | 600 | 25.22 | 2.598 | 5.230 | 5.139 | 4.979 | 5.116 |
| 3×3×2 | 10 | 600 | 25.25 | 2.655 | 5.205 | 5.117 | 4.984 | 5.102 |

A run is complete up to its top band's lowest level, measured from the valence top. VASP rounds the number of bands up to suit its processors, so two meshes can have unlike numbers. The finer mesh is the one used from here on. As a check, the static limit was also summed directly from the dipoles at the mesh's points, as ε = 1 + (8π e²/V) Σ w r²/ΔE, where r² is the squared dipole as a mean over x, y and z, with e² = 14.400 eV Å, V = 1399.65 Å³ and w each point's weight with its spins. That gives 5.101, against 5.102 from VASP. Up to 23 eV, where both runs are complete, this sum is 5.077 on the coarser mesh and 5.055 on the finer. The table shows how this sum and the oscillator strengths build up with the transitions' energy.

| Up to (eV) | ε₁(0) so far | Electrons' worth of strength |
| --- | --- | --- |
| 3 | 1.069 | 0.56 |
| 4 | 1.472 | 5.94 |
| 5 | 2.514 | 27.52 |
| 6 | 3.298 | 51.24 |
| 7 | 3.748 | 70.47 |
| 8 | 4.109 | 90.98 |
| 9 | 4.390 | 111.58 |
| 10 | 4.589 | 129.63 |
| 12 | 4.786 | 153.25 |
| 14 | 4.883 | 169.74 |
| 16 | 4.956 | 186.27 |
| 18 | 5.001 | 199.36 |
| 20 | 5.030 | 209.71 |
| 22 | 5.048 | 217.80 |
| 24 | 5.061 | 224.70 |
| 26 | 5.070 | 230.82 |
| 28 | 5.078 | 236.40 |
| 30 | 5.085 | 242.68 |
| all | 5.101 | 261.19 |

A complete set of bands would give about the cell's 326 electrons, so 65 are missing, all in transitions above 25.25 eV. One electron's strength at the energy ΔE adds (4π e² ħ²/mV)/ΔE² = 0.99 eV²/ΔE² to the static permittivity. So the permittivity here is too low, by at most 65 × 0.99/25.25² = 0.10, and by less as far as those transitions lie higher.

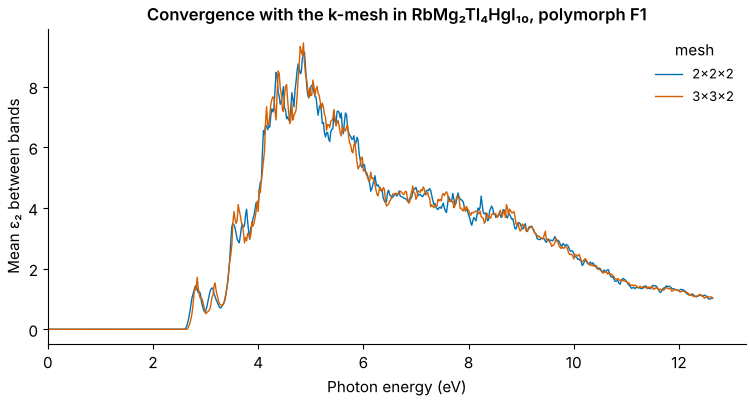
Ordering F1-2 (P1). The mean ε₂ of transitions between bands on each k-mesh, as calculated, with no shift and no further smoothing.

#### The gap

The band edges were sought on the finer mesh and in a further run at the held density, at Γ and at the band edges' own points. These are VASP's levels in eV round the gap, where the edges and the least direct gap lie.

```
 k-point     2 :      -0.3333    0.3333    0.5000
  band No.  band energies     occupation
    162       1.2105      2.00000
    163       1.2951      2.00000
    164       3.9728      0.00000
    165       4.5573      0.00000
 k-point     1 :      -0.3333    0.3333    0.0000
  band No.  band energies     occupation
    162       1.2495      2.00000
    163       1.2891      2.00000
    164       3.9445      0.00000
    165       4.5543      0.00000
```

So r²SCAN+rVV10 has the valence top at (-0.333, 0.333, 0.5) and the conduction bottom at (-0.333, 0.333, 0), and its gap is 3.9445 − 1.2951 = 2.649 eV. The least direct gap is 2.655 eV, at (-0.333, 0.333, 0).

A semilocal functional tends to make gaps too narrow, so the levels were calculated again in the hybrid HSE06. A gap needs fewer k-points than a spectrum does. It was run at 500 eV on a 2×2×2 mesh, with the band edges' own points added at no weight where the mesh lacks them. r²SCAN was run first with the same settings and no rVV10, to give the starting orbitals and a gap to compare with.

```
 k-point     4 :       0.5000    0.5000    0.0000
  band No.  band energies     occupation
    162       1.2949      2.00000
    163       1.3194      2.00000
    164       3.9270      0.00000
    165       4.6180      0.00000
```

Its gap is 3.9270 − 1.3194 = 2.608 eV, and its least direct gap among these few points 2.608 eV. The hybrid then took these settings and cycles.

```
ENCUT = 500
NBANDS = 195
GGA = PE
LHFCALC = True
HFSCREEN = 0.20787
PRECFOCK = Fast
```

```
       N       E                     dE             d eps       ncg     rms          rms(c)
DAV:   1    -0.107009904698E+03   -0.10701E+03   -0.60537E+00  4800   0.816E+00    0.829E+00
DAV:   2    -0.107064464235E+03   -0.54560E-01   -0.33530E-01  6705   0.219E+00    0.611E+00
DAV:   3    -0.107060193199E+03    0.42710E-02   -0.24652E-02  7170   0.539E-01    0.478E+00
DAV:   4    -0.107056718363E+03    0.34748E-02   -0.37620E-03  4320   0.244E-01    0.353E+00
DAV:   5    -0.107055107747E+03    0.16106E-02   -0.13911E-03  2775   0.167E-01    0.263E+00
DAV:   6    -0.107054352749E+03    0.75500E-03   -0.88198E-04  2655   0.168E-01    0.196E+00
DAV:   7    -0.107054003072E+03    0.34968E-03   -0.90022E-04  2535   0.147E-01
   1 F= -.10705400E+03 E0= -.10705400E+03  d E =-.157827-103
```

These are its levels at every point that was run.

```
 k-point     1 :       0.0000    0.0000    0.0000
  band No.  band energies     occupation
    162       0.9040      2.00000
    163       0.9901      2.00000
    164       4.4382      0.00000
    165       4.5315      0.00000
 k-point     2 :       0.5000    0.0000    0.0000
  band No.  band energies     occupation
    162       0.8832      2.00000
    163       0.9231      2.00000
    164       4.2889      0.00000
    165       4.7836      0.00000
 k-point     3 :       0.0000    0.5000    0.0000
  band No.  band energies     occupation
    162       0.8875      2.00000
    163       0.9666      2.00000
    164       4.2647      0.00000
    165       4.7494      0.00000
 k-point     4 :       0.5000    0.5000    0.0000
  band No.  band energies     occupation
    162       0.9547      2.00000
    163       1.0312      2.00000
    164       4.1911      0.00000
    165       4.6714      0.00000
 k-point     5 :       0.0000    0.0000    0.5000
  band No.  band energies     occupation
    162       0.8254      2.00000
    163       0.9568      2.00000
    164       4.5023      0.00000
    165       4.7675      0.00000
 k-point     6 :       0.5000    0.0000    0.5000
  band No.  band energies     occupation
    162       0.8505      2.00000
    163       0.9053      2.00000
    164       4.3041      0.00000
    165       4.9562      0.00000
 k-point     7 :       0.0000    0.5000    0.5000
  band No.  band energies     occupation
    162       0.8411      2.00000
    163       0.9879      2.00000
    164       4.2889      0.00000
    165       4.9590      0.00000
 k-point     8 :       0.5000    0.5000    0.5000
  band No.  band energies     occupation
    162       0.9817      2.00000
    163       1.0270      2.00000
    164       4.2365      0.00000
    165       4.5716      0.00000
 k-point     9 :      -0.3333    0.3333    0.5000
  band No.  band energies     occupation
    162       0.9505      2.00000
    163       1.0159      2.00000
    164       4.2615      0.00000
    165       4.6593      0.00000
 k-point    10 :      -0.3333    0.3333    0.0000
  band No.  band energies     occupation
    162       0.9038      2.00000
    163       1.0078      2.00000
    164       4.2308      0.00000
    165       4.6477      0.00000
```

The valence top lies at (0.5, 0.5, 0) and the conduction bottom at (0.5, 0.5, 0), so the gap is 4.1911 − 1.0312 = 3.160 eV. Among these points the least direct gap is 3.160 eV, at (0.5, 0.5, 0). At the same settings the hybrid thus changes the gap by +0.552 eV. Those settings, with no rVV10, a lower cutoff and fewer points, take the gap from r²SCAN+rVV10's 2.649 to 2.608 eV, which no error bar here covers. Against the gap of the spectrum's own bands, HSE06's lies 3.1599 − 2.6494 = 0.5105 eV higher. Moving all their empty levels up by that puts their least direct gap at 2.655 + 0.510 = 3.17 eV.

For an error bar both were run again on a 1×1×1 mesh. First r²SCAN, then HSE06:

```
 k-point     2 :      -0.3333    0.3333    0.5000
  band No.  band energies     occupation
    162       1.2240      2.00000
    163       1.3227      2.00000
    164       3.9904      0.00000
    165       4.6024      0.00000
 k-point     3 :      -0.3333    0.3333    0.0000
  band No.  band energies     occupation
    162       1.2718      2.00000
    163       1.3178      2.00000
    164       3.9637      0.00000
    165       4.5975      0.00000
```

```
 k-point     2 :      -0.3333    0.3333    0.5000
  band No.  band energies     occupation
    162       0.9571      2.00000
    163       1.0299      2.00000
    164       4.2485      0.00000
    165       4.6569      0.00000
 k-point     3 :      -0.3333    0.3333    0.0000
  band No.  band energies     occupation
    162       0.9186      2.00000
    163       1.0219      2.00000
    164       4.2186      0.00000
    165       4.6437      0.00000
```

Here the gaps are 3.9637 − 1.3227 = 2.641 eV and 4.2186 − 1.0299 = 3.189 eV, so the hybrid's change is +0.548 eV. HSE06's gaps on the two meshes differ by |3.1599 − 3.1887| = 0.0288 eV.

Heavy atoms' orbitals make up part of the band edges, so r²SCAN was also run with spinors and spin–orbit coupling, self-consistently on a 1×1×1 mesh with the band edges' own points added. These are the edges without the coupling, and then with it, where each level holds one electron.

```
 k-point     2 :      -0.3333    0.3333    0.5000
  band No.  band energies     occupation
    162       1.1525      2.00000
    163       1.2510      2.00000
    164       3.9185      0.00000
    165       4.5308      0.00000
 k-point     3 :      -0.3333    0.3333    0.0000
  band No.  band energies     occupation
    162       1.2003      2.00000
    163       1.2462      2.00000
    164       3.8918      0.00000
    165       4.5258      0.00000
```

```
 k-point     3 :      -0.3333    0.3333    0.0000
  band No.  band energies     occupation
    323       1.3296      1.00000
    324       1.3406      1.00000
    325       1.4262      1.00000
    326       1.4426      1.00000
    327       3.8745      0.00000
    328       3.8860      0.00000
    329       4.2644      0.00000
    330       4.2735      0.00000
```

The gap goes from 3.8918 − 1.2510 = 2.641 eV to 3.8745 − 1.4426 = 2.432 eV, a change of -0.209 eV. Added to HSE06's gap, that gives 2.95 eV. The spectrum below leaves the coupling out.

#### Which transitions are allowed

A transition's oscillator strength along an axis is f = ΔE |r|² / (ħ²/2m), with r the dipole between its two states, read from VASP's file WAVEDER. It is added up over degenerate levels, for one spin. ħ²/2m is 3.810 eV Å². Here and below, physical constants are CODATA's. V1 is the highest filled band and C1 the lowest empty one. Here a transition counts as allowed if f reaches 0.05 along some axis, as forbidden if it stays under 0.001, and as weak in between. These are the lowest at the points of the further run, among those from at most the 11 highest filled bands to at most the 7 lowest empty ones, with r²SCAN+rVV10's own energies.

At (-0.333, 0.333, 0):

| ΔE (eV) | From | To | r² along x, y, z (Å²) | f along x | f along y | f along z | Kind |
| --- | --- | --- | --- | --- | --- | --- | --- |
| 2.655 | V1 (I p 78% and Tl s 20%) | C1 (Hg s 47% and I p 32%) | 0.0017, 0.0101, 0.0009 | 0.0011 | 0.0071 | 0.0006 | weak |
| 2.695 | V2 (I p 96%) | C1 (Hg s 47% and I p 32%) | 0.0010, 0.0018, 0.0003 | 0.0007 | 0.0013 | 0.0002 | weak |
| 2.824 | V3 (I p 78% and Tl s 18%) | C1 (Hg s 47% and I p 32%) | 0.0025, 0.0240, 0.0881 | 0.0019 | 0.0178 | 0.0653 | allowed |
| 2.837 | V4 (I p 81% and Tl s 17%) | C1 (Hg s 47% and I p 32%) | 0.0109, 0.0025, 0.0223 | 0.0081 | 0.0019 | 0.0166 | weak |
| 2.874 | V5 (I p 80%) | C1 (Hg s 47% and I p 32%) | 0.1721, 0.2472, 0.0027 | 0.1298 | 0.1865 | 0.0020 | allowed |
| 2.905 | V6 (I p 80% and Tl s 13%) | C1 (Hg s 47% and I p 32%) | 0.0948, 0.0411, 0.0000 | 0.0723 | 0.0313 | 0.0000 | allowed |
| 2.955 | V7 (I p 97%) | C1 (Hg s 47% and I p 32%) | 0.0771, 0.0001, 0.0119 | 0.0598 | 0.0001 | 0.0092 | allowed |
| 3.011 | V8 (I p 95%) | C1 (Hg s 47% and I p 32%) | 0.0116, 0.3508, 0.0037 | 0.0092 | 0.2772 | 0.0029 | allowed |
| 3.064 | V9 (I p 82%) | C1 (Hg s 47% and I p 32%) | 0.2999, 0.0382, 0.0223 | 0.2412 | 0.0307 | 0.0179 | allowed |
| 3.095 | V10 (I p 95%) | C1 (Hg s 47% and I p 32%) | 0.1199, 0.0560, 0.0001 | 0.0974 | 0.0455 | 0.0001 | allowed |
| 3.106 | V11 (I p 96%) | C1 (Hg s 47% and I p 32%) | 0.0170, 0.0488, 0.0312 | 0.0139 | 0.0398 | 0.0255 | weak |
| 3.265 | V1 (I p 78% and Tl s 20%) | C2 (Tl p 57% and I p 17%) | 0.0023, 0.0004, 0.0006 | 0.0020 | 0.0003 | 0.0005 | weak |

At (-0.333, 0.333, 0.5):

| ΔE (eV) | From | To | r² along x, y, z (Å²) | f along x | f along y | f along z | Kind |
| --- | --- | --- | --- | --- | --- | --- | --- |
| 2.678 | V1 (I p 78% and Tl s 20%) | C1 (Hg s 47% and I p 33%) | 0.0001, 0.0016, 0.0038 | 0.0001 | 0.0011 | 0.0027 | weak |
| 2.762 | V2 (I p 74% and Tl s 12%) | C1 (Hg s 47% and I p 33%) | 0.7603, 0.5987, 0.0065 | 0.5513 | 0.4340 | 0.0047 | allowed |
| 2.774 | V3 (I p 98%) | C1 (Hg s 47% and I p 33%) | 0.0039, 0.0015, 0.0294 | 0.0029 | 0.0011 | 0.0214 | weak |
| 2.838 | V4 (I p 78% and Tl s 16%) | C1 (Hg s 47% and I p 33%) | 0.1010, 0.1270, 0.0081 | 0.0752 | 0.0946 | 0.0060 | allowed |
| 2.939 | V5 (I p 83% and Tl s 16%) | C1 (Hg s 47% and I p 33%) | 0.0038, 0.0000, 0.0713 | 0.0029 | 0.0000 | 0.0550 | allowed |
| 2.969 | V6 (I p 95%) | C1 (Hg s 47% and I p 33%) | 0.0056, 0.0588, 0.0023 | 0.0043 | 0.0459 | 0.0018 | weak |
| 2.978 | V7 (I p 93%) | C1 (Hg s 47% and I p 33%) | 0.0005, 0.0121, 0.0146 | 0.0004 | 0.0095 | 0.0114 | weak |
| 3.049 | V8 (I p 91%) | C1 (Hg s 47% and I p 33%) | 0.0010, 0.0041, 0.0120 | 0.0008 | 0.0033 | 0.0096 | weak |
| 3.065 | V9 (I p 87%) | C1 (Hg s 47% and I p 33%) | 0.0121, 0.0003, 0.0004 | 0.0097 | 0.0002 | 0.0003 | weak |
| 3.104 | V10 (I p 88%) | C1 (Hg s 47% and I p 33%) | 0.0004, 0.1198, 0.0001 | 0.0003 | 0.0976 | 0.0001 | allowed |
| 3.117 | V11 (I p 91%) | C1 (Hg s 47% and I p 33%) | 0.4075, 0.0146, 0.0002 | 0.3334 | 0.0119 | 0.0002 | allowed |
| 3.262 | V1 (I p 78% and Tl s 20%) | C2 (Tl p 63%, I p 13% and I s 10%) | 0.0510, 0.0345, 0.0000 | 0.0437 | 0.0295 | 0.0000 | weak |

At Γ:

| ΔE (eV) | From | To | r² along x, y, z (Å²) | f along x | f along y | f along z | Kind |
| --- | --- | --- | --- | --- | --- | --- | --- |
| 2.867 | V1 (I p 79% and Tl s 18%) | C1 (Hg s 46% and I p 35%) | 0.0816, 0.0004, 0.0000 | 0.0614 | 0.0003 | 0.0000 | allowed |
| 2.935 | V2 (I p 87%) | C1 (Hg s 46% and I p 35%) | 0.2396, 0.0769, 0.0000 | 0.1846 | 0.0593 | 0.0000 | allowed |
| 2.973 | V3 (I p 77% and Tl s 20%) | C1 (Hg s 46% and I p 35%) | 0.0118, 0.1665, 0.0028 | 0.0092 | 0.1299 | 0.0022 | allowed |
| 2.980 | V4 (I p 80% and Tl s 17%) | C1 (Hg s 46% and I p 35%) | 0.0001, 0.0009, 0.5552 | 0.0000 | 0.0007 | 0.4342 | allowed |
| 3.114 | V5 (I p 97%) | C1 (Hg s 46% and I p 35%) | 0.0003, 0.0003, 0.0044 | 0.0002 | 0.0002 | 0.0036 | weak |
| 3.169 | V1 (I p 79% and Tl s 18%) | C2 (Tl p 65% and Mg s 11%) | 0.0000, 0.0000, 0.3014 | 0.0000 | 0.0000 | 0.2507 | allowed |
| 3.183 | V6 (I p 78% and Tl s 12%) | C1 (Hg s 46% and I p 35%) | 0.0427, 0.0634, 0.0000 | 0.0357 | 0.0529 | 0.0000 | allowed |
| 3.213 | V7 (I p 92%) | C1 (Hg s 46% and I p 35%) | 0.0000, 0.0000, 0.0520 | 0.0000 | 0.0000 | 0.0439 | weak |
| 3.220 | V8 (I p 98%) | C1 (Hg s 46% and I p 35%) | 0.0000, 0.0000, 0.1685 | 0.0000 | 0.0000 | 0.1424 | allowed |
| 3.237 | V2 (I p 87%) | C2 (Tl p 65% and Mg s 11%) | 0.0000, 0.0000, 0.0045 | 0.0000 | 0.0000 | 0.0038 | weak |
| 3.271 | V9 (I p 98%) | C1 (Hg s 46% and I p 35%) | 0.0000, 0.0000, 0.0140 | 0.0000 | 0.0000 | 0.0120 | weak |
| 3.275 | V3 (I p 77% and Tl s 20%) | C2 (Tl p 65% and Mg s 11%) | 0.0007, 0.0013, 0.0419 | 0.0006 | 0.0012 | 0.0360 | weak |

The lowest transition, at (-0.333, 0.333, 0), goes from I p 78% and Tl s 20% to Hg s 47% and I p 32%. It is weak, with f = 0.007 along y. The lowest allowed one at the points listed lies 0.107 eV higher, at (-0.333, 0.333, 0.5).

#### The spectrum

These are rows of VASP's imaginary part, every 0.1 eV and then every 0.5, on the 3×3×2 mesh, from just under the gap, before any shift.

```
  frequency dependent IMAGINARY DIELECTRIC FUNCTION (independent particle, no local field effects) density-density
     E(ev)      X         Y         Z        XY        YZ        ZX
    2.400000    0.000000    0.000000    0.000000    0.000000    0.000000    0.000000
    2.500000    0.000000    0.000000    0.000000    0.000000    0.000000    0.000000
    2.600000    0.000000    0.000000    0.000000    0.000000    0.000000    0.000000
    2.700000    0.234025    0.304722    0.007812   -0.236813   -0.001368    0.001212
    2.800000    1.836400    2.192625    0.230171   -1.647505   -0.003938    0.003699
    2.900000    1.280602    1.118136    0.614061   -0.954004   -0.009243    0.007523
    3.000000    0.502207    0.572342    0.434749   -0.320687   -0.003232    0.001245
    3.100000    1.286667    0.921333    0.246239   -0.647034    0.000721   -0.002388
    3.200000    2.087989    1.214769    0.495032   -0.963584   -0.000290    0.000086
    3.300000    1.051234    0.890488    0.372617   -0.603667   -0.000321    0.000845
    3.400000    1.507330    1.596243    0.787409   -0.754299    0.002675    0.000355
    3.500000    3.572266    3.106561    1.725956   -1.805991    0.004961    0.001915
    3.600000    4.048718    3.094073    2.864035   -1.248318    0.001223   -0.004130
    3.700000    4.160313    3.423411    2.718051   -0.298788   -0.006002   -0.008566
    3.800000    3.362134    2.541781    3.370735   -0.082649    0.007547    0.004003
    3.900000    3.405235    3.022352    3.786674   -0.097659    0.007897   -0.000715
    4.000000    3.682237    3.805823    3.763110   -0.440045   -0.003015   -0.007577
    4.100000    5.153690    4.354699    7.368958   -0.144276   -0.003051   -0.022755
    4.200000    6.409124    7.364085    6.268072    0.708206    0.022156    0.014551
    4.300000    8.051536    8.203136    6.692011    1.023386   -0.027026   -0.026515
    4.400000    8.365837    8.854829    8.008509    1.195392   -0.017826    0.007024
    4.500000    7.253871    7.527997    8.073340   -0.729791    0.000772    0.016157
    4.600000    6.453326    6.249835    7.634426   -0.705166   -0.007185    0.008890
    4.700000    7.626425    6.250466    7.794696   -0.278737   -0.013304   -0.030738
    4.800000    9.780202    9.525437    9.522211   -0.624275   -0.012626    0.030948
    4.900000    8.804495    8.581157    7.655380   -0.248290    0.008478   -0.027574
    5.000000    7.729974    7.711429    7.443783   -0.002611   -0.010955    0.000572
    5.100000    7.894539    7.667661    7.765932    0.144360   -0.007549    0.000442
    5.200000    7.542496    7.056496    6.997806    0.213960   -0.016706   -0.004153
    5.300000    6.845705    6.561694    6.023599    0.898833    0.012403    0.017044
    5.400000    6.228997    7.621019    6.883699    0.657598   -0.014637    0.004848
    5.500000    6.390264    7.336708    6.705656    0.659393    0.016629    0.004930
    5.600000    6.550419    6.472800    7.362318    0.518239   -0.002172    0.006893
    5.700000    6.843296    6.867116    6.500139    0.137518    0.000402   -0.007936
    5.800000    5.679101    6.267852    5.275010   -0.212963    0.004118    0.000797
    5.900000    5.272933    5.996440    4.458958    0.361920    0.011633    0.004260
    6.000000    5.049560    4.895159    5.494395    0.235217   -0.010531   -0.010529
    6.100000    5.141772    5.050485    4.538597   -0.296074   -0.004786    0.005357
    6.200000    4.882884    5.562113    4.196700   -0.141805   -0.001806    0.010022
    6.300000    5.120300    4.947245    3.756886   -0.664310   -0.006071    0.008886
    6.400000    4.615387    4.665525    4.640494   -0.531597   -0.004132   -0.004857
    6.500000    4.728639    4.283008    3.860845   -0.257470    0.001755    0.003280
    6.600000    5.075799    4.217572    4.039920   -0.447685    0.003922    0.000453
    6.700000    4.753791    4.355156    4.485211   -0.616963    0.001796   -0.001097
    6.800000    4.670520    4.453459    4.437104   -0.570015   -0.001663   -0.003762
    6.900000    4.490246    4.659303    4.323381   -0.128992   -0.000336    0.000547
    7.000000    4.202399    4.211544    4.384773   -0.324502   -0.002234    0.010160
    7.100000    4.679911    4.648810    4.637298   -0.603773   -0.006845   -0.007170
    7.200000    4.642503    4.206406    4.364168   -0.204998   -0.008175   -0.010823
    7.300000    4.210243    4.118021    4.076925   -0.118188    0.005674    0.009511
    7.400000    3.943047    3.762122    4.480017   -0.123452   -0.017834    0.002175
    7.500000    4.305021    4.169136    4.829635   -0.006996    0.006822   -0.000828
    7.600000    4.298203    4.652940    4.469054   -0.026813   -0.001303   -0.011249
    7.700000    4.146781    4.333460    4.483477    0.183837   -0.012077   -0.002204
    7.800000    4.475694    4.243858    4.372553    0.380763    0.005031    0.004906
    7.900000    3.485614    4.258890    3.902887    0.385984   -0.003302    0.008640
    8.000000    3.865258    4.027981    4.116813    0.058891    0.006470   -0.001106
    8.100000    3.837172    3.513271    4.161573    0.094785   -0.000276    0.007655
    8.200000    3.564625    3.433881    4.344820    0.003728    0.000908   -0.010058
    8.300000    3.634080    3.359225    3.577025    0.128984    0.018327    0.014244
    8.400000    3.752622    3.455922    3.981480    0.220806   -0.005994    0.006620
    8.500000    3.768171    3.918085    3.774481   -0.220523    0.002229   -0.019490
    8.600000    4.156596    3.564207    4.151055   -0.189040   -0.001392    0.014859
    8.700000    3.489930    3.563903    3.757604   -0.064602    0.009256    0.000921
    8.800000    4.103586    4.030408    3.783950   -0.024006   -0.002769   -0.000638
    8.900000    3.366909    3.326539    3.603522   -0.069865    0.003190    0.004914
    9.000000    3.295493    3.160531    3.166759    0.010697   -0.008158   -0.002715
    9.100000    3.002601    3.310704    3.558520    0.172007   -0.027386   -0.005599
    9.200000    3.313245    3.269891    3.516776    0.177173    0.000260   -0.000506
    9.300000    3.008616    3.252480    3.061610    0.132620    0.011430   -0.007427
    9.400000    3.074206    2.914472    2.966406    0.111567   -0.008058    0.006736
    9.500000    2.687346    2.936852    3.146289   -0.063395    0.006486   -0.000917
    9.600000    2.669720    2.841047    2.841227    0.142347   -0.001507   -0.010119
    9.700000    2.802490    3.091706    2.729124    0.100756   -0.005678    0.002711
    9.800000    2.452716    2.734371    2.691719    0.240831    0.001871    0.002486
    9.900000    2.606199    2.492265    2.575565    0.175081   -0.004696   -0.004186
   10.000000    2.182590    2.282422    2.400946    0.134101    0.004779   -0.004930
   10.100000    2.482876    2.444885    2.587709   -0.033314    0.008840   -0.011572
   10.200000    2.342974    2.172985    2.343001    0.077521   -0.005929   -0.003642
   10.300000    2.078541    2.194482    2.031445   -0.024783    0.002150    0.003548
   10.400000    1.987258    2.175168    1.992814    0.013885    0.000720   -0.000072
   10.500000    2.119892    2.049931    1.842106    0.025628    0.012276   -0.006501
   10.600000    1.815520    2.032586    1.814501   -0.001666    0.007342    0.003517
   10.700000    1.797161    1.828592    1.848257   -0.020677    0.008127    0.000695
   10.800000    1.767907    1.628025    1.570484   -0.032880   -0.004678    0.001503
   10.900000    1.581120    1.571028    1.710853   -0.010106    0.003500   -0.003803
   11.000000    1.600422    1.621026    1.487159   -0.060170   -0.001993   -0.002688
   11.100000    1.379504    1.509033    1.459547   -0.000911   -0.004005   -0.003965
   11.200000    1.452788    1.329596    1.390410   -0.030738    0.000256    0.001469
   11.300000    1.315790    1.443000    1.396196   -0.123266    0.001381   -0.001853
   11.400000    1.302736    1.398159    1.242456   -0.040334    0.001049    0.000745
   11.500000    1.395120    1.410606    1.347185   -0.052423   -0.006869    0.004971
   11.600000    1.331542    1.387206    1.291603    0.010854    0.007136   -0.000931
   11.700000    1.253063    1.230193    1.325757   -0.037757   -0.002272    0.000013
   11.800000    1.334217    1.289662    1.357977    0.003770   -0.001194    0.000230
   11.900000    1.234713    1.253296    1.324311    0.056565   -0.002036   -0.001460
   12.000000    1.264958    1.258184    1.296783    0.130779   -0.001850    0.000128
   12.100000    1.190190    1.215787    1.333558    0.101081   -0.000936   -0.001746
   12.200000    1.129575    1.110326    1.114071    0.118894   -0.002911    0.000683
   12.300000    1.060492    1.062169    1.182206    0.115040    0.002842    0.000797
   12.400000    1.058047    1.125526    1.320822    0.101024   -0.003435    0.003323
   12.500000    1.000722    1.020514    1.126849    0.024049    0.003918    0.001780
   12.600000    1.064858    1.046356    1.091736    0.074086    0.000582   -0.000308
   13.000000    0.939550    0.976813    0.954123    0.065355   -0.003009   -0.002772
   13.500000    0.791413    0.793421    0.749506    0.061761    0.000360   -0.001185
   14.000000    0.909628    0.896054    0.894441   -0.015328    0.001644    0.002713
   14.500000    1.132580    1.129032    1.138277   -0.047297   -0.000911   -0.001025
   15.000000    0.900018    0.963915    0.997954   -0.022189    0.001547   -0.000930
   15.500000    0.740770    0.803414    0.777035    0.012808   -0.000617    0.000035
   16.000000    0.633246    0.642910    0.629395    0.003206    0.000063    0.001335
   16.500000    0.579939    0.605088    0.631942    0.039006   -0.000613   -0.000057
   17.000000    0.543704    0.549517    0.588400    0.047640    0.000461    0.000337
   17.500000    0.659703    0.590350    0.549214   -0.032568    0.004494    0.002276
   18.000000    0.510985    0.583200    0.504501   -0.002841   -0.000553    0.000286
   18.500000    0.490033    0.500835    0.511806    0.014429    0.000612    0.001450
   19.000000    0.412997    0.402086    0.469923    0.013025    0.000319   -0.000085
   19.500000    0.406494    0.399453    0.388166    0.005338    0.000819    0.000612
   20.000000    0.377476    0.354749    0.401830    0.002482    0.000063   -0.000603
   20.500000    0.335551    0.288154    0.328995    0.000463    0.000140   -0.000309
   21.000000    0.275306    0.290227    0.297197   -0.002504   -0.000613   -0.000176
   21.500000    0.262862    0.266358    0.272145    0.007687   -0.000128   -0.001392
   22.000000    0.269794    0.282543    0.279676    0.004124   -0.000111    0.000228
   22.500000    0.218836    0.238814    0.226521    0.002712    0.000019    0.000205
   23.000000    0.250240    0.220837    0.228525    0.001347   -0.000007   -0.000033
   23.500000    0.222937    0.229255    0.209409   -0.002803    0.000154   -0.000321
   24.000000    0.197276    0.190862    0.189553   -0.009827   -0.000720   -0.000401
```

Every transition under 30 eV was moved up by the 0.510 eV that brings the gap to HSE06's, with its dipole kept, and ε₁ was found again. That takes the mean static permittivity from 5.10 to 4.77, with principal values from 4.67 to 4.97.

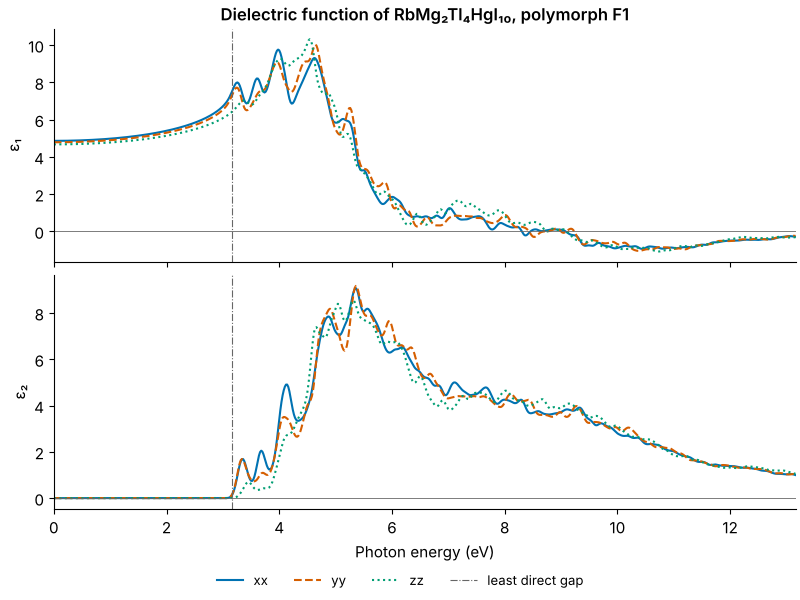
Ordering F1-2 (P1). The real (top) and imaginary (bottom) diagonal parts of the dielectric tensor from independent transitions in r²SCAN+rVV10, moved up by 0.51 eV to HSE06's gap, smoothed by 0.05 eV.

The table gives the tensor that results, in the axes above, each value as a mean over 0.02 eV. The complex index is n + ik = √ε, the absorption coefficient is α = 4πk/λ, and the reflectance face on is |(√ε − 1)/(√ε + 1)|². In the table n, k and α are those of the mean of the tensor's diagonal, and R is the mean over its three principal polarisations.

| Energy (eV) | ε₁ xx | ε₁ yy | ε₁ zz | ε₁ xy | ε₁ xz | ε₁ yz | ε₂ xx | ε₂ yy | ε₂ zz | ε₂ xy | ε₂ xz | ε₂ yz | n | k | α (1/µm) | R (%) |
| --- | --- | --- | --- | --- | --- | --- | --- | --- | --- | --- | --- | --- | --- | --- | --- | --- |
| 0.0 | 4.86 | 4.78 | 4.67 | -0.15 | 0.00 | 0.00 | 0.00 | 0.00 | 0.00 | 0.00 | 0.00 | 0.00 | 2.184 | 0.000 | 0.00 | 13.8 |
| 0.5 | 4.88 | 4.81 | 4.69 | -0.15 | 0.00 | 0.00 | 0.00 | 0.00 | 0.00 | 0.00 | 0.00 | 0.00 | 2.190 | 0.000 | 0.00 | 13.9 |
| 1.0 | 4.97 | 4.89 | 4.77 | -0.16 | 0.00 | 0.00 | 0.00 | 0.00 | 0.00 | 0.00 | 0.00 | 0.00 | 2.209 | 0.000 | 0.00 | 14.2 |
| 1.5 | 5.13 | 5.04 | 4.91 | -0.18 | 0.00 | 0.00 | 0.00 | 0.00 | 0.00 | 0.00 | 0.00 | 0.00 | 2.242 | 0.000 | 0.00 | 14.7 |
| 2.0 | 5.40 | 5.29 | 5.13 | -0.21 | 0.00 | 0.00 | 0.00 | 0.00 | 0.00 | 0.00 | 0.00 | 0.00 | 2.296 | 0.000 | 0.00 | 15.5 |
| 2.2 | 5.54 | 5.43 | 5.25 | -0.24 | 0.00 | 0.00 | 0.00 | 0.00 | 0.00 | 0.00 | 0.00 | 0.00 | 2.325 | 0.000 | 0.00 | 15.9 |
| 2.3 | 5.63 | 5.51 | 5.32 | -0.25 | 0.00 | 0.00 | 0.00 | 0.00 | 0.00 | 0.00 | 0.00 | 0.00 | 2.342 | 0.000 | 0.00 | 16.1 |
| 2.4 | 5.72 | 5.60 | 5.39 | -0.27 | 0.00 | 0.00 | 0.00 | 0.00 | 0.00 | 0.00 | 0.00 | 0.00 | 2.360 | 0.000 | 0.00 | 16.4 |
| 2.5 | 5.83 | 5.70 | 5.48 | -0.29 | 0.00 | 0.00 | 0.00 | 0.00 | 0.00 | 0.00 | 0.00 | 0.00 | 2.381 | 0.000 | 0.00 | 16.7 |
| 2.6 | 5.95 | 5.81 | 5.57 | -0.32 | 0.00 | 0.00 | 0.00 | 0.00 | 0.00 | 0.00 | 0.00 | 0.00 | 2.403 | 0.000 | 0.00 | 17.0 |
| 2.7 | 6.09 | 5.94 | 5.67 | -0.35 | 0.00 | 0.00 | 0.00 | 0.00 | 0.00 | 0.00 | 0.00 | 0.00 | 2.429 | 0.000 | 0.00 | 17.3 |
| 2.8 | 6.25 | 6.09 | 5.79 | -0.39 | 0.00 | 0.00 | 0.00 | 0.00 | 0.00 | 0.00 | 0.00 | 0.00 | 2.458 | 0.000 | 0.00 | 17.8 |
| 2.9 | 6.45 | 6.28 | 5.92 | -0.45 | 0.00 | 0.00 | 0.00 | 0.00 | 0.00 | 0.00 | 0.00 | 0.00 | 2.493 | 0.000 | 0.00 | 18.2 |
| 3.0 | 6.70 | 6.51 | 6.07 | -0.55 | 0.00 | 0.00 | 0.00 | 0.00 | 0.00 | 0.00 | 0.00 | 0.00 | 2.535 | 0.000 | 0.00 | 18.8 |
| 3.1 | 7.06 | 6.86 | 6.26 | -0.72 | 0.00 | 0.00 | 0.00 | 0.00 | 0.00 | 0.00 | 0.00 | 0.00 | 2.593 | 0.000 | 0.00 | 19.6 |
| 3.2 | 7.82 | 7.60 | 6.51 | -1.21 | 0.00 | 0.00 | 0.18 | 0.25 | 0.01 | -0.19 | 0.00 | 0.00 | 2.704 | 0.027 | 0.87 | 21.0 |
| 3.3 | 8.00 | 7.73 | 6.93 | -1.05 | 0.00 | 0.00 | 1.73 | 1.95 | 0.15 | -1.54 | 0.00 | 0.00 | 2.758 | 0.231 | 7.73 | 22.3 |
| 3.4 | 6.59 | 6.31 | 7.16 | 0.23 | 0.00 | -0.01 | 1.47 | 1.22 | 0.54 | -1.05 | 0.01 | -0.01 | 2.594 | 0.208 | 7.16 | 20.3 |
| 3.5 | 7.24 | 6.69 | 6.59 | 0.02 | 0.00 | 0.00 | 0.56 | 0.66 | 0.57 | -0.36 | 0.00 | 0.00 | 2.617 | 0.114 | 4.03 | 20.1 |
| 3.6 | 8.57 | 7.34 | 7.05 | -0.46 | 0.00 | 0.00 | 1.22 | 0.67 | 0.30 | -0.55 | 0.00 | 0.00 | 2.770 | 0.132 | 4.81 | 22.1 |
| 3.7 | 7.26 | 7.44 | 7.51 | 0.05 | 0.00 | 0.00 | 2.38 | 1.38 | 0.47 | -1.20 | 0.00 | 0.00 | 2.733 | 0.258 | 9.67 | 22.3 |
| 3.8 | 7.72 | 7.92 | 7.92 | 0.01 | 0.00 | 0.00 | 1.10 | 0.90 | 0.39 | -0.62 | 0.00 | 0.00 | 2.806 | 0.142 | 5.48 | 22.7 |
| 3.9 | 9.11 | 8.88 | 8.96 | -0.15 | 0.00 | 0.00 | 1.39 | 1.50 | 0.75 | -0.71 | 0.00 | 0.00 | 3.004 | 0.202 | 7.99 | 25.3 |
| 4.0 | 10.19 | 9.32 | 9.25 | -0.91 | 0.00 | 0.00 | 3.28 | 2.89 | 1.69 | -1.50 | 0.00 | 0.00 | 3.125 | 0.419 | 17.00 | 27.3 |
| 4.1 | 8.81 | 7.88 | 8.93 | 1.04 | 0.00 | -0.01 | 4.37 | 3.29 | 2.94 | -1.41 | 0.00 | 0.00 | 2.981 | 0.593 | 24.63 | 26.8 |
| 4.2 | 6.52 | 7.33 | 8.91 | 1.75 | 0.00 | 0.00 | 4.27 | 3.48 | 2.69 | -0.31 | -0.01 | -0.01 | 2.823 | 0.617 | 26.26 | 25.1 |
| 4.3 | 7.35 | 7.84 | 9.39 | 1.13 | 0.00 | 0.00 | 3.33 | 2.59 | 3.17 | -0.14 | 0.00 | 0.01 | 2.910 | 0.521 | 22.70 | 25.1 |
| 4.4 | 7.86 | 8.90 | 9.46 | 0.33 | 0.00 | 0.01 | 3.56 | 3.13 | 3.74 | 0.16 | 0.00 | 0.00 | 3.012 | 0.577 | 25.73 | 26.6 |
| 4.5 | 8.70 | 8.98 | 10.01 | 0.62 | -0.02 | -0.01 | 3.91 | 4.22 | 4.06 | -0.40 | 0.02 | 0.00 | 3.108 | 0.654 | 29.81 | 28.2 |
| 4.6 | 9.49 | 9.71 | 10.08 | 0.92 | 0.00 | -0.02 | 4.72 | 4.14 | 7.20 | -0.13 | -0.02 | 0.01 | 3.232 | 0.828 | 38.62 | 30.5 |
| 4.7 | 8.77 | 9.33 | 7.46 | 0.41 | -0.02 | 0.02 | 6.50 | 7.46 | 6.24 | 0.87 | 0.02 | 0.01 | 3.113 | 1.082 | 51.53 | 31.1 |
| 4.8 | 7.72 | 7.94 | 6.80 | 0.40 | -0.01 | 0.02 | 7.99 | 8.07 | 6.87 | 0.95 | -0.02 | -0.03 | 3.015 | 1.267 | 61.66 | 31.9 |
| 4.9 | 6.33 | 6.88 | 7.35 | -0.18 | 0.01 | -0.04 | 8.49 | 8.92 | 8.02 | 1.22 | 0.01 | 0.01 | 2.979 | 1.422 | 70.64 | 33.3 |
| 5.0 | 6.08 | 5.69 | 7.04 | -1.06 | 0.00 | 0.01 | 7.07 | 7.36 | 7.82 | -0.39 | 0.01 | 0.00 | 2.827 | 1.312 | 66.48 | 30.9 |
| 5.1 | 6.14 | 4.92 | 4.49 | 0.07 | 0.01 | 0.00 | 6.49 | 6.51 | 7.91 | -0.67 | 0.01 | -0.01 | 2.634 | 1.323 | 68.40 | 29.6 |
| 5.2 | 5.69 | 6.34 | 5.39 | 0.32 | -0.01 | 0.00 | 7.53 | 6.04 | 7.69 | -0.45 | -0.02 | -0.01 | 2.736 | 1.295 | 68.24 | 30.1 |
| 5.3 | 5.63 | 6.65 | 4.88 | 0.57 | 0.01 | 0.01 | 9.07 | 8.83 | 9.15 | -0.29 | 0.03 | -0.01 | 2.863 | 1.574 | 84.56 | 34.3 |
| 5.4 | 3.18 | 3.44 | 3.37 | 0.28 | -0.01 | 0.00 | 9.24 | 8.98 | 7.61 | -0.20 | -0.01 | 0.01 | 2.506 | 1.718 | 94.03 | 34.2 |
| 5.5 | 3.62 | 3.17 | 3.17 | 0.49 | 0.00 | -0.01 | 7.86 | 7.96 | 7.67 | -0.01 | 0.00 | -0.01 | 2.432 | 1.610 | 89.76 | 32.4 |
| 5.6 | 2.46 | 3.23 | 2.99 | 0.33 | 0.01 | 0.00 | 8.03 | 7.87 | 7.53 | 0.24 | 0.00 | -0.02 | 2.369 | 1.649 | 93.58 | 32.7 |
| 5.7 | 1.95 | 2.45 | 2.12 | 0.86 | 0.01 | 0.02 | 7.69 | 7.22 | 7.28 | 0.03 | -0.01 | -0.02 | 2.223 | 1.664 | 96.13 | 32.6 |
| 5.8 | 1.41 | 2.37 | 1.82 | 0.48 | -0.01 | -0.01 | 7.14 | 6.80 | 6.44 | 0.88 | 0.02 | 0.02 | 2.111 | 1.609 | 94.58 | 31.2 |
| 5.9 | 1.60 | 3.00 | 1.99 | 0.31 | 0.01 | 0.00 | 6.28 | 7.42 | 6.92 | 0.60 | 0.00 | -0.01 | 2.169 | 1.584 | 94.72 | 30.9 |
| 6.0 | 2.07 | 1.18 | 1.83 | -0.33 | 0.00 | 0.01 | 6.16 | 7.48 | 6.63 | 0.72 | 0.01 | 0.01 | 2.081 | 1.623 | 98.73 | 31.3 |
| 6.1 | 1.67 | 1.57 | 1.39 | -0.50 | -0.01 | -0.01 | 6.33 | 6.29 | 6.94 | 0.57 | 0.00 | 0.01 | 2.030 | 1.606 | 99.30 | 30.9 |
| 6.2 | 1.29 | 1.16 | 0.69 | -0.53 | 0.01 | 0.00 | 6.82 | 6.80 | 6.48 | 0.23 | -0.01 | 0.00 | 1.978 | 1.693 | 106.40 | 32.7 |
| 6.3 | 0.88 | 1.40 | 0.25 | -0.35 | 0.01 | 0.01 | 5.86 | 6.25 | 5.41 | -0.05 | 0.00 | 0.00 | 1.836 | 1.591 | 101.57 | 30.7 |
| 6.4 | 0.64 | 0.11 | 0.80 | -0.42 | -0.01 | 0.01 | 5.45 | 6.18 | 4.54 | 0.44 | 0.01 | 0.01 | 1.722 | 1.565 | 101.52 | 29.9 |
| 6.5 | 0.49 | 0.15 | 0.82 | -0.60 | 0.01 | -0.01 | 5.55 | 5.27 | 5.53 | 0.25 | -0.01 | 0.00 | 1.726 | 1.579 | 104.04 | 30.6 |
| 6.6 | 0.88 | 0.79 | 0.18 | -0.61 | 0.00 | 0.01 | 5.15 | 5.05 | 4.66 | -0.23 | 0.01 | 0.00 | 1.674 | 1.480 | 99.00 | 28.6 |
| 6.7 | 0.58 | 0.45 | 0.63 | -0.63 | 0.00 | 0.01 | 5.01 | 5.57 | 4.24 | -0.09 | 0.01 | 0.00 | 1.662 | 1.486 | 100.91 | 28.5 |
| 6.8 | 1.09 | 0.51 | 0.97 | -0.60 | -0.01 | -0.01 | 4.92 | 4.84 | 3.71 | -0.52 | 0.01 | 0.00 | 1.647 | 1.363 | 93.91 | 25.8 |
| 6.9 | 0.46 | 0.38 | 1.08 | -0.12 | 0.00 | -0.01 | 4.69 | 4.52 | 4.73 | -0.59 | -0.01 | 0.00 | 1.633 | 1.423 | 99.52 | 27.2 |
| 7.0 | 1.40 | 0.78 | 1.10 | -0.05 | 0.00 | 0.01 | 4.61 | 4.25 | 3.66 | -0.23 | 0.00 | 0.00 | 1.644 | 1.269 | 90.03 | 23.5 |
| 7.1 | 0.98 | 0.82 | 1.55 | -0.25 | 0.00 | 0.00 | 5.09 | 4.25 | 4.03 | -0.45 | 0.00 | 0.01 | 1.690 | 1.319 | 94.92 | 24.7 |
| 7.2 | 0.64 | 0.76 | 1.81 | 0.05 | 0.00 | 0.00 | 4.84 | 4.43 | 4.32 | -0.68 | 0.00 | 0.00 | 1.692 | 1.338 | 97.67 | 25.2 |
| 7.3 | 0.77 | 0.91 | 1.25 | 0.17 | 0.00 | 0.00 | 4.62 | 4.40 | 4.50 | -0.53 | -0.01 | 0.00 | 1.671 | 1.349 | 99.78 | 25.3 |
| 7.4 | 0.85 | 0.88 | 1.78 | 0.49 | 0.00 | 0.00 | 4.33 | 4.35 | 4.21 | -0.38 | 0.00 | 0.00 | 1.677 | 1.281 | 96.09 | 24.1 |
| 7.5 | 0.70 | 0.57 | 1.22 | 0.06 | 0.00 | -0.02 | 4.33 | 4.42 | 4.42 | -0.30 | 0.01 | 0.01 | 1.627 | 1.349 | 102.53 | 25.4 |
| 7.6 | 0.68 | 0.81 | 1.10 | 0.27 | 0.00 | 0.00 | 4.69 | 4.42 | 4.57 | -0.57 | -0.01 | -0.01 | 1.660 | 1.374 | 105.86 | 25.8 |
| 7.7 | 0.18 | 0.57 | 0.93 | 0.51 | 0.00 | 0.00 | 4.87 | 4.21 | 4.24 | -0.24 | -0.01 | -0.01 | 1.586 | 1.400 | 109.23 | 26.7 |
| 7.8 | 0.01 | 0.40 | 0.94 | 0.37 | 0.00 | -0.01 | 4.22 | 4.03 | 3.96 | -0.15 | 0.01 | 0.00 | 1.508 | 1.350 | 106.74 | 25.8 |
| 7.9 | 0.56 | 0.50 | 1.24 | 0.50 | 0.00 | -0.01 | 3.93 | 3.86 | 4.39 | -0.11 | 0.00 | -0.02 | 1.564 | 1.297 | 103.88 | 24.5 |
| 8.0 | 0.31 | 1.05 | 0.97 | 0.47 | 0.00 | 0.02 | 4.27 | 4.01 | 4.68 | -0.04 | 0.00 | 0.00 | 1.607 | 1.345 | 109.03 | 25.5 |
| 8.1 | 0.19 | 0.50 | 0.37 | 0.45 | 0.00 | 0.00 | 4.29 | 4.66 | 4.55 | -0.03 | -0.01 | 0.00 | 1.560 | 1.443 | 118.43 | 27.9 |
| 8.2 | 0.20 | 0.06 | 0.51 | 0.55 | 0.00 | 0.00 | 4.05 | 4.30 | 4.26 | 0.11 | 0.00 | -0.01 | 1.495 | 1.406 | 116.89 | 27.4 |
| 8.3 | 0.10 | 0.30 | 0.34 | 0.31 | 0.02 | -0.02 | 4.46 | 4.25 | 4.44 | 0.36 | 0.00 | 0.01 | 1.523 | 1.439 | 121.09 | 27.9 |
| 8.4 | -0.23 | 0.24 | 0.40 | 0.00 | -0.01 | 0.01 | 3.57 | 4.21 | 3.97 | 0.43 | 0.01 | 0.00 | 1.424 | 1.375 | 117.10 | 26.8 |
| 8.5 | 0.05 | -0.51 | 0.60 | -0.16 | 0.00 | 0.00 | 3.70 | 4.10 | 4.02 | 0.20 | 0.00 | 0.01 | 1.413 | 1.395 | 120.16 | 27.4 |
| 8.6 | 0.03 | -0.09 | 0.51 | -0.05 | 0.01 | -0.01 | 3.89 | 3.53 | 4.12 | 0.15 | 0.00 | 0.00 | 1.415 | 1.359 | 118.49 | 26.4 |
| 8.7 | 0.09 | -0.04 | 0.08 | -0.06 | -0.01 | 0.01 | 3.55 | 3.54 | 4.39 | 0.07 | 0.00 | 0.00 | 1.391 | 1.375 | 121.25 | 26.8 |
| 8.8 | 0.08 | -0.08 | 0.04 | 0.01 | 0.00 | -0.01 | 3.57 | 3.45 | 3.71 | 0.12 | 0.01 | 0.01 | 1.339 | 1.335 | 119.06 | 26.2 |
| 8.9 | 0.09 | 0.14 | 0.01 | 0.06 | 0.01 | 0.00 | 3.64 | 3.50 | 3.93 | 0.16 | 0.00 | -0.01 | 1.373 | 1.343 | 121.12 | 26.1 |
| 9.0 | 0.10 | -0.08 | 0.12 | -0.38 | 0.00 | 0.01 | 3.70 | 3.88 | 3.80 | -0.02 | -0.02 | 0.00 | 1.386 | 1.368 | 124.82 | 26.8 |
| 9.1 | -0.04 | 0.11 | 0.01 | 0.06 | 0.01 | -0.01 | 4.03 | 3.43 | 4.15 | -0.23 | 0.01 | 0.00 | 1.396 | 1.386 | 127.87 | 27.1 |
| 9.2 | -0.30 | 0.36 | -0.36 | 0.15 | -0.01 | 0.01 | 3.82 | 3.59 | 3.98 | -0.13 | 0.00 | 0.00 | 1.360 | 1.396 | 130.20 | 27.7 |
| 9.3 | -0.15 | -0.42 | -0.54 | 0.13 | 0.00 | 0.01 | 4.05 | 3.99 | 3.77 | 0.08 | 0.00 | 0.00 | 1.339 | 1.470 | 138.57 | 29.9 |
| 9.4 | -1.00 | -0.93 | -0.45 | 0.04 | 0.00 | 0.00 | 3.68 | 3.54 | 3.65 | -0.02 | 0.00 | 0.00 | 1.208 | 1.500 | 142.96 | 32.3 |
| 9.5 | -0.68 | -0.42 | -0.51 | 0.22 | 0.00 | 0.00 | 3.39 | 3.18 | 3.19 | 0.03 | 0.00 | -0.01 | 1.175 | 1.385 | 133.32 | 29.3 |
| 9.6 | -0.88 | -0.53 | -0.53 | 0.24 | -0.01 | 0.00 | 3.03 | 3.27 | 3.56 | 0.12 | 0.00 | -0.01 | 1.163 | 1.413 | 137.51 | 30.6 |
| 9.7 | -0.66 | -0.61 | -0.73 | 0.18 | 0.00 | 0.00 | 3.35 | 3.29 | 3.47 | 0.12 | 0.00 | 0.00 | 1.177 | 1.432 | 140.78 | 30.7 |
| 9.8 | -0.82 | -0.59 | -0.94 | 0.01 | 0.00 | 0.00 | 3.04 | 3.15 | 3.16 | 0.12 | 0.00 | 0.01 | 1.101 | 1.413 | 140.39 | 31.3 |
| 9.9 | -0.91 | -0.51 | -0.72 | -0.01 | 0.00 | -0.01 | 3.08 | 2.91 | 3.00 | 0.10 | 0.01 | 0.00 | 1.088 | 1.378 | 138.22 | 30.4 |
| 10.0 | -0.92 | -0.82 | -0.89 | -0.03 | -0.01 | 0.01 | 2.72 | 2.97 | 3.14 | -0.03 | 0.00 | 0.00 | 1.048 | 1.404 | 142.33 | 32.1 |
| 10.1 | -0.84 | -0.56 | -0.96 | 0.23 | 0.00 | 0.00 | 2.63 | 2.80 | 2.81 | 0.07 | -0.01 | 0.00 | 1.017 | 1.350 | 138.22 | 31.1 |
| 10.2 | -0.85 | -0.81 | -1.04 | 0.18 | 0.00 | 0.00 | 2.77 | 3.13 | 2.72 | 0.11 | 0.00 | 0.00 | 1.028 | 1.399 | 144.65 | 32.4 |
| 10.3 | -0.78 | -1.04 | -0.78 | -0.02 | 0.00 | 0.00 | 2.56 | 2.84 | 2.71 | 0.25 | 0.00 | 0.00 | 0.994 | 1.360 | 142.02 | 31.8 |
| 10.4 | -1.00 | -1.10 | -0.97 | -0.01 | 0.00 | 0.00 | 2.64 | 2.58 | 2.57 | 0.13 | 0.00 | 0.00 | 0.940 | 1.381 | 145.53 | 33.7 |
| 10.5 | -0.87 | -0.97 | -0.90 | -0.04 | 0.00 | 0.00 | 2.25 | 2.35 | 2.52 | 0.13 | 0.00 | 0.00 | 0.903 | 1.316 | 140.02 | 32.5 |
| 10.6 | -0.76 | -1.00 | -0.98 | -0.06 | 0.01 | -0.01 | 2.39 | 2.39 | 2.54 | -0.06 | 0.00 | 0.01 | 0.921 | 1.326 | 142.49 | 32.4 |
| 10.7 | -0.76 | -0.80 | -1.06 | 0.01 | 0.00 | 0.00 | 2.29 | 2.15 | 2.39 | 0.03 | 0.00 | -0.01 | 0.884 | 1.287 | 139.53 | 32.0 |
| 10.8 | -0.97 | -0.87 | -1.05 | 0.00 | 0.00 | 0.00 | 2.13 | 2.20 | 2.11 | 0.03 | 0.01 | 0.00 | 0.833 | 1.288 | 140.96 | 33.6 |
| 10.9 | -0.88 | -0.78 | -1.06 | -0.01 | 0.00 | 0.00 | 2.03 | 2.16 | 2.07 | 0.03 | 0.00 | 0.00 | 0.827 | 1.261 | 139.30 | 32.9 |
| 11.0 | -0.86 | -0.97 | -0.94 | 0.03 | 0.00 | 0.00 | 2.07 | 2.03 | 1.83 | 0.01 | 0.00 | 0.00 | 0.793 | 1.246 | 138.95 | 33.5 |
| 11.1 | -0.89 | -0.86 | -0.80 | -0.05 | 0.00 | 0.01 | 1.86 | 2.00 | 1.80 | 0.03 | 0.00 | 0.01 | 0.782 | 1.208 | 135.91 | 32.5 |
| 11.2 | -0.85 | -1.00 | -0.72 | -0.01 | 0.01 | 0.00 | 1.79 | 1.85 | 1.81 | -0.03 | -0.01 | 0.01 | 0.759 | 1.198 | 135.99 | 33.0 |
| 11.3 | -0.87 | -0.80 | -0.92 | -0.06 | 0.00 | 0.00 | 1.78 | 1.60 | 1.62 | -0.02 | 0.00 | 0.00 | 0.712 | 1.170 | 134.05 | 33.8 |
| 11.4 | -0.80 | -0.78 | -0.72 | -0.02 | 0.00 | 0.00 | 1.58 | 1.59 | 1.71 | -0.03 | 0.00 | 0.00 | 0.718 | 1.132 | 130.79 | 32.2 |
| 11.5 | -0.68 | -0.76 | -0.82 | 0.08 | 0.00 | 0.00 | 1.58 | 1.64 | 1.54 | -0.08 | 0.00 | 0.00 | 0.707 | 1.120 | 130.50 | 32.1 |
| 11.6 | -0.80 | -0.65 | -0.66 | -0.04 | 0.00 | 0.00 | 1.44 | 1.48 | 1.43 | 0.01 | 0.00 | 0.00 | 0.674 | 1.076 | 126.50 | 31.9 |
| 11.7 | -0.56 | -0.71 | -0.67 | 0.01 | 0.00 | 0.00 | 1.48 | 1.38 | 1.41 | -0.03 | 0.00 | 0.00 | 0.677 | 1.051 | 124.67 | 30.9 |
| 11.8 | -0.61 | -0.48 | -0.56 | 0.03 | 0.00 | 0.00 | 1.35 | 1.42 | 1.38 | -0.11 | 0.00 | 0.00 | 0.685 | 1.009 | 120.72 | 29.0 |
| 11.9 | -0.54 | -0.52 | -0.47 | 0.10 | 0.00 | 0.00 | 1.37 | 1.43 | 1.28 | -0.06 | 0.00 | 0.00 | 0.687 | 0.991 | 119.54 | 28.2 |
| 12.0 | -0.50 | -0.54 | -0.46 | 0.07 | 0.00 | 0.00 | 1.39 | 1.41 | 1.38 | -0.03 | 0.01 | 0.00 | 0.700 | 0.995 | 121.07 | 27.8 |
| 12.1 | -0.53 | -0.50 | -0.39 | 0.13 | 0.00 | 0.00 | 1.38 | 1.38 | 1.32 | 0.00 | 0.00 | 0.01 | 0.695 | 0.978 | 119.95 | 27.4 |
| 12.2 | -0.51 | -0.44 | -0.28 | 0.06 | 0.00 | 0.00 | 1.29 | 1.28 | 1.32 | -0.02 | 0.00 | 0.00 | 0.690 | 0.940 | 116.27 | 26.2 |
| 12.3 | -0.45 | -0.49 | -0.30 | 0.12 | 0.00 | 0.00 | 1.35 | 1.32 | 1.38 | 0.00 | 0.00 | 0.00 | 0.706 | 0.955 | 119.11 | 26.2 |
| 12.4 | -0.44 | -0.38 | -0.33 | 0.14 | 0.00 | 0.00 | 1.25 | 1.24 | 1.33 | 0.05 | 0.00 | 0.00 | 0.687 | 0.926 | 116.40 | 26.0 |
| 12.5 | -0.49 | -0.38 | -0.41 | 0.11 | 0.00 | 0.00 | 1.26 | 1.23 | 1.32 | 0.13 | 0.00 | 0.00 | 0.676 | 0.939 | 119.00 | 27.1 |
| 12.6 | -0.40 | -0.44 | -0.40 | 0.01 | 0.00 | 0.00 | 1.19 | 1.23 | 1.35 | 0.12 | 0.00 | 0.00 | 0.675 | 0.931 | 118.90 | 26.6 |
| 12.7 | -0.45 | -0.48 | -0.37 | 0.05 | 0.00 | 0.00 | 1.16 | 1.14 | 1.17 | 0.11 | 0.00 | 0.00 | 0.632 | 0.912 | 117.42 | 27.9 |
| 12.8 | -0.36 | -0.35 | -0.35 | -0.01 | 0.00 | 0.00 | 1.03 | 1.04 | 1.18 | 0.11 | 0.00 | 0.00 | 0.627 | 0.864 | 112.08 | 26.2 |
| 12.9 | -0.31 | -0.30 | -0.25 | -0.01 | 0.00 | 0.00 | 1.05 | 1.12 | 1.25 | 0.09 | 0.00 | 0.00 | 0.666 | 0.856 | 111.87 | 24.2 |
| 13.0 | -0.25 | -0.28 | -0.35 | -0.01 | 0.00 | 0.00 | 0.97 | 1.00 | 1.12 | 0.03 | 0.00 | 0.00 | 0.623 | 0.827 | 108.97 | 24.9 |
| 13.1 | -0.28 | -0.21 | -0.34 | -0.01 | 0.00 | 0.00 | 1.07 | 1.03 | 1.10 | 0.08 | 0.00 | 0.00 | 0.642 | 0.829 | 110.11 | 24.1 |
| 13.5 | -0.22 | -0.14 | -0.21 | 0.02 | 0.00 | 0.00 | 0.95 | 0.96 | 0.94 | 0.05 | 0.00 | 0.00 | 0.623 | 0.761 | 104.18 | 22.5 |
| 14.0 | 0.07 | 0.09 | 0.13 | 0.02 | 0.00 | 0.00 | 0.80 | 0.82 | 0.75 | 0.07 | 0.00 | 0.00 | 0.668 | 0.592 | 83.97 | 14.8 |
| 14.5 | 0.11 | 0.07 | 0.09 | -0.10 | 0.00 | 0.00 | 0.91 | 0.89 | 0.86 | -0.01 | 0.00 | 0.00 | 0.700 | 0.632 | 92.94 | 15.0 |
| 15.0 | 0.16 | 0.09 | 0.13 | -0.04 | 0.00 | 0.00 | 1.07 | 1.09 | 1.05 | -0.01 | 0.00 | 0.00 | 0.775 | 0.690 | 104.90 | 14.5 |
| 15.5 | -0.05 | -0.01 | -0.03 | 0.02 | 0.00 | 0.00 | 0.90 | 0.95 | 0.98 | -0.03 | 0.00 | 0.00 | 0.675 | 0.696 | 109.32 | 17.9 |
| 16.0 | 0.01 | 0.02 | -0.01 | 0.04 | 0.00 | 0.00 | 0.75 | 0.80 | 0.81 | 0.00 | 0.00 | 0.00 | 0.630 | 0.625 | 101.30 | 17.3 |
| 16.5 | 0.07 | 0.08 | 0.12 | 0.00 | 0.00 | 0.00 | 0.63 | 0.64 | 0.63 | 0.01 | 0.00 | 0.00 | 0.603 | 0.524 | 87.58 | 15.2 |
| 17.0 | 0.14 | 0.09 | 0.12 | -0.01 | 0.00 | 0.00 | 0.56 | 0.60 | 0.64 | 0.04 | 0.00 | 0.00 | 0.604 | 0.495 | 85.36 | 14.3 |
| 17.5 | 0.19 | 0.12 | 0.15 | -0.02 | 0.00 | 0.00 | 0.54 | 0.57 | 0.59 | 0.05 | 0.00 | 0.00 | 0.607 | 0.467 | 82.80 | 13.3 |
| 18.0 | 0.34 | 0.27 | 0.22 | 0.00 | 0.00 | 0.00 | 0.63 | 0.59 | 0.55 | -0.04 | 0.00 | 0.00 | 0.681 | 0.432 | 78.86 | 9.7 |
| 18.5 | 0.16 | 0.18 | 0.18 | 0.03 | 0.00 | 0.00 | 0.53 | 0.57 | 0.51 | -0.01 | 0.00 | 0.00 | 0.607 | 0.443 | 83.00 | 12.6 |
| 19.0 | 0.20 | 0.23 | 0.29 | -0.01 | 0.00 | 0.00 | 0.48 | 0.48 | 0.49 | 0.02 | 0.00 | 0.00 | 0.623 | 0.388 | 74.70 | 10.5 |
| 19.5 | 0.19 | 0.23 | 0.25 | 0.02 | 0.00 | 0.00 | 0.43 | 0.41 | 0.46 | 0.00 | 0.00 | 0.00 | 0.597 | 0.363 | 71.75 | 11.0 |
| 20.0 | 0.31 | 0.24 | 0.25 | 0.00 | 0.00 | 0.00 | 0.40 | 0.42 | 0.40 | 0.00 | 0.00 | 0.00 | 0.612 | 0.331 | 67.13 | 9.6 |
| 20.5 | 0.29 | 0.27 | 0.25 | -0.02 | 0.00 | 0.00 | 0.39 | 0.36 | 0.42 | 0.01 | 0.00 | 0.00 | 0.609 | 0.318 | 66.15 | 9.5 |
| 21.0 | 0.35 | 0.35 | 0.34 | 0.00 | 0.00 | 0.00 | 0.34 | 0.29 | 0.31 | 0.00 | 0.00 | 0.00 | 0.636 | 0.246 | 52.46 | 7.1 |
| 21.5 | 0.36 | 0.37 | 0.34 | 0.00 | 0.00 | 0.00 | 0.28 | 0.29 | 0.31 | 0.00 | 0.00 | 0.00 | 0.642 | 0.230 | 50.02 | 6.6 |
| 22.0 | 0.41 | 0.45 | 0.44 | 0.00 | 0.00 | 0.00 | 0.26 | 0.26 | 0.27 | 0.00 | 0.00 | 0.00 | 0.685 | 0.193 | 43.14 | 4.8 |
| 22.5 | 0.43 | 0.42 | 0.42 | 0.00 | 0.00 | 0.00 | 0.26 | 0.28 | 0.28 | 0.00 | 0.00 | 0.00 | 0.680 | 0.201 | 45.84 | 5.0 |
| 23.0 | 0.46 | 0.46 | 0.47 | -0.01 | 0.00 | 0.00 | 0.22 | 0.24 | 0.23 | 0.00 | 0.00 | 0.00 | 0.700 | 0.166 | 38.63 | 4.0 |
| 23.5 | 0.46 | 0.46 | 0.46 | 0.00 | 0.00 | 0.00 | 0.25 | 0.22 | 0.23 | 0.00 | 0.00 | 0.00 | 0.699 | 0.166 | 39.59 | 4.1 |
| 24.0 | 0.46 | 0.48 | 0.48 | -0.01 | 0.00 | 0.00 | 0.23 | 0.23 | 0.22 | 0.00 | 0.00 | 0.00 | 0.706 | 0.159 | 38.71 | 3.8 |
| 24.5 | 0.51 | 0.49 | 0.51 | 0.00 | 0.00 | 0.00 | 0.20 | 0.19 | 0.20 | -0.01 | 0.00 | 0.00 | 0.722 | 0.135 | 33.62 | 3.2 |
| 25.0 | 0.53 | 0.53 | 0.53 | 0.01 | 0.00 | 0.00 | 0.21 | 0.19 | 0.21 | 0.00 | 0.00 | 0.00 | 0.741 | 0.139 | 35.28 | 2.8 |

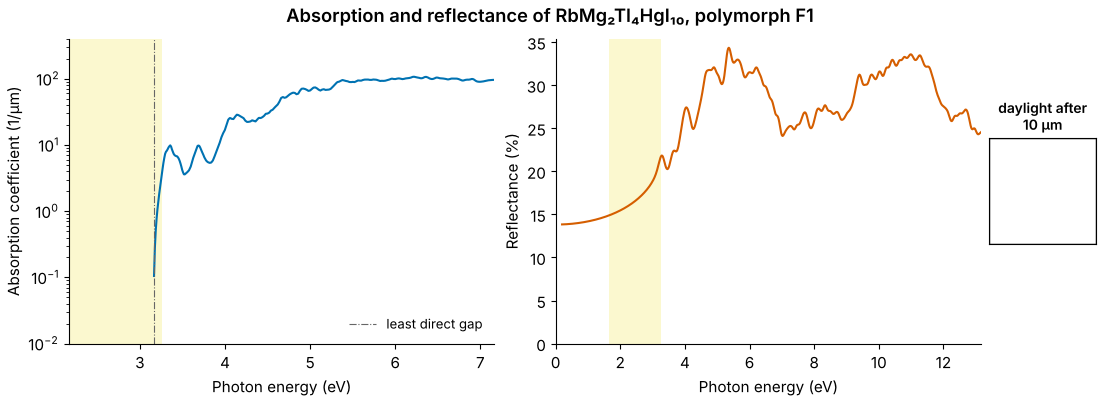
Ordering F1-2 (P1). The absorption coefficient of the mean permittivity (left), and the reflectance face on as a mean over polarisations, smoothed by 0.05 eV (middle), moved up by 0.51 eV to HSE06's gap. Yellow marks the visible range. The square is the colour of daylight after 10 µm of the crystal, with no loss to reflection.

Daylight that has passed 10 µm of the crystal has the CIELAB coordinates L* 100, a* 0, b* 0, which is colourless. With no shift it has L* 99, a* -25, b* 68, which is yellow-green. Daylight and the eye are the CIE's standards, D65 and the observer of 1931. Excitons, which are left out, absorb below the gap, and so could colour it.

These are the most prominent peaks of the mean ε₂ between bands below 13 eV, after smoothing by 0.1 eV. The shares are those of the transitions within 0.25 eV of each, by the shells on which they start and end.

| Energy (eV) | ε₂ | Largest shares |
| --- | --- | --- |
| 5.38 | 8.39 | I p → Tl p 48% and I p → I p 15% |

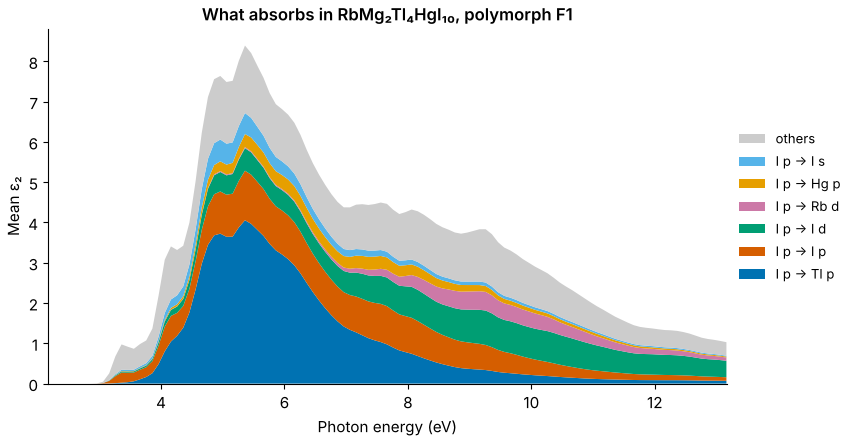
Ordering F1-2 (P1). The mean ε₂, moved up by 0.51 eV to HSE06's gap, smoothed by 0.1 eV and split by the shells on which its transitions start and end. The shares are those at the coarser mesh's points, by the states' weights in the atoms' spheres.

#### Energy loss and films

A fast electron loses energy in proportion to −Im(1/ε), which peaks at a plasmon, where ε₁ passes through zero. A peak at which ε₁ stays far from zero comes from transitions between bands, and the main plasmon can lie above the range shown. Local fields, which are left out, move such peaks, and transitions above 30 eV count here only by their static part.

A free-standing film of thickness d passes the share |(1 − r²) e^(iδ) / (1 − r² e^(2iδ))|² of the light, with r = (√ε − 1)/(√ε + 1) and δ = 2π √ε d/λ. The table gives it in %, for the mean permittivity.

| Wavelength (nm) | 50 nm | 200 nm | 1000 nm |
| --- | --- | --- | --- |
| 193 | 0.6 | 0.0 | 0.0 |
| 248 | 2.1 | 0.0 | 0.0 |
| 355 | 50.0 | 31.2 | 0.8 |
| 405 | 50.3 | 46.1 | 54.3 |
| 486 | 50.7 | 99.1 | 82.2 |
| 589 | 56.0 | 54.3 | 84.0 |
| 656 | 59.9 | 57.0 | 98.6 |
| 1064 | 77.5 | 83.7 | 83.3 |
| 1550 | 87.6 | 57.9 | 84.7 |
| 2500 | 94.8 | 62.6 | 72.9 |

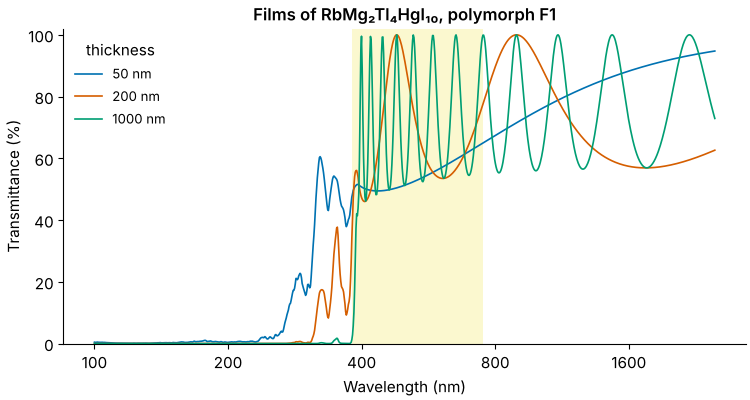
Ordering F1-2 (P1). The transmittance of free-standing films of fine grains, with their interference fringes, moved up by 0.51 eV to HSE06's gap. Yellow marks the visible range.

#### Refractive index

Under the gap the principal indices are the roots of the tensor's eigenvalues, and the birefringence is the greatest less the least. The lattice's part, which lowers the index in the infrared, is left out.

| Wavelength (nm) | Least | Middle | Greatest | Mean | Birefringence |
| --- | --- | --- | --- | --- | --- |
| 405 | 2.481 | 2.486 | 2.728 | 2.565 | 0.247 |
| 486 | 2.348 | 2.350 | 2.476 | 2.391 | 0.129 |
| 589 | 2.277 | 2.278 | 2.376 | 2.310 | 0.099 |
| 656 | 2.251 | 2.252 | 2.342 | 2.282 | 0.091 |
| 1064 | 2.192 | 2.193 | 2.268 | 2.218 | 0.076 |
| 1550 | 2.175 | 2.175 | 2.247 | 2.199 | 0.072 |
| 2500 | 2.166 | 2.166 | 2.236 | 2.189 | 0.070 |
| 5000 | 2.162 | 2.162 | 2.231 | 2.185 | 0.069 |

The Abbe number is (n₅₈₉ − 1)/(n₄₈₆ − n₆₅₆) = 1.3103/0.10944 = 12. Infrared phonons and excitons, which are missing, would both lower it.

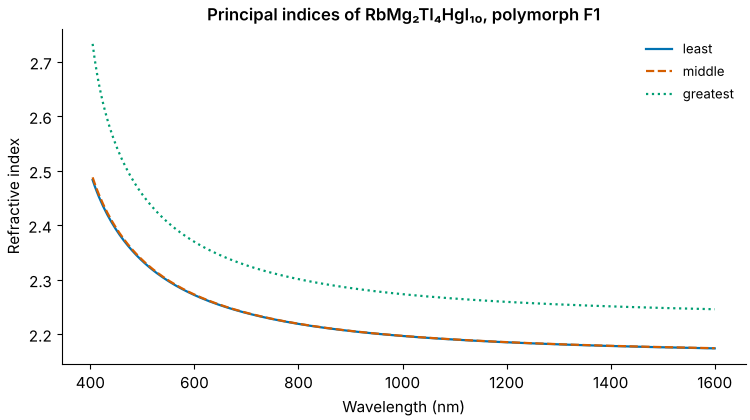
Ordering F1-2 (P1). The three principal refractive indices where the crystal doesn't absorb by direct transitions, moved up by 0.51 eV to HSE06's gap. The lattice's part is left out.

Up to 2.37 eV the mean permittivity fits Sellmeier's form n² = 2.3784 + 2.3899 λ²/(λ² − 0.06700), with λ in µm, and misses by 4.0e-04 as a root mean square. From it come the group index, n − λ dn/dλ, and the dispersion of the group velocity, λ³/(2πc²) d²n/dλ². The lattice's part, which turns the dispersion negative in the infrared, is left out.

| Wavelength (nm) | Index | Group index | Dispersion (fs²/mm) |
| --- | --- | --- | --- |
| 589 | 2.311 | 2.618 | 1224 |
| 656 | 2.282 | 2.511 | 966 |
| 1064 | 2.218 | 2.290 | 437 |
| 1550 | 2.199 | 2.231 | 273 |
| 2500 | 2.190 | 2.202 | 161 |

#### Excitons

The gap is indirect, so this is the exciton between the two band edges, and not the one that light makes directly. The band structure's run gave the edges' curvatures along x, y and z, as inverse masses in units of the free electron's: 0.604, 0.808, 0.136 for holes and 0.514, 0.525, 0.310 for electrons. Their means are 0.516 and 0.450, so the reduced mass is μ = 1/(0.516 + 0.450) = 1.036. With the electronic permittivity ε = 4.77, the hydrogen model binds an exciton by 13.606 eV × μ/ε² = 620 meV, at a radius of 0.529 Å × ε/μ = 2.4 Å. That radius is under 8 Å, the least at which the model is trusted here, so the number only says that the exciton is tightly bound.

#### As a solar absorber

A film of thickness d with a mirror behind it absorbs the share 1 − exp(−2αd) of each energy in the standard spectrum AM1.5G (ASTM G173, 1000 W/m²), which gives its short-circuit current J. Its dark current is taken as the emission of a perfect absorber with its gap of 3.1599 eV, without spin–orbit coupling, at 300 K: J₀ = 2πq (kT)³ (x² + 2x + 2) exp(−x)/(h³c²) = 3.42e-47 mA/cm², with q the electron's charge and x the gap over kT. So a weak edge lowers the current, and isn't allowed to raise the open-circuit voltage, V = kT ln(J/J₀ + 1)/q. The efficiency is the greatest power on the diode's curve, J × V × the fill factor, over the sunlight's. All the sunlight above the gap would give 1.2 mA/cm² and 3.1%, which is Shockley and Queisser's limit. Defects, reflection and transport are left out.

| Thickness (nm) | J (mA/cm²) | Share of the light above the gap (%) | V (V) | Fill factor | Efficiency (%) |
| --- | --- | --- | --- | --- | --- |
| 50 | 0.48 | 41 | 2.747 | 0.947 | 1.2 |
| 100 | 0.72 | 61 | 2.757 | 0.947 | 1.9 |
| 200 | 0.93 | 79 | 2.764 | 0.947 | 2.4 |
| 500 | 1.06 | 91 | 2.768 | 0.947 | 2.8 |
| 1000 | 1.10 | 94 | 2.768 | 0.947 | 2.9 |
| 2000 | 1.13 | 96 | 2.769 | 0.947 | 3.0 |
| 5000 | 1.15 | 98 | 2.770 | 0.947 | 3.0 |

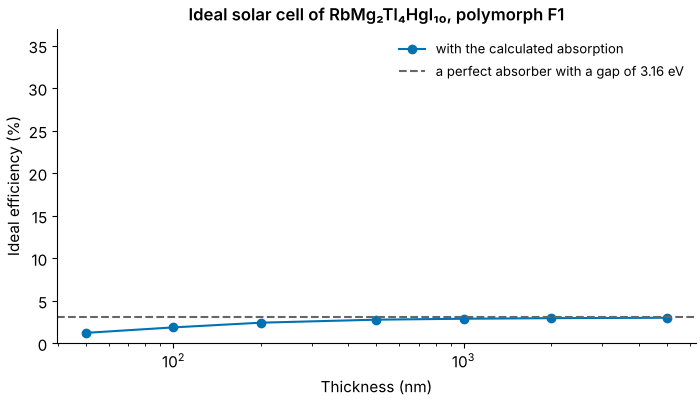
Ordering F1-2 (P1). An ideal solar cell's efficiency against the film's thickness, with two passes of the light and a perfect absorber's dark current.

#### Error bars

Each value was found again from the coarser mesh's spectrum, and with the gap raised by its own error bar. Its error bar is the root of the sum of the two changes' squares. That covers the sampling of the Brillouin zone alone, and not along a₃, where both meshes have the same count. The last column has each value with r²SCAN+rVV10's own gap, and so shows how much it hangs on the functional. Neither covers excitons, local fields or the lattice's motion.

|  | Finer mesh | Coarser mesh | Gap raised by its error bar | ± | With no shift |
| --- | --- | --- | --- | --- | --- |
| Mean electronic permittivity after the shift | 4.768 | 4.779 | 4.751 | 0.021 | 5.102 |
| Least principal permittivity | 4.666 | 4.661 | 4.650 | 0.017 | 4.984 |
| Greatest principal permittivity | 4.969 | 4.995 | 4.951 | 0.032 | 5.337 |
| Mean index at 589 nm | 2.3103 | 2.3145 | 2.3041 | 0.0074 | 2.4404 |
| Birefringence at 589 nm without local fields | 0.0994 | 0.1092 | 0.0980 | 0.0099 | 0.1369 |
| Abbe number | 12.0 | 11.8 | 12.2 | 0.3 | 7.3 |
| Energy at which absorption first reaches 1 per µm (eV) | 3.204 | 3.172 | 3.233 | 0.044 | 2.702 |
| Absorption 0.5 eV above the least direct gap (1/µm) | 8.81 | 8.49 | 9.00 | 0.37 | 7.65 |
| Absorption 1 eV above the least direct gap (1/µm) | 27.87 | 21.59 | 28.15 | 6.28 | 24.38 |
| Ideal solar efficiency of a 500 nm film (%) | 2.79 | 2.96 | 2.63 | 0.24 | 8.72 |
| Ideal solar efficiency of a 2 µm film (%) | 2.97 | 3.03 | 2.78 | 0.19 | 9.35 |
| Solar limit of a perfect absorber with the same gap (%) | 3.08 | 3.08 | 2.88 | 0.20 | 9.75 |
| Reflectance at 589 nm (%) | 15.67 | 15.73 | 15.58 | 0.11 | 17.52 |

The error bar of HSE06's gaps is the 0.0288 eV between its two meshes, and covers the mesh alone.

### Means over the orderings

The weights are scaled to add to one: 0.731 and 0.269. The spread is the weighted standard deviation, and the error bar is the weighted mean of the orderings' own.

|  | F1-1 (P2) | F1-2 (P1) | Weighted mean | Spread |
| --- | --- | --- | --- | --- |
| Gap in r²SCAN+rVV10 (eV) | 2.58 | 2.65 | 2.60 | 0.03 |
| Least direct gap in r²SCAN+rVV10 (eV) | 2.61 | 2.66 | 2.62 | 0.02 |
| Gap in HSE06 (eV) | 2.95 | 3.16 | 3.01 ± 0.11 | 0.09 |
| Least direct gap after the shift (eV) | 2.98 | 3.17 | 3.03 ± 0.11 | 0.08 |
| Change of the gap by spin–orbit coupling (eV) | -0.23 | -0.21 | -0.23 | 0.01 |
| Gap in HSE06 with r²SCAN's spin–orbit change (eV) | 2.72 | 2.95 | 2.78 ± 0.11 | 0.10 |
| Mean electronic permittivity after the shift | 4.84 | 4.77 | 4.82 ± 0.07 | 0.03 |
| Most that the missing bands could add to it, by the sum rule | 0.10 | 0.10 | 0.10 | 0.00 |
| Least principal permittivity | 4.74 | 4.67 | 4.72 ± 0.06 | 0.03 |
| Greatest principal permittivity | 5.05 | 4.97 | 5.03 ± 0.08 | 0.04 |
| Mean permittivity with no shift | 5.09 | 5.10 | 5.09 | 0.01 |
| Mean index at 589 nm | 2.340 | 2.310 | 2.332 ± 0.025 | 0.013 |
| Birefringence at 589 nm without local fields | 0.106 | 0.099 | 0.104 ± 0.013 | 0.003 |
| Abbe number | 11 | 12 | 11 ± 1 | 1 |
| Energy at which absorption first reaches 1 per µm (eV) | 3.02 | 3.20 | 3.07 ± 0.12 | 0.08 |
| Absorption 0.5 eV above the least direct gap (1/µm) | 6.5 | 8.8 | 7.1 ± 0.3 | 1.0 |
| Absorption 1 eV above the least direct gap (1/µm) | 20.8 | 27.9 | 22.7 ± 2.4 | 3.1 |
| Exciton's radius in the hydrogen model (Å) | 4.1 | 2.4 | 3.6 | 0.7 |
| Ideal solar efficiency of a 500 nm film (%) | 4.3 | 2.8 | 3.9 ± 1.0 | 0.7 |
| Ideal solar efficiency of a 2 µm film (%) | 4.7 | 3.0 | 4.2 ± 1.1 | 0.8 |
| Solar limit of a perfect absorber with the same gap (%) | 5.2 | 3.1 | 4.7 ± 1.2 | 1.0 |
| Reflectance at 589 nm (%) | 16.1 | 15.7 | 16.0 ± 0.4 | 0.2 |

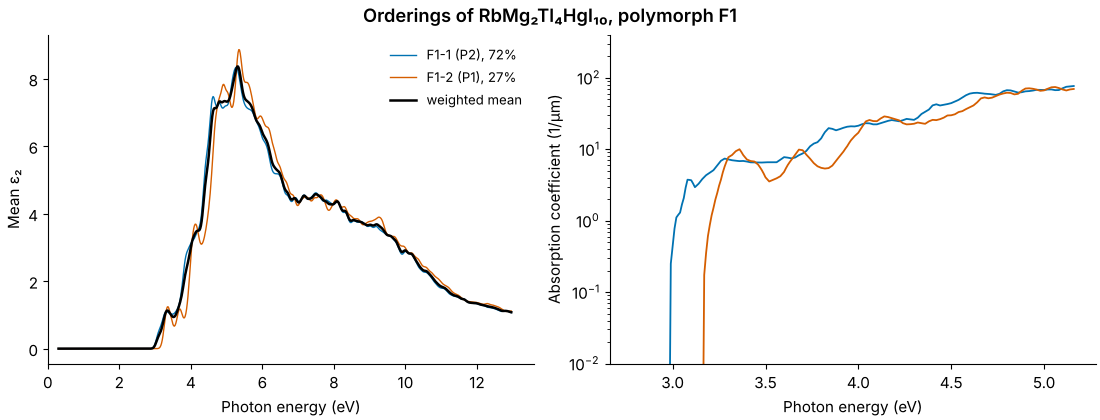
The mean ε₂ of each ordering, with the weight that it stands for at 300 K, and their weighted mean, smoothed by 0.05 eV (left), and each one's absorption near its edge (right). Any shift is each ordering's own.

### Limits

The shift rests on HSE06. Another hybrid can give another gap, which the error bars don't cover.

The exciton's radius is too small for the hydrogen model, so its binding is only a rough size.

Local fields differ between the axes, so they can change the birefringence by far more than its error bar here. A self-consistent response to a field includes them, and this spectrum doesn't.

The search for the band edges of F1-1 (P2) left out the spectrum's 2×2×2 mesh, which has a higher valence top and a lower conduction bottom. These are VASP's levels there in r²SCAN+rVV10.

```
 k-point     4 :       0.5000    0.5000    0.0000
  band No.  band energies     occupation
    162       1.2168      2.00000
    163       1.2712      2.00000
    164       3.7228      0.00000
    165       4.5465      0.00000
```

With them the gap is 3.7228 − 1.2712 = 2.452 eV and not 2.578, so HSE06's gap or the shift may be off by about as much.

The search for the band edges of F1-2 (P1) left out the spectrum's 2×2×2 mesh, which has a higher valence top and a lower conduction bottom. These are VASP's levels there in r²SCAN+rVV10.

```
 k-point     4 :       0.5000    0.5000    0.0000
  band No.  band energies     occupation
    162       1.2846      2.00000
    163       1.3088      2.00000
    164       3.9066      0.00000
    165       4.5788      0.00000
```

With them the gap is 3.9066 − 1.3088 = 2.598 eV and not 2.649, so HSE06's gap or the shift may be off by about as much.



Further known sources of error: the limited number of empty bands.

## Carrier masses, polarons and mobility of RbMg2Tl4HgI10 (F1)

The bands are VASP's, in r²SCAN, with a Hubbard U where the polymorph has one.

The values are those of one ordering, F1-1, which stands for 72% of the polymorph at 300 K. The other orderings are left out, and so is the scattering by disorder.

### The bands

The cell, in Å, is the one relaxed in r²SCAN+rVV10, with 36 atoms. Tensors below are in its Cartesian frame, directions in square brackets are the nearest short multiples of its vectors, within 8°, and k-points are fractions of its reciprocal vectors.

```
   10.5151    -0.0308    -0.0001
    2.5294    10.2237    -0.0009
    0.0001     0.0022    13.0566
```

The density was found in r²SCAN without spin–orbit coupling, in VASP, with plane waves to 500 eV on a 3×3×2 mesh. rVV10, which serves the forces, is left out. The density didn't settle in the first tries, of 19 and 26 steps. The energy was then minimised directly in 30 steps, and the iterations shown are a restart from those orbitals.

VASP printed these iterations, with the energy, its change and the residuals:

```
       N       E                     dE             d eps       ncg     rms          rms(c)
DAV:   1    -0.109801726852E+04   -0.10980E+04   -0.65461E-05  3750   0.261E-02    0.820E-02
DAV:   2    -0.109801726988E+04   -0.13561E-05   -0.14819E-05  2805   0.290E-02    0.797E-02
DAV:   3    -0.109801727496E+04   -0.50843E-05   -0.18978E-05  2670   0.394E-02    0.367E-02
DAV:   4    -0.109801727129E+04    0.36730E-05   -0.89816E-06  2550   0.341E-02    0.812E-03
DAV:   5    -0.109801727075E+04    0.53690E-06   -0.69330E-06  2550   0.182E-02
   1 F= -.10980173E+04 E0= -.10980173E+04  d E =-.404013E-17
```

Transport needs the bands' slopes within a few kT of each edge, which a uniform mesh smooths over where a valley is narrow. So the levels were found on a 4×4×4 mesh, and its spacing was then halved, up to three times, wherever a band bends sharply near an edge. That gave 62 distinct k-points, 36 of them on the uniform mesh. 33 valence and 4 conduction bands come within 1.2 eV of the edges, and BoltzTraP2 fitted each by a Fourier series that reaches 96 Å in real space.

These are the levels in eV that VASP returned at those k-points, beginning with the nearest to either edge. V1 is the highest valence level and C1 the lowest conduction level.

| k | V3 | V2 | V1 | C1 | C2 | C3 |
| --- | --- | --- | --- | --- | --- | --- |
| (0.5, 0.5, 0) | 1.1703 | 1.2305 | 1.2849 | 3.7542 | 4.5887 | 4.7014 |
| (0.5, 0.5, 0.125) | 1.1617 | 1.2212 | 1.2852 | 3.7583 | 4.5852 | 4.6643 |
| (0.5, 0.5, 0.5) | 1.1670 | 1.2786 | 1.2847 | 3.7836 | 4.4795 | 4.5771 |
| (0.5, 0.5, 0.25) | 1.2001 | 1.2147 | 1.2845 | 3.7686 | 4.5557 | 4.6079 |
| (0.5, 0.5, 0.375) | 1.1785 | 1.2615 | 1.2841 | 3.7791 | 4.5014 | 4.5855 |
| (0.375, 0.5, 0.5) | 1.1599 | 1.2434 | 1.2816 | 3.8222 | 4.5229 | 4.6091 |
| (0.375, 0.375, 0.5) | 1.1584 | 1.2549 | 1.2795 | 3.8858 | 4.5041 | 4.6129 |
| (0.375, 0.375, 0.375) | 1.1661 | 1.2395 | 1.2773 | 3.8830 | 4.5253 | 4.6143 |
| (0.375, 0.375, −0.375) | 1.1661 | 1.2395 | 1.2773 | 3.8829 | 4.5253 | 4.6144 |
| (0.375, 0.375, 0.25) | 1.1782 | 1.2008 | 1.2750 | 3.8763 | 4.5674 | 4.6284 |
| (0.375, 0.375, −0.25) | 1.1782 | 1.2008 | 1.2750 | 3.8763 | 4.5675 | 4.6285 |
| (0.375, 0.375, 0.125) | 1.1364 | 1.2023 | 1.2741 | 3.8701 | 4.5741 | 4.6795 |
| (0.375, 0.375, −0.125) | 1.1364 | 1.2024 | 1.2741 | 3.8700 | 4.5741 | 4.6796 |
| (0.375, 0.375, 0) | 1.1200 | 1.2086 | 1.2736 | 3.8676 | 4.5703 | 4.7070 |
| (0.5, 0.375, 0.5) | 1.1587 | 1.2486 | 1.2717 | 3.8241 | 4.5208 | 4.6101 |
| (0.375, 0.5, 0.375) | 1.1691 | 1.2401 | 1.2716 | 3.8190 | 4.5423 | 4.6156 |
| (0.375, 0.5, −0.375) | 1.1691 | 1.2400 | 1.2716 | 3.8189 | 4.5423 | 4.6158 |
| (0.25, 0.5, 0.5) | 1.1382 | 1.1684 | 1.2646 | 3.9228 | 4.6429 | 4.6995 |
| (0.5, 0.375, 0.375) | 1.1697 | 1.2408 | 1.2642 | 3.8208 | 4.5411 | 4.6158 |
| (0.5, 0.375, −0.375) | 1.1698 | 1.2408 | 1.2642 | 3.8208 | 4.5411 | 4.6157 |
| (0.375, 0.5, 0.25) | 1.1895 | 1.2190 | 1.2599 | 3.8114 | 4.5863 | 4.6367 |
| (0.375, 0.5, −0.25) | 1.1896 | 1.2189 | 1.2599 | 3.8113 | 4.5864 | 4.6368 |
| (0.375, 0.5, 0) | 1.1710 | 1.2192 | 1.2591 | 3.8010 | 4.6010 | 4.7269 |
| (0.375, 0.5, 0.125) | 1.1824 | 1.2111 | 1.2590 | 3.8040 | 4.6016 | 4.6930 |
| (0.375, 0.5, −0.125) | 1.1825 | 1.2110 | 1.2590 | 3.8040 | 4.6017 | 4.6930 |
| (0.5, 0.375, 0.25) | 1.1889 | 1.2092 | 1.2589 | 3.8129 | 4.5891 | 4.6328 |
| (0.5, 0.375, −0.25) | 1.1889 | 1.2093 | 1.2589 | 3.8130 | 4.5891 | 4.6328 |
| (0.25, 0.25, 0.5) | 1.1259 | 1.1934 | 1.2586 | 4.0904 | 4.5741 | 4.7072 |
| (0.5, 0.375, 0.125) | 1.1659 | 1.2114 | 1.2586 | 3.8053 | 4.6059 | 4.6873 |
| (0.5, 0.375, −0.125) | 1.1656 | 1.2115 | 1.2586 | 3.8053 | 4.6058 | 4.6874 |
| (0.5, 0.375, 0) | 1.1580 | 1.2198 | 1.2583 | 3.8022 | 4.6051 | 4.7205 |
| (0.25, 0.25, 0.25) | 1.1247 | 1.1744 | 1.2538 | 4.0871 | 4.5760 | 4.7399 |
| (0.25, 0.25, −0.25) | 1.1244 | 1.1746 | 1.2538 | 4.0870 | 4.5761 | 4.7402 |
| (0.25, 0.25, 0) | 1.1067 | 1.1718 | 1.2489 | 4.0842 | 4.5615 | 4.6917 |
| (0, 0.5, 0.5) | 1.0747 | 1.0819 | 1.2379 | 4.0913 | 4.8540 | 4.8850 |
| (0, 0, 0) | 1.1416 | 1.1518 | 1.2353 | 4.0958 | 4.4605 | 4.7158 |
| (0.25, 0.5, 0.25) | 1.1588 | 1.1825 | 1.2350 | 3.9195 | 4.6640 | 4.7247 |
| (0.25, 0.5, −0.25) | 1.1588 | 1.1825 | 1.2349 | 3.9194 | 4.6643 | 4.7246 |
| (0.5, 0.25, 0.5) | 1.1313 | 1.1921 | 1.2304 | 3.9298 | 4.6349 | 4.7014 |
| (0, 0, 0.25) | 1.0829 | 1.1285 | 1.2248 | 4.1304 | 4.5522 | 4.7283 |
| (0, 0, 0.5) | 1.0369 | 1.0622 | 1.2180 | 4.1640 | 4.6708 | 4.8043 |
| (0.5, 0.25, 0) | 1.1332 | 1.1849 | 1.2104 | 3.9228 | 4.6482 | 4.7751 |
| (0.25, 0, 0) | 1.1286 | 1.1427 | 1.2103 | 4.1114 | 4.6084 | 4.6924 |
| (0, 0.25, 0) | 1.1424 | 1.1471 | 1.2097 | 4.1008 | 4.6241 | 4.6789 |
| (0.5, 0.25, −0.25) | 1.1534 | 1.1853 | 1.2095 | 3.9262 | 4.6801 | 4.7055 |
| (0.5, 0.25, 0.25) | 1.1536 | 1.1852 | 1.2094 | 3.9262 | 4.6802 | 4.7053 |
| (0, 0.5, 0.25) | 1.1035 | 1.1158 | 1.2093 | 4.0908 | 4.7487 | 4.9019 |
| (0.25, 0, 0.25) | 1.0904 | 1.1385 | 1.2093 | 4.1253 | 4.6731 | 4.7318 |
| (0.25, 0, −0.25) | 1.0900 | 1.1385 | 1.2093 | 4.1254 | 4.6731 | 4.7318 |
| (0.25, 0.5, 0) | 1.1661 | 1.1918 | 1.2087 | 3.9166 | 4.6347 | 4.8005 |
| (0, 0.25, 0.25) | 1.1013 | 1.1474 | 1.2079 | 4.1149 | 4.6870 | 4.7258 |
| (0, 0.25, −0.25) | 1.1011 | 1.1476 | 1.2079 | 4.1148 | 4.6869 | 4.7259 |
| (0.25, 0, 0.5) | 1.0557 | 1.1162 | 1.2062 | 4.1384 | 4.7136 | 4.8527 |
| (0, 0.25, 0.5) | 1.0698 | 1.1321 | 1.2046 | 4.1293 | 4.7253 | 4.8561 |
| (0.25, −0.25, 0.5) | 1.0893 | 1.1140 | 1.2003 | 3.9706 | 4.7547 | 4.8837 |
| (0.25, −0.25, 0.25) | 1.1052 | 1.1325 | 1.1980 | 3.9656 | 4.7211 | 4.8497 |
| (0.25, −0.25, −0.25) | 1.1051 | 1.1325 | 1.1977 | 3.9656 | 4.7213 | 4.8492 |
| (0, 0.5, 0) | 1.1228 | 1.1504 | 1.1738 | 4.0909 | 4.6536 | 4.9269 |
| (0.25, −0.25, 0) | 1.1205 | 1.1438 | 1.1662 | 3.9619 | 4.6693 | 4.8547 |
| (0.5, 0, 0) | 1.0925 | 1.1405 | 1.1598 | 4.1117 | 4.6656 | 4.8863 |
| (0.5, 0, 0.5) | 1.0578 | 1.1448 | 1.1578 | 4.1070 | 4.8252 | 4.8629 |
| (0.5, 0, 0.25) | 1.0967 | 1.1391 | 1.1420 | 4.1096 | 4.7608 | 4.8469 |

BoltzTraP2 returned 1.2853 eV for the valence band's top and 3.7547 eV for the conduction band's bottom. Their difference is a gap of 2.469 eV, against 2.578 eV in the run that relaxed the cell, which had rVV10 and other settings. A semilocal gap is too narrow, and a hybrid functional widens it by mixing in exact exchange. In separate runs in our DFT code, the dielectric-dependent hybrid of r²SCAN made this state's gap 1.136 eV wider than r²SCAN did, so for transport the two sides were moved that much further apart. That matters only for carriers that heat excites across it, and leaves the masses as they are.

A series can swing between its points, so 28 further k-points beside the edges were calculated and kept out of the fit:

| k | V1 calculated | V1 fitted | C1 calculated | C1 fitted |
| --- | --- | --- | --- | --- |
| (0.257, 0.232, 0.489) | 1.2569 | 1.2562 | 4.0985 | 4.0976 |
| (0.211, 0.237, −0.472) | 1.2518 | 1.2519 | 4.1223 | 4.1200 |
| (0.226, 0.298, 0.429) | 1.2554 | 1.2598 | 4.0718 | 4.0710 |
| (0.148, 0.338, −0.443) | 1.2316 | 1.2444 | 4.0962 | 4.0890 |
| (0.257, 0.482, −0.011) | 1.2185 | 1.2167 | 3.9154 | 3.9152 |
| (0.211, 0.487, 0.028) | 1.2003 | 1.2012 | 3.9625 | 3.9613 |
| (0.226, −0.452, −0.071) | 1.1977 | 1.1932 | 3.9309 | 3.9316 |
| (0.148, −0.412, 0.057) | 1.1820 | 1.1767 | 4.0017 | 4.0046 |
| (0.257, 0.482, 0.239) | 1.2331 | 1.2382 | 3.9186 | 3.9184 |
| (0.211, 0.487, 0.278) | 1.2346 | 1.2353 | 3.9640 | 3.9633 |
| (0.226, −0.452, 0.179) | 1.2195 | 1.2094 | 3.9315 | 3.9323 |
| (0.148, −0.412, 0.307) | 1.2252 | 1.2190 | 4.0026 | 4.0062 |
| (0.257, 0.482, 0.489) | 1.2655 | 1.2680 | 3.9226 | 3.9224 |
| (0.211, 0.487, −0.472) | 1.2576 | 1.2590 | 3.9654 | 3.9650 |
| (0.226, −0.452, 0.429) | 1.2553 | 1.2490 | 3.9340 | 3.9352 |
| (0.148, −0.412, −0.443) | 1.2356 | 1.2327 | 4.0036 | 4.0073 |
| (−0.493, 0.482, −0.011) | 1.2839 | 1.2838 | 3.7552 | 3.7552 |
| (0.461, 0.487, 0.028) | 1.2833 | 1.2833 | 3.7605 | 3.7604 |
| (0.476, −0.452, −0.071) | 1.2764 | 1.2763 | 3.7628 | 3.7628 |
| (0.398, −0.412, 0.057) | 1.2313 | 1.2370 | 3.7962 | 3.7961 |
| (−0.493, 0.482, 0.239) | 1.2836 | 1.2835 | 3.7685 | 3.7685 |
| (0.461, 0.487, 0.278) | 1.2827 | 1.2821 | 3.7769 | 3.7767 |
| (0.476, −0.452, 0.179) | 1.2765 | 1.2760 | 3.7691 | 3.7691 |
| (0.398, −0.412, 0.307) | 1.2549 | 1.2481 | 3.8080 | 3.8079 |
| (−0.493, 0.482, 0.489) | 1.2847 | 1.2844 | 3.7843 | 3.7843 |
| (0.461, 0.487, −0.472) | 1.2849 | 1.2849 | 3.7887 | 3.7885 |
| (0.476, −0.452, 0.429) | 1.2810 | 1.2805 | 3.7876 | 3.7876 |
| (0.398, −0.412, −0.443) | 1.2740 | 1.2638 | 3.8135 | 3.8134 |

Over all the bands, weighted by how near each level is to its edge, the root mean square miss is 4.4 meV. The series doesn't overshoot the calculated edges.

### Valleys and band edges

A valley is a minimum of a band's distance from the gap. Minima with a barrier of under 15 meV between them count as one valley, which is placed at a point of symmetry if it holds one, and its depth is that of its lowest point. These lie within 0.3 eV of their edge. Copies are those that symmetry makes, less any that are joined in that way, and more copies or bands hold more carriers at the same energy.

| Carriers | k | Depth (eV) | Copies | Bands |
| --- | --- | --- | --- | --- |
| holes | (0.5, 0.5, 0) | 0.000 | 1 | 1 |
| holes | (0.5, 0.5, 0.5) | 0.007 | 1 | 1 |
| holes | (0.5, 0.5, 0) | 0.055 | 1 | 1 |
| holes | (0.5, 0.5, 0.278) | 0.085 | 2 | 1 |
| holes | (0, 0, 0) | 0.157 | 1 | 1 |
| holes | (0, 0.5, 0) | 0.208 | 1 | 1 |
| holes | (0.5, 0, 0) | 0.208 | 1 | 1 |
| holes | (0.5, 0.5, 0) | 0.221 | 1 | 1 |
| holes | (0.5, 0.5, −0.278) | 0.232 | 2 | 1 |
| holes | (0, 0.5, 0) | 0.232 | 1 | 1 |
| electrons | (0.5, 0.5, 0) | 0.000 | 1 | 1 |

The highest valence band is 0.14 eV wide among the calculated points, and the lowest conduction band 0.41 eV.

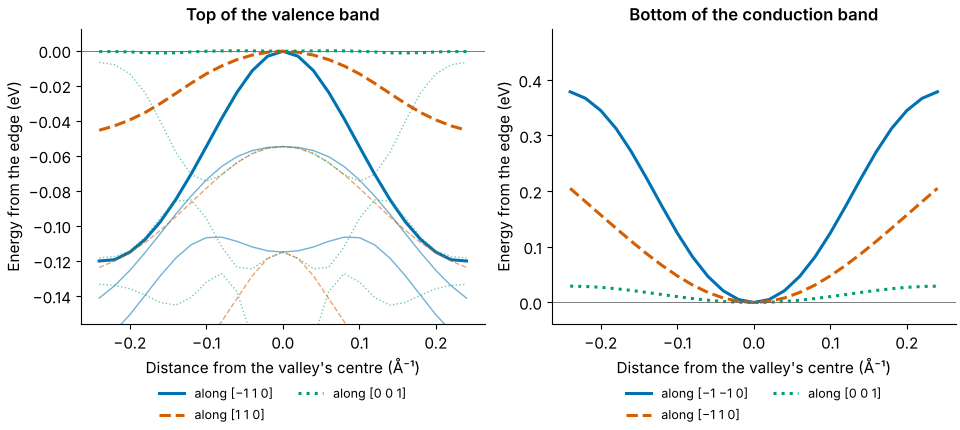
The interpolated bands of RbMg2Tl4HgI10 (F1) near each edge, in r²SCAN, along the three principal axes of that side's conductivity. Thick lines are the band at the edge, and thin ones any of the next three that come into view. The two panels have their own scales.

The band at the holes' edge, in eV from that edge, through k = (0.5, 0.5, 0):

| Distance (Å⁻¹) | Along [−1 1 0] | Along [1 1 0] | Along [0 0 1] |
| --- | --- | --- | --- |
| −0.24 | −0.1201 | −0.0455 | −0.0006 |
| −0.22 | −0.1194 | −0.0430 | −0.0006 |
| −0.20 | −0.1151 | −0.0396 | −0.0008 |
| −0.18 | −0.1078 | −0.0354 | −0.0012 |
| −0.16 | −0.0977 | −0.0302 | −0.0014 |
| −0.14 | −0.0851 | −0.0245 | −0.0013 |
| −0.12 | −0.0706 | −0.0187 | −0.0008 |
| −0.10 | −0.0548 | −0.0133 | −0.0004 |
| −0.08 | −0.0388 | −0.0088 | −0.0002 |
| −0.06 | −0.0239 | −0.0052 | −0.0001 |
| −0.04 | −0.0115 | −0.0026 | −0.0002 |
| −0.02 | −0.0033 | −0.0010 | −0.0003 |
| 0.00 | −0.0004 | −0.0004 | −0.0004 |
| 0.02 | −0.0033 | −0.0010 | −0.0003 |
| 0.04 | −0.0115 | −0.0026 | −0.0002 |
| 0.06 | −0.0239 | −0.0052 | −0.0001 |
| 0.08 | −0.0388 | −0.0088 | −0.0002 |
| 0.10 | −0.0548 | −0.0133 | −0.0004 |
| 0.12 | −0.0706 | −0.0187 | −0.0008 |
| 0.14 | −0.0851 | −0.0245 | −0.0013 |
| 0.16 | −0.0977 | −0.0302 | −0.0014 |
| 0.18 | −0.1078 | −0.0354 | −0.0012 |
| 0.20 | −0.1151 | −0.0396 | −0.0008 |
| 0.22 | −0.1194 | −0.0430 | −0.0006 |
| 0.24 | −0.1201 | −0.0455 | −0.0006 |

Its rise is its mean move away from the gap at ±0.04 Å⁻¹, and a parabola has m/mₑ = 3.81 eV Å² × k² over that rise. These masses are the fitted series' at this one point, and the next section's average over all the warm carriers. A rise that is smaller than the fit's miss of 4.4 meV gives only a rough one.

| Along | Rise (meV) | Mass (mₑ) |
| --- | --- | --- |
| [−1 1 0] | 11.10 | 0.55 |
| [1 1 0] | 2.20 | 2.8 |
| [0 0 1] | −0.20 | flat |

The band at the electrons' edge, in eV from that edge, through k = (0.5, 0.5, 0):

| Distance (Å⁻¹) | Along [−1 −1 0] | Along [−1 1 0] | Along [0 0 1] |
| --- | --- | --- | --- |
| −0.24 | 0.3786 | 0.2049 | 0.0289 |
| −0.22 | 0.3669 | 0.1810 | 0.0283 |
| −0.20 | 0.3449 | 0.1569 | 0.0268 |
| −0.18 | 0.3125 | 0.1330 | 0.0243 |
| −0.16 | 0.2707 | 0.1096 | 0.0212 |
| −0.14 | 0.2228 | 0.0872 | 0.0176 |
| −0.12 | 0.1727 | 0.0663 | 0.0138 |
| −0.10 | 0.1245 | 0.0474 | 0.0101 |
| −0.08 | 0.0816 | 0.0309 | 0.0066 |
| −0.06 | 0.0465 | 0.0176 | 0.0036 |
| −0.04 | 0.0206 | 0.0076 | 0.0013 |
| −0.02 | 0.0048 | 0.0016 | 0.0000 |
| 0.00 | −0.0005 | −0.0005 | −0.0005 |
| 0.02 | 0.0048 | 0.0016 | 0.0000 |
| 0.04 | 0.0206 | 0.0076 | 0.0013 |
| 0.06 | 0.0465 | 0.0176 | 0.0036 |
| 0.08 | 0.0816 | 0.0309 | 0.0066 |
| 0.10 | 0.1245 | 0.0474 | 0.0101 |
| 0.12 | 0.1727 | 0.0663 | 0.0138 |
| 0.14 | 0.2228 | 0.0872 | 0.0176 |
| 0.16 | 0.2707 | 0.1096 | 0.0212 |
| 0.18 | 0.3125 | 0.1330 | 0.0243 |
| 0.20 | 0.3449 | 0.1569 | 0.0268 |
| 0.22 | 0.3669 | 0.1810 | 0.0283 |
| 0.24 | 0.3786 | 0.2049 | 0.0289 |

Its rises and masses are found in the same way. A rise that is smaller than the fit's miss gives only a rough mass.

| Along | Rise (meV) | Mass (mₑ) |
| --- | --- | --- |
| [−1 −1 0] | 21.10 | 0.29 |
| [−1 1 0] | 8.10 | 0.75 |
| [0 0 1] | 1.80 | 3.4 |

### Effective masses

The mass that counts for conduction averages over every valley and band that the carriers occupy. With one time τ between collisions, σ = ne²τ/m, so the calculated σ/τ and n give the tensor 1/m without any knowledge of τ.

For holes at 300 K, BoltzTraP2 returned these densities and conductivities, with σ/τ in 10¹⁶ S/(m s):

| Fermi level into the band (eV) | Holes per cm³ | xx | xy | xz | yy | yz | zz |
| --- | --- | --- | --- | --- | --- | --- | --- |
| −0.260 | 1.06×10¹⁶ | 0.0089 | −0.0061 | 0.0000 | 0.0143 | 0.0000 | 0.0034 |
| −0.240 | 2.29×10¹⁶ | 0.0193 | −0.0133 | 0.0000 | 0.0310 | 0.0000 | 0.0073 |
| −0.220 | 4.97×10¹⁶ | 0.0418 | −0.0288 | 0.0000 | 0.0671 | 0.0000 | 0.0158 |
| −0.200 | 1.08×10¹⁷ | 0.0907 | −0.0624 | 0.0000 | 0.1454 | 0.0000 | 0.0342 |
| −0.180 | 2.33×10¹⁷ | 0.1965 | −0.1353 | 0.0000 | 0.3152 | 0.0001 | 0.0741 |
| −0.160 | 5.06×10¹⁷ | 0.4257 | −0.2931 | −0.0001 | 0.6828 | 0.0001 | 0.1606 |
| −0.140 | 1.10×10¹⁸ | 0.9217 | −0.6344 | −0.0001 | 1.4780 | 0.0003 | 0.3479 |
| −0.120 | 2.37×10¹⁸ | 1.9925 | −1.3710 | −0.0002 | 3.1947 | 0.0006 | 0.7524 |
| −0.100 | 5.12×10¹⁸ | 4.2938 | −2.9527 | −0.0005 | 6.8825 | 0.0013 | 1.6233 |
| −0.080 | 1.10×10¹⁹ | 9.1922 | −6.3128 | −0.0011 | 14.7242 | 0.0027 | 3.4834 |
| −0.060 | 2.34×10¹⁹ | 19.4089 | −13.2930 | −0.0022 | 31.0462 | 0.0058 | 7.3916 |
| −0.040 | 4.89×10¹⁹ | 39.8749 | −27.1573 | −0.0043 | 63.6007 | 0.0121 | 15.3354 |
| −0.020 | 9.89×10¹⁹ | 77.9297 | −52.4967 | −0.0075 | 123.6090 | 0.0244 | 30.5113 |

Between those rows, the 1.0×10¹⁷ holes per cm³ of a net doping of 10¹⁷ have this σ/τ, in the same unit:

```
    0.084229    -0.057987    -0.000010
   -0.057987     0.135087     0.000025
   -0.000010     0.000025     0.031775
```

Dividing by ne²/mₑ = 0.2818, also in that unit, gives 1/m in 1/mₑ:

```
    0.29890    -0.20578    -0.00004
   -0.20578     0.47938     0.00009
   -0.00004     0.00009     0.11276
```

Its principal masses are 1.6 along [−1 1 0], 6.1 along [1 1 0] and 8.9 along [0 0 1]. The conductivity mass of grains side by side is their harmonic mean, 3.37 mₑ. The Fermi level lies 0.202 eV from the edge, inside the gap, where one parabolic band of free electrons would hold 1.02×10¹⁶ per cm³. The density-of-states mass is therefore (1.00×10¹⁷/1.02×10¹⁶)^(2/3) = 4.59 mₑ.

With four different tenths of the k-points left out of the fit, though never the two at the edges, the conductivity mass is 3.373, 3.416, 3.430 and 3.331. Its largest change, 0.063 mₑ, is taken as the error from the sampling.

For electrons at 300 K, BoltzTraP2 returned these densities and conductivities, with σ/τ in 10¹⁶ S/(m s):

| Fermi level into the band (eV) | Electrons per cm³ | xx | xy | xz | yy | yz | zz |
| --- | --- | --- | --- | --- | --- | --- | --- |
| −0.200 | 1.18×10¹⁶ | 0.0774 | 0.0341 | 0.0000 | 0.0631 | 0.0000 | 0.0021 |
| −0.180 | 2.56×10¹⁶ | 0.1678 | 0.0740 | 0.0000 | 0.1368 | 0.0000 | 0.0046 |
| −0.160 | 5.55×10¹⁶ | 0.3636 | 0.1603 | 0.0000 | 0.2964 | 0.0000 | 0.0099 |
| −0.140 | 1.20×10¹⁷ | 0.7876 | 0.3472 | −0.0001 | 0.6420 | 0.0000 | 0.0214 |
| −0.120 | 2.60×10¹⁷ | 1.7039 | 0.7511 | −0.0002 | 1.3889 | 0.0000 | 0.0462 |
| −0.100 | 5.62×10¹⁷ | 3.6784 | 1.6218 | −0.0005 | 2.9983 | −0.0001 | 0.0993 |
| −0.080 | 1.21×10¹⁸ | 7.9038 | 3.4859 | −0.0010 | 6.4425 | −0.0001 | 0.2115 |
| −0.060 | 2.57×10¹⁸ | 16.8186 | 7.4227 | −0.0022 | 13.7081 | −0.0003 | 0.4417 |
| −0.040 | 5.38×10¹⁸ | 35.0963 | 15.5107 | −0.0045 | 28.6025 | −0.0007 | 0.8867 |
| −0.020 | 1.09×10¹⁹ | 70.6246 | 31.2937 | −0.0088 | 57.5461 | −0.0016 | 1.6542 |
| 0.000 | 2.08×10¹⁹ | 133.8730 | 59.5801 | −0.0159 | 109.0520 | −0.0040 | 2.7389 |
| +0.020 | 3.67×10¹⁹ | 233.5330 | 104.5990 | −0.0258 | 190.1770 | −0.0097 | 3.8554 |
| +0.040 | 5.93×10¹⁹ | 370.2270 | 167.1260 | −0.0375 | 301.4410 | −0.0204 | 4.5451 |
| +0.060 | 8.77×10¹⁹ | 534.9700 | 243.5190 | −0.0493 | 435.6480 | −0.0356 | 4.5842 |

Between those rows, the 1.0×10¹⁷ electrons per cm³ of a net doping of 10¹⁷ have this σ/τ, in the same unit:

```
    0.6548     0.2886    -0.0001
    0.2886     0.5337     0.0000
   -0.0001     0.0000     0.0178
```

Dividing by ne²/mₑ = 0.2818, also in that unit, gives 1/m in 1/mₑ:

```
    2.324     1.024     0.000
    1.024     1.894     0.000
    0.000     0.000     0.063
```

Its principal masses are 0.32 along [1 1 0], 0.94 along [−1 1 0] and 16 along [0 0 1]. The conductivity mass of grains side by side is their harmonic mean, 0.701 mₑ. The Fermi level lies 0.145 eV from the edge, inside the gap, where one parabolic band of free electrons would hold 9.26×10¹⁶ per cm³. The density-of-states mass is therefore (1.00×10¹⁷/9.26×10¹⁶)^(2/3) = 1.05 mₑ.

With four different tenths of the k-points left out of the fit, though never the two at the edges, the conductivity mass is 0.6990, 0.6994, 0.6991 and 0.6975. Its largest change, 0.0033 mₑ, is taken as the error from the sampling. BoltzTraP2's four fits and sums, for both carriers, took 15 s on 4 CPUs (Intel Xeon @ 2.80GHz).

Hotter carriers reach further from the edge, where a band is no longer a parabola and other valleys begin:

| Carriers | T (K) | Lightest | Middle | Heaviest | Conductivity mass | Density-of-states mass |
| --- | --- | --- | --- | --- | --- | --- |
| holes | 300 | 1.63 | 6.08 | 8.87 | 3.37 | 4.59 |
| holes | 600 | 3.36 | 9.61 | 13.0 | 6.26 | 4.78 |
| holes | 900 | 5.57 | 13.4 | 16.9 | 9.58 | 4.82 |
| electrons | 300 | 0.317 | 0.941 | 15.8 | 0.701 | 1.05 |
| electrons | 600 | 0.364 | 1.12 | over 30 | 0.819 | 1.02 |
| electrons | 900 | 0.448 | 1.39 | over 30 | 1.01 | 0.995 |

### Polarons

A carrier in a polar crystal polarises the ions round it, and drags that cloud along. The coupling comes from the gap between the electronic permittivity ε∞ and the static one ε₀, which were calculated with the infrared response:

```
    4.918     0.097     0.000
    0.097     4.809     0.000
    0.000     0.000     4.760
```

```
   16.372    -3.494     0.000
   -3.494    16.897     0.000
    0.000     0.000    16.028
```

For long waves along x, y and z the longitudinal modes are the zeros of ε(ω), and each contributes a part of 1/ε∞ − 1/ε₀, here divided by three for the mean over the directions. The strongest are:

| Wave along | Energy (meV) | Frequency (THz) | Part of 1/ε∞ − 1/ε₀ |
| --- | --- | --- | --- |
| y | 9.4 | 2.28 | 0.0201 |
| z | 11.1 | 2.69 | 0.0147 |
| x | 9.3 | 2.24 | 0.0103 |
| x | 9.3 | 2.25 | 0.0092 |
| x | 8.4 | 2.03 | 0.0052 |
| x | 36.2 | 8.75 | 0.0047 |
| z | 8.8 | 2.13 | 0.0042 |
| z | 29.4 | 7.12 | 0.0033 |
| y | 35.9 | 8.67 | 0.0031 |
| y | 8.4 | 2.04 | 0.0028 |
| y | 9.3 | 2.24 | 0.0026 |
| z | 5.2 | 1.25 | 0.0026 |
| y | 32.0 | 7.73 | 0.0023 |
| z | 9.2 | 2.23 | 0.0023 |
| z | 9.4 | 2.28 | 0.0023 |
| x | 17.5 | 4.24 | 0.0021 |
| z | 6.4 | 1.54 | 0.0020 |
| z | 31.3 | 7.57 | 0.0020 |
| y | 5.3 | 1.28 | 0.0017 |
| x | 7.4 | 1.80 | 0.0017 |
| z | 9.0 | 2.18 | 0.0016 |
| x | 6.0 | 1.45 | 0.0016 |
| y | 7.0 | 1.68 | 0.0016 |
| z | 9.8 | 2.38 | 0.0015 |
| z | 7.0 | 1.69 | 0.0015 |
| y | 8.2 | 1.98 | 0.0015 |
| y | 7.4 | 1.79 | 0.0014 |
| z | 6.0 | 1.45 | 0.0014 |
| z | 8.7 | 2.11 | 0.0014 |
| z | 8.1 | 1.96 | 0.0013 |

All of them add up to 0.1462. They are replaced by the one phonon that a slow carrier would absorb as often, which is 9.2 meV at 300 K.

For holes, with their conductivity mass at 300 K, Fröhlich's coupling is α = (1/ε∞ − 1/ε₀) √(m Ry/ħω) = 0.1462 × √(3.37 × 13.606/0.0092) = 10.34. Feynman's model ties the carrier by a spring to a second particle that stands for the cloud, and chooses its two frequencies v and w, in units of ω, to make the energy least. At 0 K they are 13.45 and 1.19, which binds the polaron by 130 meV. At 300 K the free energy is least for 30.59 and 12.34. The length √(ħ/mω) is 15.7 Å, so the radius is 15.7 × √(3v/(2(v² − w²))) = 3.8 Å. That is under 5 Å, no more than a few bonds, so the continuum fails: its binding isn't to be believed, and its mass and mobility aren't given. Such a carrier is likely to trap itself on one site and move by hopping.

For electrons, with their conductivity mass at 300 K, Fröhlich's coupling is α = (1/ε∞ − 1/ε₀) √(m Ry/ħω) = 0.1462 × √(0.701 × 13.606/0.0092) = 4.72. Feynman's model ties the carrier by a spring to a second particle that stands for the cloud, and chooses its two frequencies v and w, in units of ω, to make the energy least. At 0 K they are 3.91 and 2.21, which binds the polaron by 46.7 meV. At 300 K the free energy is least for 22.30 and 15.99. The length √(ħ/mω) is 34.5 Å, so the radius is 34.5 × √(3v/(2(v² − w²))) = 13 Å. That spans many atoms, so the continuum applies. The mass rises by a factor of about (v/w)² = 1.95, and Hellwarth and Biaggio's formula gives a mobility of 8.7 cm²/(V s).

| Carriers | T (K) | Phonon (meV) | α | v | w | Radius (Å) | Mobility (cm²/(V s)) |
| --- | --- | --- | --- | --- | --- | --- | --- |
| holes | 300 | 9.2 | 10.34 | 30.59 | 12.34 | 3.8 | none |
| holes | 600 | 9.1 | 10.36 | 50.87 | 28.73 | 3.3 | none |
| holes | 900 | 9.1 | 10.37 | 71.24 | 45.71 | 3.0 | none |
| electrons | 300 | 9.2 | 4.72 | 22.30 | 15.99 | 13 | 8.7 |
| electrons | 600 | 9.1 | 4.73 | 41.92 | 33.44 | 11 | 7.2 |
| electrons | 900 | 9.1 | 4.73 | 61.39 | 51.21 | 9.8 | 6.3 |

The model takes one round, parabolic band, with its mass at 300 K in every row, and one phonon, and leaves out the short-range pull of the lattice, which can trap a carrier even where the radius is large. Unlike the Boltzmann solver below, it allows for a collision that only deflects a carrier slightly, and doesn't follow hot carriers into other parts of the bands.

### Deformation potentials

A sound wave scatters a carrier by moving its level. So the cell was stretched and sheared by 1% in each of the six ways, which takes 6 distinct runs, and every level was followed on a 3×3×3 mesh, without spin–orbit coupling. The atoms shift with each strain, as they would in a sound wave, by the linear response of the potential PET-MAD, at most 0.025 Å here. Without rVV10 the cell isn't quite at rest, so a strain can lower the energy. A periodic cell has no vacuum to measure from, so levels are measured from the mean electrostatic potential at the atoms' cores. The table has the highest valence and lowest conduction levels on that mesh.

For the unstrained cell VASP printed:

```
       N       E                     dE             d eps       ncg     rms          rms(c)
DAV:   1    -0.109838828485E+04   -0.10984E+04   -0.90601E+00  8535   0.163E+01    0.573E+00
DAV:   2    -0.109822739381E+04    0.16089E+00   -0.24491E+00  9060   0.584E+00    0.511E+00
DAV:   3    -0.109813865736E+04    0.88736E-01   -0.22342E-01 10110   0.187E+00    0.392E+00
DAV:   4    -0.109808025550E+04    0.58402E-01   -0.72359E-02 10530   0.884E-01    0.368E+00
DAV:   5    -0.109801713545E+04    0.63120E-01   -0.59705E-02  9555   0.149E+00    0.116E+00
DAV:   6    -0.109801814554E+04   -0.10101E-02   -0.85235E-02  8745   0.632E-01    0.990E-01
DAV:   7    -0.109801841394E+04   -0.26840E-03   -0.98235E-03  8955   0.314E-01    0.623E-01
DAV:   8    -0.109801773770E+04    0.67624E-03   -0.11097E-03  7455   0.151E-01    0.425E-01
DAV:   9    -0.109801745675E+04    0.28096E-03   -0.18556E-03  8025   0.151E-01    0.531E-01
DAV:  10    -0.109801748883E+04   -0.32087E-04   -0.36697E-04  7185   0.743E-02    0.448E-01
DAV:  11    -0.109801751982E+04   -0.30986E-04   -0.14432E-04  5190   0.536E-02    0.623E-02
DAV:  12    -0.109801753043E+04   -0.10611E-04   -0.36901E-05  3720   0.438E-02    0.660E-02
DAV:  13    -0.109801753658E+04   -0.61464E-05   -0.23809E-05  3585   0.366E-02
   1 F= -.10980175E+04 E0= -.10980175E+04  d E =-.530651E-25
```

Its potentials at the cores, in eV, are Mg −43.0271, Mg −43.0718, Mg −43.0264, Mg −43.0707, Rb −58.8837, Rb −58.8115, I −98.0126, I −98.0449, I −98.1892, I −98.2341, I −97.4893, I −98.2482, I −97.4892, I −98.2491, I −98.0725, I −98.1813, I −98.0708, I −98.1824, I −98.0448, I −98.1701, I −98.2068, I −98.1904, I −98.0090, I −98.2337, I −98.2081, I −98.1694, Hg −98.4593, Hg −98.4586, Tl −56.5589, Tl −56.5627, Tl −56.5591, Tl −56.5632, Tl −56.6882, Tl −56.5547, Tl −56.5619 and Tl −56.4332. A shift in the table is the change in a level less the change in their mean.

| Strain | Energy change (meV) | Core potential (eV) | Valence top (eV) | Conduction bottom (eV) | Top's shift (meV) | Bottom's shift (meV) |
| --- | --- | --- | --- | --- | --- | --- |
| none | 0.0 | −80.5830 | 1.2704 | 3.8674 | 0.0 | 0.0 |
| +xx | −42.0 | −80.6572 | 1.1762 | 3.7918 | −19.9 | −1.3 |
| +yy | −42.8 | −80.6599 | 1.1764 | 3.7931 | −17.1 | +2.6 |
| +zz | −32.3 | −80.6562 | 1.1979 | 3.7951 | +0.7 | +0.9 |
| +yz | 3.6 | −80.5827 | 1.2715 | 3.8677 | +0.8 | 0.0 |
| +xz | 4.4 | −80.5828 | 1.2713 | 3.8674 | +0.7 | −0.2 |
| +xy | 2.8 | −80.5835 | 1.2799 | 3.8743 | +10.0 | +7.4 |

A deformation potential is the size of a level's shift over the strain. AMSET takes each level's own. To sum them up, each level counts by exp(−ΔE/30 meV), where ΔE is its distance from the edge. These levels have 80% of the weight at the holes' edge, with their potentials in eV:

| Level | k | ΔE (meV) | Weight | xx | yy | zz | yz | xz | xy |
| --- | --- | --- | --- | --- | --- | --- | --- | --- | --- |
| V1 | (0.333, 0.333, 0.333) | 0 | 0.097 | 1.99 | 1.71 | 0.07 | 0.04 | 0.05 | 1.00 |
| V1 | (0.333, 0.333, −0.333) | 0 | 0.097 | 1.99 | 1.71 | 0.07 | 0.08 | 0.07 | 1.00 |
| V1 | (−0.333, −0.333, 0.333) | 0 | 0.097 | 1.99 | 1.71 | 0.07 | 0.08 | 0.07 | 1.00 |
| V1 | (−0.333, −0.333, −0.333) | 0 | 0.097 | 1.99 | 1.71 | 0.07 | 0.04 | 0.05 | 1.00 |
| V1 | (0.333, 0.333, 0) | 5 | 0.082 | 1.81 | 1.61 | 0.10 | 0.07 | 0.06 | 1.04 |
| V1 | (−0.333, −0.333, 0) | 5 | 0.082 | 1.81 | 1.61 | 0.10 | 0.07 | 0.06 | 1.04 |
| V1 | (0.333, −0.333, 0.333) | 30 | 0.035 | 1.66 | 1.60 | 1.59 | 0.39 | 0.46 | 0.07 |
| V1 | (−0.333, 0.333, −0.333) | 30 | 0.035 | 1.66 | 1.60 | 1.59 | 0.39 | 0.46 | 0.07 |
| V1 | (0.333, −0.333, −0.333) | 31 | 0.035 | 1.65 | 1.60 | 1.60 | 0.53 | 0.31 | 0.07 |
| V1 | (−0.333, 0.333, 0.333) | 31 | 0.035 | 1.65 | 1.60 | 1.60 | 0.53 | 0.31 | 0.07 |
| V1 | (0, 0, 0) | 35 | 0.030 | 1.58 | 0.84 | 0.90 | 0.08 | 0.10 | 0.53 |
| V1 | (0, 0, 0.333) | 50 | 0.019 | 1.77 | 1.31 | 0.24 | 0.07 | 0.07 | 0.91 |
| V1 | (0, 0, −0.333) | 50 | 0.019 | 1.77 | 1.31 | 0.24 | 0.07 | 0.07 | 0.91 |
| V2 | (0.333, 0.333, 0.333) | 56 | 0.015 | 1.45 | 1.27 | 2.19 | 0.59 | 0.66 | 0.03 |
| V2 | (0.333, 0.333, −0.333) | 56 | 0.015 | 1.46 | 1.27 | 2.19 | 0.30 | 0.33 | 0.03 |
| V2 | (−0.333, −0.333, 0.333) | 56 | 0.015 | 1.46 | 1.27 | 2.19 | 0.30 | 0.33 | 0.03 |

The mean over all the levels is:

```
    1.74     0.67     0.15
    0.67     1.44     0.16
    0.15     0.16     0.61
```

These levels have 100% of the weight at the electrons' edge, with their potentials in eV:

| Level | k | ΔE (meV) | Weight | xx | yy | zz | yz | xz | xy |
| --- | --- | --- | --- | --- | --- | --- | --- | --- | --- |
| C1 | (0.333, −0.333, 0) | 0 | 0.172 | 0.13 | 0.26 | 0.09 | 0.00 | 0.02 | 0.74 |
| C1 | (−0.333, 0.333, 0) | 0 | 0.172 | 0.13 | 0.26 | 0.09 | 0.00 | 0.02 | 0.74 |
| C1 | (0.333, −0.333, 0.333) | 5 | 0.146 | 0.08 | 0.31 | 0.00 | 0.00 | 0.03 | 0.73 |
| C1 | (0.333, −0.333, −0.333) | 5 | 0.146 | 0.08 | 0.30 | 0.00 | 0.01 | 0.03 | 0.73 |
| C1 | (−0.333, 0.333, 0.333) | 5 | 0.146 | 0.08 | 0.30 | 0.00 | 0.01 | 0.03 | 0.73 |
| C1 | (−0.333, 0.333, −0.333) | 5 | 0.146 | 0.08 | 0.31 | 0.00 | 0.00 | 0.03 | 0.73 |
| C1 | (0.333, 0.333, 0) | 74 | 0.014 | 0.90 | 0.06 | 0.60 | 0.01 | 0.03 | 0.28 |
| C1 | (−0.333, −0.333, 0) | 74 | 0.014 | 0.90 | 0.06 | 0.60 | 0.01 | 0.03 | 0.28 |
| C1 | (0.333, 0.333, −0.333) | 83 | 0.011 | 0.97 | 0.12 | 0.55 | 0.01 | 0.02 | 0.29 |
| C1 | (−0.333, −0.333, 0.333) | 83 | 0.011 | 0.97 | 0.12 | 0.55 | 0.01 | 0.02 | 0.29 |
| C1 | (0.333, 0.333, 0.333) | 83 | 0.011 | 0.97 | 0.12 | 0.54 | 0.03 | 0.04 | 0.29 |
| C1 | (−0.333, −0.333, −0.333) | 83 | 0.011 | 0.97 | 0.12 | 0.54 | 0.03 | 0.04 | 0.29 |

The mean over all the levels is:

```
    0.16     0.70     0.02
    0.70     0.27     0.00
    0.02     0.00     0.07
```

### Mobility from the Boltzmann equation

AMSET 0.6.0 sums each state's rate of scattering into all the others, weighted by the overlaps of their orbitals (from the strained runs' mesh, without spin–orbit coupling), and then solves the Boltzmann equation with each state's own time. It counts polar optical phonons, from the permittivities and the one effective phonon above; sound waves, from the deformation potentials and the elastic constants; their piezoelectric fields; and ionised dopants, screened by the carriers. The carriers aren't allowed to screen the phonons' fields. To shorten its table of energies, AMSET is given a gap of 25 kT at most, which shows in the Fermi levels that it prints and lets heat excite too many carriers. That can spoil the conductivity and the Seebeck coefficient of the lightest doping, of which only the mobility is used. The elastic constants from the calculation of the elasticity, in GPa, were:

```
   32.7     8.1    11.2     0.0     0.0    -0.6
    8.1    30.8    10.3     0.0     0.0     2.6
   11.2    10.3    23.0     0.0     0.0     1.6
    0.0     0.0     0.0     7.8     2.1     0.0
    0.0     0.0     0.0     2.1     9.8     0.0
   -0.6     2.6     1.6     0.0     0.0     5.5
```

The piezoelectric constants from the calculation of the infrared response, in C/m², with rows for x, y and z and columns for the strains xx, yy, zz, yz, xz and xy, were:

```
    0.000     0.000     0.000    -0.012    -0.046     0.000
    0.000     0.000     0.000    -0.004     0.028     0.000
    0.032    -0.008     0.017     0.000     0.000    -0.037
```

For electrons at 300 K the rates were summed on a 21×21×17 mesh. Its first doping is so light that it stands for the pure crystal, and a negative one means electrons. AMSET printed:

```
DOS parameters:
  ├── emin: -0.14 eV
  ├── emax: 1.06 eV
  ├── dos weight: 2
  └── n points: 279
Generating tetrahedral DOS:
  └── time: 0.2336 s
Intrinsic DOS Fermi level: 0.3231 eV
Calculated Fermi levels:
  conc [cm⁻³]    temp [K]    E_fermi [eV]
-------------  ----------  --------------
    -1.00e+15         300          0.3844
    -3.00e+17         300          0.5301
    -1.00e+18         300          0.5615
    -3.00e+18         300          0.5905
    -1.00e+19         300          0.6239
    -3.00e+19         300          0.6588
    -1.00e+20         300          0.7136
    -3.00e+20         300          0.8129
Calculated Fermi–Dirac cut-offs:
  ├── min: -0.051 eV
  └── max: 0.996 eV
Scattering mechanisms to be calculated: ADP, IMP, PIE, POP
Initializing deformation potential interpolator
Inverse screening length (β) and impurity concentration (Nᵢᵢ):
  conc [cm⁻³]    temp [K]    β² [a₀⁻²]    Nᵢᵢ [cm⁻³]
-------------  ----------  -----------  ------------
    -1.00e+15         300     1.37e-07      1.00e+15
    -3.00e+17         300     3.57e-05      3.00e+17
    -1.00e+18         300     1.18e-04      1.00e+18
    -3.00e+18         300     3.45e-04      3.00e+18
    -1.00e+19         300     1.06e-03      1.00e+19
    -3.00e+19         300     2.59e-03      3.00e+19
    -1.00e+20         300     5.06e-03      1.00e+20
    -3.00e+20         300     7.31e-03      3.00e+20
Initializing POP scattering
  ├── average N_po: 2.3396
  ├── ω_po: 13.98 2π THz
  └── ħω: 0.0092 eV
Forking 16 processes to calculate scattering
  └── time: 1.6542 s
Scattering information:
  └── # ir k-points: 3749
Calculating rates for spin-up band 1
  ├── # k-points within Fermi–Dirac cut-offs: 6421
  └── time: 2939.2100 s
Calculating rates for spin-up band 2
  ├── # k-points within Fermi–Dirac cut-offs: 7313
  └── time: 3974.7637 s
Interpolating missing scattering rates
  └── time: 0.2044 s
Filling scattering rates [s⁻¹] outside FD cutoffs with:
  conc [cm⁻³]    temp [K]       ADP       IMP       PIE       POP
-------------  ----------  --------  --------  --------  --------
    -1.00e+15         300  1.20e+13  6.84e+10  6.52e+10  7.67e+14
    -3.00e+17         300  1.20e+13  1.61e+12  6.52e+10  7.67e+14
    -1.00e+18         300  1.20e+13  3.37e+12  6.52e+10  7.67e+14
    -3.00e+18         300  1.20e+13  6.68e+12  6.52e+10  7.67e+14
    -1.00e+19         300  1.20e+13  1.36e+13  6.52e+10  7.67e+14
    -3.00e+19         300  1.20e+13  2.52e+13  6.52e+10  7.67e+14
    -1.00e+20         300  1.20e+13  5.43e+13  6.52e+10  7.67e+14
    -3.00e+20         300  1.20e+13  1.23e+14  6.52e+10  7.67e+14
Calculating conductivity, Seebeck, and electronic thermal conductivity
  └── time: 0.2725 s
Calculating overall mobility
  └── time: 0.2119 s
Average conductivity (σ), Seebeck (S) and mobility (μ) results:
  conc [cm⁻³]    temp [K]    σ [S/m]    S [µV/K]    μ [cm²/Vs]
-------------  ----------  ---------  ----------  ------------
    -1.00e+15         300   8.59e-02   -9.87e+02           5.0
    -3.00e+17         300   2.36e+01   -5.55e+02           4.9
    -1.00e+18         300   7.82e+01   -4.52e+02           4.9
    -3.00e+18         300   2.32e+02   -3.58e+02           4.8
    -1.00e+19         300   7.57e+02   -2.56e+02           4.7
    -3.00e+19         300   2.19e+03   -1.65e+02           4.6
    -1.00e+20         300   6.88e+03   -6.88e+01           4.3
    -3.00e+20         300   1.63e+04   -9.96e+00           3.4
```

Without the dopants' scattering, the mobility that it returned for the pure crystal is, in cm²/(V s):

```
    8.18     3.90     0.01
    3.90     6.53     0.01
    0.01     0.01     0.20
```

Its mean is 4.97, and a coarser mesh of 17×17×13 gives 5.40. Single entries are less sure, and any that symmetry forbids come from the mesh. By how much the mobility falls as each cause's rates rise, the scattering is 100% by polar optical phonons, under 1% by sound waves' deformation of the bands and under 1% by sound waves' piezoelectric fields. With a mass of 0.701 mₑ the time between collisions is τ = μm/e = 2.0 fs. The thermal speed √(3kT/m) is 1.4 Å/fs, so the free path is 2.8 Å. That is no more than an atomic spacing, so the Boltzmann equation has failed here, and the value shows only that the mobility is low. AMSET's two meshes together took 8573 s on 16 CPUs (Intel Xeon).

| Electrons per cm³ | Fermi level into the band (eV) | μ xx | μ yy | μ zz | Mean μ | Mean without the dopants' scattering |
| --- | --- | --- | --- | --- | --- | --- |
| 3×10¹⁷ | −0.116 | 8.08 | 6.46 | 0.197 | 4.91 | 4.97 |
| 10¹⁸ | −0.085 | 8.03 | 6.42 | 0.192 | 4.88 | 4.96 |
| 3×10¹⁸ | −0.056 | 7.95 | 6.35 | 0.184 | 4.83 | 4.94 |
| 10¹⁹ | −0.022 | 7.78 | 6.23 | 0.162 | 4.73 | 4.88 |
| 3×10¹⁹ | +0.013 | 7.53 | 6.04 | 0.116 | 4.56 | 4.76 |
| 10²⁰ | +0.067 | 7.11 | 5.73 | 0.0444 | 4.30 | 4.58 |
| 3×10²⁰ | +0.167 | 5.58 | 4.60 | 0.00664 | 3.40 | 3.77 |

For electrons at 600 K the rates were summed on a 21×21×17 mesh. Its first doping is so light that it stands for the pure crystal, and a negative one means electrons. AMSET printed:

```
Average conductivity (σ), Seebeck (S) and mobility (μ) results:
  conc [cm⁻³]    temp [K]    σ [S/m]    S [µV/K]    μ [cm²/Vs]
-------------  ----------  ---------  ----------  ------------
    -1.00e+15         600   4.60e-02   -9.01e+02           2.1
    -3.00e+17         600   9.99e+00   -6.18e+02           2.1
    -1.00e+18         600   3.32e+01   -5.15e+02           2.1
    -3.00e+18         600   9.91e+01   -4.20e+02           2.1
    -1.00e+19         600   3.27e+02   -3.17e+02           2.0
    -3.00e+19         600   9.58e+02   -2.22e+02           2.0
    -1.00e+20         600   2.98e+03   -1.18e+02           1.9
    -3.00e+20         600   6.75e+03   -4.53e+01           1.4
```

Without the dopants' scattering, the mobility that it returned for the pure crystal is, in cm²/(V s):

```
    3.44     1.66     0.00
    1.66     2.78     0.00
    0.00     0.00     0.04
```

Its mean is 2.09, and a coarser mesh of 15×15×13 gives 2.15. By how much the mobility falls as each cause's rates rise, the scattering is 99% by polar optical phonons, 1% by sound waves' deformation of the bands and under 1% by sound waves' piezoelectric fields. With a mass of 0.819 mₑ the time between collisions is τ = μm/e = 0.97 fs. The thermal speed √(3kT/m) is 1.8 Å/fs, so the free path is 1.8 Å. That is no more than an atomic spacing, so the Boltzmann equation has failed here, and the value shows only that the mobility is low. AMSET's two meshes together took 6199 s on 16 CPUs (AMD EPYC).

| Electrons per cm³ | Fermi level into the band (eV) | μ xx | μ yy | μ zz | Mean μ | Mean without the dopants' scattering |
| --- | --- | --- | --- | --- | --- | --- |
| 3×10¹⁷ | −0.285 | 3.43 | 2.77 | 0.0356 | 2.08 | 2.09 |
| 10¹⁸ | −0.222 | 3.42 | 2.76 | 0.0350 | 2.07 | 2.08 |
| 3×10¹⁸ | −0.165 | 3.40 | 2.75 | 0.0341 | 2.06 | 2.08 |
| 10¹⁹ | −0.101 | 3.37 | 2.72 | 0.0320 | 2.04 | 2.07 |
| 3×10¹⁹ | −0.039 | 3.29 | 2.67 | 0.0270 | 1.99 | 2.04 |
| 10²⁰ | +0.042 | 3.06 | 2.50 | 0.0157 | 1.86 | 1.92 |
| 3×10²⁰ | +0.151 | 2.30 | 1.91 | 0.00536 | 1.40 | 1.48 |

For electrons at 900 K the rates were summed on a 15×15×13 mesh. Its first doping is so light that it stands for the pure crystal, and a negative one means electrons. AMSET printed:

```
Average conductivity (σ), Seebeck (S) and mobility (μ) results:
  conc [cm⁻³]    temp [K]    σ [S/m]    S [µV/K]    μ [cm²/Vs]
-------------  ----------  ---------  ----------  ------------
    -1.00e+15         900   3.18e-02   -8.05e+02           1.2
    -3.00e+17         900   5.53e+00   -6.49e+02           1.2
    -1.00e+18         900   1.84e+01   -5.45e+02           1.1
    -3.00e+18         900   5.49e+01   -4.51e+02           1.1
    -1.00e+19         900   1.81e+02   -3.47e+02           1.1
    -3.00e+19         900   5.26e+02   -2.53e+02           1.1
    -1.00e+20         900   1.59e+03   -1.53e+02           1.0
    -3.00e+20         900   3.48e+03   -7.63e+01           0.7
    -1.00e+21         900   2.29e+03    2.26e+01           0.1
```

Without the dopants' scattering, the mobility that it returned for the pure crystal is, in cm²/(V s):

```
    1.90     0.94     0.00
    0.94     1.55     0.00
    0.00     0.00     0.01
```

Its mean is 1.15, and a coarser mesh of 13×11×9 gives 1.19. By how much the mobility falls as each cause's rates rise, the scattering is 99% by polar optical phonons, 1% by sound waves' deformation of the bands and under 1% by sound waves' piezoelectric fields. With a mass of 1.01 mₑ the time between collisions is τ = μm/e = 0.66 fs. The thermal speed √(3kT/m) is 2.0 Å/fs, so the free path is 1.3 Å. That is no more than an atomic spacing, so the Boltzmann equation has failed here, and the value shows only that the mobility is low. AMSET's two meshes together took 3954 s on 16 CPUs (AMD EPYC).

| Electrons per cm³ | Fermi level into the band (eV) | μ xx | μ yy | μ zz | Mean μ | Mean without the dopants' scattering |
| --- | --- | --- | --- | --- | --- | --- |
| 3×10¹⁷ | −0.472 | 1.89 | 1.55 | 0.0137 | 1.15 | 1.15 |
| 10¹⁸ | −0.378 | 1.89 | 1.54 | 0.0135 | 1.15 | 1.15 |
| 3×10¹⁸ | −0.293 | 1.88 | 1.53 | 0.0132 | 1.14 | 1.15 |
| 10¹⁹ | −0.198 | 1.86 | 1.52 | 0.0126 | 1.13 | 1.14 |
| 3×10¹⁹ | −0.108 | 1.80 | 1.47 | 0.0113 | 1.09 | 1.11 |
| 10²⁰ | 0.000 | 1.62 | 1.34 | 0.00807 | 0.990 | 1.02 |
| 3×10²⁰ | +0.127 | 1.18 | 0.987 | 0.00436 | 0.723 | 0.754 |
| 10²¹ | +0.358 | 0.224 | 0.201 | 0.00351 | 0.143 | 0.159 |

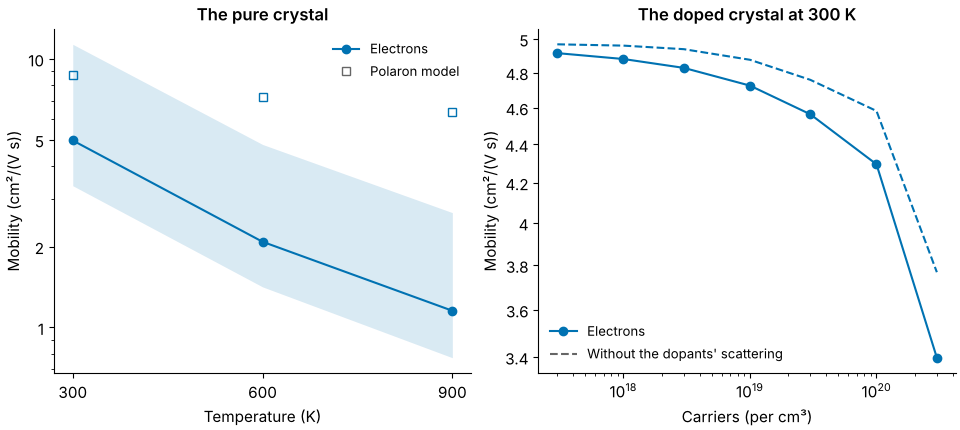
The mobility of electrons in RbMg2Tl4HgI10 (F1), from the Boltzmann equation with calculated scattering rates. Lines are means over the three directions, and the shading on the left runs from the worst direction to the best, leaving out any along which the mass is over 3 at 300 K. Open squares are the polaron model's values, which count polar phonons alone and keep the mass at 300 K. On the right each carrier comes from one singly charged dopant. The free path is too short for the Boltzmann equation for electrons at 300, 600 and 900 K.

### Rates of scattering

A carrier can emit a polar phonon only once it has that much energy, so that rate steps up there. Dopants scatter slow carriers most.

At 300 K AMSET returned these rates for electrons, per ps, averaged over the states in each range of energy. The dopants' are for 10¹⁹ per cm³.

| Energy from the edge (eV) | States | Deformation | Dopants | Piezoelectric | Polar phonons |
| --- | --- | --- | --- | --- | --- |
| 0.004 | 28 | 0.350 | 48.0 | 0.137 | 367 |
| 0.016 | 48 | 0.784 | 36.8 | 0.0795 | 527 |
| 0.025 | 78 | 1.02 | 37.9 | 0.0832 | 595 |
| 0.035 | 66 | 1.55 | 42.3 | 0.0930 | 645 |
| 0.044 | 112 | 1.66 | 22.1 | 0.0513 | 650 |
| 0.053 | 76 | 1.85 | 18.9 | 0.0500 | 608 |
| 0.062 | 86 | 1.90 | 15.1 | 0.0435 | 602 |
| 0.073 | 92 | 2.30 | 11.1 | 0.0380 | 544 |
| 0.083 | 104 | 2.38 | 11.1 | 0.0380 | 534 |
| 0.091 | 124 | 2.27 | 8.73 | 0.0314 | 536 |
| 0.101 | 50 | 3.27 | 7.28 | 0.0299 | 504 |
| 0.113 | 84 | 3.33 | 5.62 | 0.0282 | 492 |
| 0.122 | 162 | 3.23 | 7.09 | 0.0325 | 495 |
| 0.129 | 96 | 3.35 | 6.66 | 0.0283 | 499 |
| 0.141 | 120 | 3.45 | 4.56 | 0.0260 | 485 |
| 0.149 | 48 | 4.92 | 4.03 | 0.0250 | 458 |
| 0.161 | 122 | 4.83 | 4.40 | 0.0292 | 475 |
| 0.169 | 186 | 4.52 | 4.82 | 0.0268 | 486 |
| 0.179 | 108 | 4.33 | 4.79 | 0.0268 | 490 |
| 0.190 | 94 | 6.54 | 2.99 | 0.0265 | 457 |
| 0.198 | 118 | 5.00 | 3.29 | 0.0238 | 482 |
| 0.209 | 120 | 6.86 | 4.11 | 0.0361 | 494 |
| 0.218 | 184 | 5.90 | 4.35 | 0.0306 | 513 |
| 0.228 | 136 | 6.56 | 3.94 | 0.0307 | 515 |

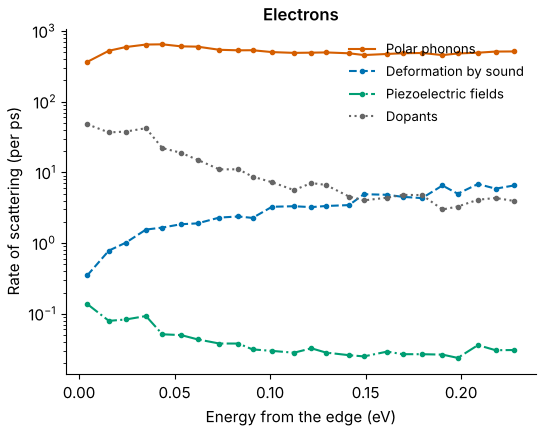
The rates at which electrons in RbMg2Tl4HgI10 (F1) are scattered at 300 K, by cause, averaged over the states at each energy. The dopants' rate is for the doping that the table gives.

### The undoped crystal, and its dopants

A band holds carriers as N = 2(m kT/2πħ²)^(3/2) levels at its edge would, with m the density-of-states mass above. Heat then excites nᵢ = √(N_c N_v) exp(−E_g/2kT) of each kind. The gap is 2.469 + 1.136 = 3.605 eV, with the correction from the dielectric-dependent hybrid of r²SCAN, and is kept at its value for atoms at rest. Hybrids differ in how much exact exchange they mix in, and so in the gap. In the calculation of this polymorph's optics, HSE06 widens it by 3.005 − 2.597 = 0.408 eV. That would multiply nᵢ at 300 K by exp((1.136 − 0.408) eV/2kT), which is about 1.3×10⁶, and shows how uncertain nᵢ is.

| T (K) | N_c (per cm³) | N_v (per cm³) | E_g/2kT | nᵢ (per cm³) | Fermi level above the valence top (eV) |
| --- | --- | --- | --- | --- | --- |
| 300 | 2.71×10¹⁹ | 2.47×10²⁰ | 69.73 | 4.25×10⁻¹¹ | 1.831 |
| 600 | 7.27×10¹⁹ | 7.41×10²⁰ | 34.87 | 1.67×10⁵ | 1.863 |
| 900 | 1.30×10²⁰ | 1.38×10²¹ | 23.24 | 3.40×10¹⁰ | 1.894 |

A singly charged acceptor that kept the band's shape would hold one of its holes as a hydrogen atom does. With the mean static permittivity of 16.43, it is bound by 13.606 eV × 3.37/16.43² = 170 meV, at a radius of 0.529 Å × 16.43/3.37 = 2.6 Å. That is under 5 Å, too small for this picture, so the real level depends on the dopant and is likely to be deep.

A singly charged donor that kept the band's shape would hold one of its electrons as a hydrogen atom does. With the mean static permittivity of 16.43, it is bound by 13.606 eV × 0.701/16.43² = 35.3 meV, at a radius of 0.529 Å × 16.43/0.701 = 12 Å. The band is far from round, and a carrier that can't spread along one axis is bound more tightly, so this is rough.

Doping fills the band, which moves the absorption edge up once the Fermi level is inside it, and the free carriers reflect light below their plasma energy ħ√((σ/τ)/(ε_vac ε∞)), where ε_vac is the vacuum's permittivity. Carriers with a mass over 3 are left out. With a mean ε∞ of 4.83, at 300 K:

| Carriers | Per cm³ | Fermi level into the band (eV) | Mean σ/τ (10¹⁶ S/(m s)) | Plasma energy (eV) |
| --- | --- | --- | --- | --- |
| electrons | 10¹⁸ | −0.085 | 4.02 | 0.0202 |
| electrons | 10¹⁹ | −0.022 | 39.8 | 0.0635 |
| electrons | 10²⁰ | +0.068 | 366 | 0.193 |
| electrons | 10²¹ | +0.345 | 644 | 0.255 |

### The Hall effect

With one kind of carrier alone, a Hall measurement gives n/r in place of the carriers' density n. With one time between collisions, the factor r is 1 for a single parabolic band, and departs from it where bands are warped or where light and heavy carriers conduct together. The sums were taken on a mesh of 49×49×45. For each carrier, S is the sum of v²(−∂f/∂E) along an axis, in 1/mₑ, and A is that of the slopes times the band's curvature in the plane of two axes, in 1/mₑ². For a field along axis 3, r₃ = A₁₂/(S₁S₂), and likewise for the others. None is given where the carriers would have to move along an axis with a mass over 3, since they would hop. A time that changes with energy would raise r.

For electrons, axes 1, 2 and 3 lie along [−1 −1 0], [−1 1 0] and [0 0 1].

| T (K) | Per cm³ | S₁ | S₂ | S₃ | A₂₃ | A₁₃ | A₁₂ | r₃ |
| --- | --- | --- | --- | --- | --- | --- | --- | --- |
| 300 | 10¹⁷ | 3.155 | 1.062 | 0.06312 | 0.08301 | 0.2206 | 3.383 | 1.01 |
| 300 | 10¹⁹ | 3.135 | 1.049 | 0.05463 | 0.07225 | 0.1917 | 3.318 | 1.01 |
| 300 | 10²⁰ | 2.940 | 0.9448 | 0.01579 | 0.02226 | 0.05884 | 2.810 | 1.01 |
| 600 | 10¹⁷ | 2.746 | 0.8908 | 0.02420 | 0.03127 | 0.08513 | 2.585 | 1.06 |
| 600 | 10¹⁹ | 2.725 | 0.8822 | 0.02231 | 0.02875 | 0.07854 | 2.545 | 1.06 |
| 600 | 10²⁰ | 2.518 | 0.8032 | 0.01114 | 0.01320 | 0.03877 | 2.183 | 1.08 |
| 900 | 10¹⁷ | 2.234 | 0.7180 | 0.01370 | 0.01436 | 0.04400 | 1.915 | 1.19 |
| 900 | 10¹⁹ | 2.213 | 0.7106 | 0.01306 | 0.01341 | 0.04162 | 1.885 | 1.20 |
| 900 | 10²⁰ | 2.014 | 0.6432 | 0.008952 | 0.006777 | 0.02555 | 1.618 | 1.25 |

### Limits

A mass's error bar is its largest change when a tenth of the k-points is left out of the fit. An error bar on a value with calculated scattering is its change on a coarser mesh. That covers the sampling alone, and not the functional or the model. The electrons' coupling to polar phonons is α = 4.7, and AMSET's rates are only of the first order in it, so their mobility from the Boltzmann equation is rough. Along [0 0 1] the electrons' mass is over 3, so their motion that way would be by hopping, and band transport's values along it aren't to be believed. At 300, 600 and 900 K the electrons' free path is no more than an atomic spacing, so the Boltzmann equation fails there, with all that rests on it. Spin–orbit coupling is left out of F1-1, though heavy elements make up much of a band edge in the run that relaxed the cell, so that side's mass is uncertain. No Boltzmann mobility is given for holes. The holes' conductivity mass is over 3 electron masses, so they would go only about an atomic spacing between collisions, and band transport doesn't describe them. Scattering by optical phonons' short-range forces, by other defects and by grain boundaries is left out, which makes a mobility too high. AMSET counts each collision with a polar phonon in full, though most only deflect a carrier slightly, which makes it too low. These mobilities are of carriers that stay in their bands. One that traps itself on a site hops in every direction, and its band's mobility then doesn't apply. AMSET can't tell whether that happens. Whether the crystal can be doped is a question for its defects.

Further known sources of error: the electrons' incomplete convergence.

## The gap against temperature of RbMg2Tl4HgI10 in polymorph F1

Structure: F1-1 (P2), 36 atoms, which stands for 72% of the polymorph's weight at 300 K; these results are for that ordering alone

Atoms move even at 0 K, and that moves the band edges. The shift is found here by freezing the motion. In a supercell every phonon is given its root mean square amplitude at a temperature, with a random sign, and DFT gives the levels of that one arrangement. Each pattern of signs is calculated forward and reversed, which cancels every term that is odd in the displacements, and several patterns show how much is left of the cross terms between modes. The same signs serve at every temperature. Freezing the atoms is sound between levels that lie far more than a phonon's energy apart, and is rough for closer ones.

The levels are from VASP with r²SCAN+rVV10 at a cutoff of 500 eV. The density is summed at the one wave vector (¼, ¼, ¼) of the supercell, which can split degenerate levels a little, and the wave vectors of the band edges are added with no weight. The weighted point alone sets the Fermi level, so the occupations that VASP prints at the others mean nothing, and the edges are found by counting bands. Only differences from the same supercell at rest are used. A single edge's shift is measured from the cell's mean electrostatic potential, and only the gap's is free of that reference.

### The supercells and their phonons

A displaced supercell samples only the phonons whose waves fit it, so it should be wide in every direction. Among the multiples of the cell of its size, the roundest was taken. There is no smaller one to check it against.

| Supercell | Atoms | Rows, in the cell's vectors | Lengths (Å) | Volume (Å³) |
| --- | --- | --- | --- | --- |
| Main | 36 | 1 0 0; 0 1 0; 0 0 1 | 10.52, 10.53, 13.06 | 1405 |

The phonons come from PET-MAD, a potential learned from r²SCAN, which is the one meant here unless another is named, by displacements of 0.02 Å at DFT's lattice. Its atoms were first relaxed, and moved by at most 0.049 Å. The modes are then laid on DFT's own positions. The main supercell has 105 modes besides the translations, all real. Their frequencies in THz are:

```
0.48 0.51 0.59 0.60 0.70 0.73 0.73 0.76 0.78 0.78 0.79 0.82 0.85 0.85 0.86 0.87
0.88 0.90 0.94 0.95 0.97 0.98 0.99 1.01 1.03 1.06 1.08 1.09 1.10 1.11 1.13 1.15
1.16 1.17 1.21 1.25 1.26 1.26 1.27 1.32 1.33 1.35 1.37 1.37 1.39 1.44 1.45 1.47
1.48 1.48 1.50 1.54 1.54 1.55 1.57 1.58 1.63 1.65 1.69 1.73 1.78 1.81 1.82 1.84
1.85 1.88 1.90 1.93 1.96 1.99 2.00 2.02 2.04 2.06 2.07 2.10 2.12 2.13 2.16 2.19
2.20 2.23 2.26 2.29 2.40 2.49 3.12 3.50 3.53 3.58 3.59 4.38 6.03 6.96 7.03 7.05
7.20 7.59 7.65 7.71 7.82 8.46 8.48 8.70 8.71
```

A mode of angular frequency ω has the mean square amplitude σ² = (ħ/2ω) coth(ħω/2kT), in coordinates weighted by the square root of the mass. Summed over the modes, that gives each element's root mean square displacement along one axis, in pm:

| T (K) | Mg | Rb | I | Hg | Tl |
| --- | --- | --- | --- | --- | --- |
| 0 | 6.3 | 6.4 | 5.1 | 4.4 | 5.0 |
| 75 | 8.2 | 10.5 | 8.4 | 7.8 | 9.8 |
| 150 | 10.6 | 14.6 | 11.6 | 10.9 | 13.8 |
| 300 | 14.4 | 20.5 | 16.3 | 15.4 | 19.4 |
| 600 | 20.2 | 28.9 | 23.0 | 21.7 | 27.5 |

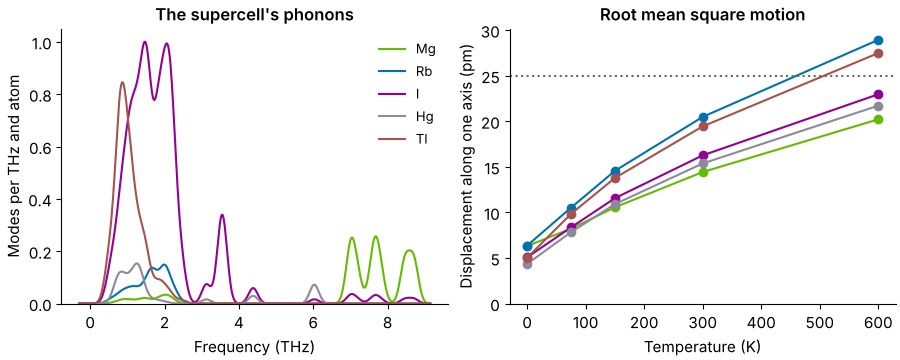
The phonons from which the supercell of 36 atoms is displaced, divided among the elements by their shares of each mode's kinetic energy (left), and each element's harmonic motion (right). Temperatures at which any element passes the dotted line aren't used.

Harmonic motion is taken as a guide only up to 25 pm, and the supercells are displaced as at 0, 150 and 300 K.

### The main supercell, of 36 atoms

At rest its 326 electrons fill 163 bands. VASP's settings, its cycles and its levels round the gap were:

```
ENCUT = 500
EDIFF = 1.08e-05
NBANDS = 196
ISMEAR = 0
SIGMA = 0.02
METAGGA = R2SCAN
LUSE_VDW = True
BPARAM = 11.95
CPARAM = 0.0093
ISYM = -1
```

```
       N       E                     dE             d eps       ncg     rms          rms(c)
DAV:   1    -0.108711622135E+04   -0.10871E+04   -0.10016E+01  1664   0.176E+01    0.623E+00
DAV:   2    -0.108701001808E+04    0.10620E+00   -0.29000E+00  1728   0.637E+00    0.485E+00
DAV:   3    -0.108688634372E+04    0.12367E+00   -0.28997E-01  2032   0.246E+00    0.385E+00
DAV:   4    -0.108682411068E+04    0.62233E-01   -0.13287E-01  1984   0.107E+00    0.353E+00
DAV:   5    -0.108677662734E+04    0.47483E-01   -0.66358E-02  2016   0.127E+00    0.355E+00
DAV:   6    -0.108678029740E+04   -0.36701E-02   -0.10808E-01  1832   0.857E-01    0.287E+00
DAV:   7    -0.108678004621E+04    0.25119E-03   -0.12430E-02  1904   0.404E-01    0.264E+00
DAV:   8    -0.108677948419E+04    0.56201E-03   -0.12920E-03  2120   0.142E-01    0.243E+00
DAV:   9    -0.108677710337E+04    0.23808E-02   -0.93461E-03  1616   0.374E-01    0.963E-01
DAV:  10    -0.108677718299E+04   -0.79615E-04   -0.23837E-03  1696   0.188E-01    0.103E+00
DAV:  11    -0.108677723518E+04   -0.52193E-04   -0.22823E-04  1672   0.580E-02    0.128E+00
DAV:  12    -0.108677721471E+04    0.20476E-04   -0.26481E-05   960   0.265E-02    0.125E+00
DAV:  13    -0.108677711204E+04    0.10266E-03   -0.11395E-03  1440   0.169E-01    0.271E-01
DAV:  14    -0.108677718104E+04   -0.68995E-04   -0.60336E-04  1568   0.599E-02    0.484E-01
DAV:  15    -0.108677713582E+04    0.45223E-04   -0.80221E-05  1400   0.490E-02    0.219E-01
DAV:  16    -0.108677713532E+04    0.49199E-06   -0.67589E-05  1048   0.240E-02
   1 F= -.10867771E+04 E0= -.10867771E+04  d E =-.210306E-31
```

```
 k-point     2 :       0.3333    0.3333   -0.5000
  band No.  band energies     occupation
    158       0.9783      2.00000
    159       0.9845      2.00000
    160       1.1123      2.00000
    161       1.1416      2.00000
    162       1.2294      2.00000
    163       1.2673      2.00000
    164       3.9188      0.00000
    165       4.4794      0.00000
    166       4.5980      0.00000
    167       4.8768      0.00000
    168       4.9307      0.00000
    169       5.1165      0.00000
 k-point     3 :      -0.3333    0.3333    0.0000
  band No.  band energies     occupation
    158       0.9990      2.00000
    159       1.0319      2.00000
    160       1.0789      2.00000
    161       1.1372      2.00000
    162       1.1696      2.00000
    163       1.1892      2.00000
    164       3.8304      0.00000
    165       4.6273      0.00000
    166       4.8144      0.00000
    167       4.8941      0.00000
    168       4.9459      0.00000
    169       5.0567      0.00000
```

In the supercell's zone the valence edge lies at (0.333, 0.333, −0.5), and the conduction edge at (−0.333, 0.333, 0). The gap at rest is 3.8304 − 1.2673 = 2.5631 eV, the energy is −1086.7771 eV, and the root mean square force 0.020 eV/Å.

Vibrations mix levels that are closer than a phonon's energy, which here reaches 36 meV. So each edge is followed as the mean of a group of levels, cut off at the widest spacing that starts within 36 meV of the edge and ends beyond 35 meV. That is one level for the valence edge, at 1.2673 eV, and one level for the conduction edge, at 3.8304 eV. Their separation at rest is 2.5631 eV, and its change is taken as the gap's shift.

#### Main supercell at 0 K

Pattern 1, forward: 12 cycles, energy −1086.5201 eV, root mean square force 0.168 eV/Å.

```
 k-point     2 :       0.3333    0.3333   -0.5000
  band No.  band energies     occupation
    158       0.9876      2.00000
    159       1.0258      2.00000
    160       1.1066      2.00000
    161       1.1203      2.00000
    162       1.2438      2.00000
    163       1.2839      2.00000
    164       3.9307      0.00000
    165       4.4185      0.00000
    166       4.5213      0.00000
    167       4.8841      0.00000
    168       4.9168      0.00000
    169       5.0851      0.00000
 k-point     3 :      -0.3333    0.3333    0.0000
  band No.  band energies     occupation
    158       1.0137      2.00000
    159       1.0375      2.00000
    160       1.0709      2.00000
    161       1.1319      2.00000
    162       1.1799      2.00000
    163       1.2269      2.00000
    164       3.8532      0.00000
    165       4.6126      0.00000
    166       4.7221      0.00000
    167       4.8742      0.00000
    168       4.9331      0.00000
    169       5.0451      0.00000
```

Pattern 1, reversed: 18 cycles, energy −1086.5415 eV, root mean square force 0.165 eV/Å.

```
 k-point     2 :       0.3333    0.3333   -0.5000
  band No.  band energies     occupation
    158       0.9702      2.00000
    159       0.9983      2.00000
    160       1.1324      2.00000
    161       1.1724      2.00000
    162       1.2176      2.00000
    163       1.3059      2.00000
    164       3.8877      0.00000
    165       4.5190      0.00000
    166       4.6754      0.00000
    167       4.8718      0.00000
    168       4.9488      0.00000
    169       5.1347      0.00000
 k-point     3 :      -0.3333    0.3333    0.0000
  band No.  band energies     occupation
    158       1.0297      2.00000
    159       1.0442      2.00000
    160       1.0864      2.00000
    161       1.1712      2.00000
    162       1.1744      2.00000
    163       1.2139      2.00000
    164       3.8002      0.00000
    165       4.6335      0.00000
    166       4.8638      0.00000
    167       4.9143      0.00000
    168       4.9902      0.00000
    169       5.0711      0.00000
```

Pattern 2, forward: 15 cycles, energy −1086.5219 eV, root mean square force 0.155 eV/Å.

```
 k-point     2 :       0.3333    0.3333   -0.5000
  band No.  band energies     occupation
    158       0.9851      2.00000
    159       1.0437      2.00000
    160       1.1215      2.00000
    161       1.1859      2.00000
    162       1.2292      2.00000
    163       1.3007      2.00000
    164       3.9362      0.00000
    165       4.4677      0.00000
    166       4.5654      0.00000
    167       4.8628      0.00000
    168       4.9278      0.00000
    169       5.1289      0.00000
 k-point     3 :      -0.3333    0.3333    0.0000
  band No.  band energies     occupation
    158       1.0348      2.00000
    159       1.0547      2.00000
    160       1.0830      2.00000
    161       1.1623      2.00000
    162       1.1902      2.00000
    163       1.2295      2.00000
    164       3.8520      0.00000
    165       4.6068      0.00000
    166       4.7987      0.00000
    167       4.8764      0.00000
    168       4.9410      0.00000
    169       5.0621      0.00000
```

Pattern 2, reversed: 20 cycles, energy −1086.5309 eV, root mean square force 0.159 eV/Å.

```
 k-point     2 :       0.3333    0.3333   -0.5000
  band No.  band energies     occupation
    158       0.9716      2.00000
    159       1.0079      2.00000
    160       1.1272      2.00000
    161       1.1358      2.00000
    162       1.2443      2.00000
    163       1.2805      2.00000
    164       3.8888      0.00000
    165       4.4899      0.00000
    166       4.6344      0.00000
    167       4.8658      0.00000
    168       4.9474      0.00000
    169       5.0855      0.00000
 k-point     3 :      -0.3333    0.3333    0.0000
  band No.  band energies     occupation
    158       1.0195      2.00000
    159       1.0304      2.00000
    160       1.0863      2.00000
    161       1.1298      2.00000
    162       1.1873      2.00000
    163       1.2243      2.00000
    164       3.8007      0.00000
    165       4.6212      0.00000
    166       4.8139      0.00000
    167       4.8930      0.00000
    168       4.9719      0.00000
    169       5.0518      0.00000
```

Pattern 3, forward: 15 cycles, energy −1086.5278 eV, root mean square force 0.141 eV/Å.

```
 k-point     2 :       0.3333    0.3333   -0.5000
  band No.  band energies     occupation
    158       0.9946      2.00000
    159       1.0492      2.00000
    160       1.1202      2.00000
    161       1.1673      2.00000
    162       1.2387      2.00000
    163       1.2921      2.00000
    164       3.8256      0.00000
    165       4.4450      0.00000
    166       4.5714      0.00000
    167       4.8765      0.00000
    168       4.9214      0.00000
    169       5.1074      0.00000
 k-point     3 :      -0.3333    0.3333    0.0000
  band No.  band energies     occupation
    158       1.0344      2.00000
    159       1.0540      2.00000
    160       1.0963      2.00000
    161       1.1602      2.00000
    162       1.1768      2.00000
    163       1.2013      2.00000
    164       3.7456      0.00000
    165       4.6347      0.00000
    166       4.7560      0.00000
    167       4.9169      0.00000
    168       4.9450      0.00000
    169       5.0328      0.00000
```

Pattern 3, reversed: 20 cycles, energy −1086.5279 eV, root mean square force 0.170 eV/Å.

```
 k-point     2 :       0.3333    0.3333   -0.5000
  band No.  band energies     occupation
    158       0.9744      2.00000
    159       1.0240      2.00000
    160       1.1086      2.00000
    161       1.1569      2.00000
    162       1.2515      2.00000
    163       1.2650      2.00000
    164       4.0017      0.00000
    165       4.5044      0.00000
    166       4.6435      0.00000
    167       4.8602      0.00000
    168       4.9283      0.00000
    169       5.0835      0.00000
 k-point     3 :      -0.3333    0.3333    0.0000
  band No.  band energies     occupation
    158       1.0058      2.00000
    159       1.0472      2.00000
    160       1.0812      2.00000
    161       1.1341      2.00000
    162       1.1804      2.00000
    163       1.2251      2.00000
    164       3.9128      0.00000
    165       4.6182      0.00000
    166       4.8394      0.00000
    167       4.8563      0.00000
    168       4.9560      0.00000
    169       5.0865      0.00000
```

| Pattern | Separation, forward (eV) | Reversed (eV) | Their mean (eV) | Less that at rest (meV) | Valence edge's shift (meV) | Conduction edge's shift (meV) |
| --- | --- | --- | --- | --- | --- | --- |
| 1 | 2.5693 | 2.4943 | 2.5318 | −31.3 | +27.6 | −3.7 |
| 2 | 2.5513 | 2.5202 | 2.5358 | −27.3 | +23.3 | −4.1 |
| 3 | 2.4535 | 2.6478 | 2.5507 | −12.4 | +11.2 | −1.2 |

The mean shift of the gap is −23.7 meV, with a standard error of 5.7 meV over the 3 patterns.

#### Main supercell at 150 K

Pattern 1, forward: 15 cycles, energy −1085.8986 eV, root mean square force 0.246 eV/Å.

```
 k-point     2 :       0.3333    0.3333   -0.5000
  band No.  band energies     occupation
    158       1.0254      2.00000
    159       1.0793      2.00000
    160       1.1105      2.00000
    161       1.1456      2.00000
    162       1.2630      2.00000
    163       1.3554      2.00000
    164       3.9276      0.00000
    165       4.3201      0.00000
    166       4.4702      0.00000
    167       4.8622      0.00000
    168       4.9513      0.00000
    169       5.0630      0.00000
 k-point     3 :      -0.3333    0.3333    0.0000
  band No.  band energies     occupation
    158       1.0590      2.00000
    159       1.0645      2.00000
    160       1.0983      2.00000
    161       1.1627      2.00000
    162       1.2087      2.00000
    163       1.3123      2.00000
    164       3.8757      0.00000
    165       4.5661      0.00000
    166       4.6405      0.00000
    167       4.8635      0.00000
    168       4.9347      0.00000
    169       5.0624      0.00000
```

Pattern 1, reversed: 12 cycles, energy −1086.0981 eV, root mean square force 0.202 eV/Å.

```
 k-point     2 :       0.3333    0.3333   -0.5000
  band No.  band energies     occupation
    158       0.9693      2.00000
    159       1.0263      2.00000
    160       1.1643      2.00000
    161       1.1847      2.00000
    162       1.2482      2.00000
    163       1.3600      2.00000
    164       3.8332      0.00000
    165       4.5691      0.00000
    166       4.7268      0.00000
    167       4.9153      0.00000
    168       4.9710      0.00000
    169       5.1456      0.00000
 k-point     3 :      -0.3333    0.3333    0.0000
  band No.  band energies     occupation
    158       1.0455      2.00000
    159       1.0834      2.00000
    160       1.1140      2.00000
    161       1.1876      2.00000
    162       1.2173      2.00000
    163       1.2665      2.00000
    164       3.7688      0.00000
    165       4.6649      0.00000
    166       4.8692      0.00000
    167       4.9422      0.00000
    168       5.0611      0.00000
    169       5.1089      0.00000
```

Pattern 2, forward: 22 cycles, energy −1086.0131 eV, root mean square force 0.205 eV/Å.

```
 k-point     2 :       0.3333    0.3333   -0.5000
  band No.  band energies     occupation
    158       1.0345      2.00000
    159       1.1232      2.00000
    160       1.1585      2.00000
    161       1.2525      2.00000
    162       1.3244      2.00000
    163       1.3784      2.00000
    164       3.9141      0.00000
    165       4.4547      0.00000
    166       4.5358      0.00000
    167       4.8272      0.00000
    168       4.9485      0.00000
    169       5.1024      0.00000
 k-point     3 :      -0.3333    0.3333    0.0000
  band No.  band energies     occupation
    158       1.0633      2.00000
    159       1.0902      2.00000
    160       1.1329      2.00000
    161       1.2087      2.00000
    162       1.3123      2.00000
    163       1.3391      2.00000
    164       3.8414      0.00000
    165       4.5650      0.00000
    166       4.7549      0.00000
    167       4.8359      0.00000
    168       4.9689      0.00000
    169       5.0769      0.00000
```

Pattern 2, reversed: 12 cycles, energy −1085.9887 eV, root mean square force 0.211 eV/Å.

```
 k-point     2 :       0.3333    0.3333   -0.5000
  band No.  band energies     occupation
    158       0.9933      2.00000
    159       1.0504      2.00000
    160       1.1341      2.00000
    161       1.1685      2.00000
    162       1.2522      2.00000
    163       1.3365      2.00000
    164       3.8549      0.00000
    165       4.5067      0.00000
    166       4.6807      0.00000
    167       4.8440      0.00000
    168       4.9517      0.00000
    169       5.0465      0.00000
 k-point     3 :      -0.3333    0.3333    0.0000
  band No.  band energies     occupation
    158       1.0260      2.00000
    159       1.0511      2.00000
    160       1.1078      2.00000
    161       1.1530      2.00000
    162       1.2189      2.00000
    163       1.2940      2.00000
    164       3.7767      0.00000
    165       4.5717      0.00000
    166       4.8024      0.00000
    167       4.9017      0.00000
    168       4.9746      0.00000
    169       5.0489      0.00000
```

Pattern 3, forward: 12 cycles, energy −1086.0066 eV, root mean square force 0.186 eV/Å.

```
 k-point     2 :       0.3333    0.3333   -0.5000
  band No.  band energies     occupation
    158       1.0368      2.00000
    159       1.1161      2.00000
    160       1.1477      2.00000
    161       1.2232      2.00000
    162       1.2913      2.00000
    163       1.3371      2.00000
    164       3.7638      0.00000
    165       4.4086      0.00000
    166       4.6061      0.00000
    167       4.8438      0.00000
    168       4.9013      0.00000
    169       5.0860      0.00000
 k-point     3 :      -0.3333    0.3333    0.0000
  band No.  band energies     occupation
    158       1.0682      2.00000
    159       1.1265      2.00000
    160       1.1454      2.00000
    161       1.1966      2.00000
    162       1.2076      2.00000
    163       1.2621      2.00000
    164       3.6983      0.00000
    165       4.6194      0.00000
    166       4.6713      0.00000
    167       4.9190      0.00000
    168       4.9547      0.00000
    169       5.0236      0.00000
```

Pattern 3, reversed: 26 cycles, energy −1086.0246 eV, root mean square force 0.224 eV/Å.

```
 k-point     2 :       0.3333    0.3333   -0.5000
  band No.  band energies     occupation
    158       1.0030      2.00000
    159       1.0915      2.00000
    160       1.1135      2.00000
    161       1.1987      2.00000
    162       1.2712      2.00000
    163       1.3153      2.00000
    164       4.0133      0.00000
    165       4.5690      0.00000
    166       4.6981      0.00000
    167       4.8525      0.00000
    168       4.9395      0.00000
    169       5.0605      0.00000
 k-point     3 :      -0.3333    0.3333    0.0000
  band No.  band energies     occupation
    158       1.0188      2.00000
    159       1.0898      2.00000
    160       1.1147      2.00000
    161       1.1619      2.00000
    162       1.2152      2.00000
    163       1.2900      2.00000
    164       3.9418      0.00000
    165       4.6355      0.00000
    166       4.7977      0.00000
    167       4.8739      0.00000
    168       5.0015      0.00000
    169       5.1429      0.00000
```

| Pattern | Separation, forward (eV) | Reversed (eV) | Their mean (eV) | Less that at rest (meV) | Valence edge's shift (meV) | Conduction edge's shift (meV) |
| --- | --- | --- | --- | --- | --- | --- |
| 1 | 2.5203 | 2.4088 | 2.4646 | −98.5 | +90.4 | −8.1 |
| 2 | 2.4630 | 2.4402 | 2.4516 | −111.5 | +90.1 | −21.3 |
| 3 | 2.3612 | 2.6265 | 2.4939 | −69.2 | +58.9 | −10.3 |

The mean shift of the gap is −93.1 meV, with a standard error of 12.5 meV over the 3 patterns.

#### Main supercell at 300 K

Pattern 1, forward: 15 cycles, energy −1084.8470 eV, root mean square force 0.401 eV/Å.

```
 k-point     2 :       0.3333    0.3333   -0.5000
  band No.  band energies     occupation
    158       1.0857      2.00000
    159       1.1151      2.00000
    160       1.1618      2.00000
    161       1.2057      2.00000
    162       1.3103      2.00000
    163       1.4550      2.00000
    164       3.9133      0.00000
    165       4.2229      0.00000
    166       4.4387      0.00000
    167       4.8239      0.00000
    168       4.9632      0.00000
    169       5.0492      0.00000
 k-point     3 :      -0.3333    0.3333    0.0000
  band No.  band energies     occupation
    158       1.0977      2.00000
    159       1.1293      2.00000
    160       1.1496      2.00000
    161       1.2169      2.00000
    162       1.2698      2.00000
    163       1.4238      2.00000
    164       3.8805      0.00000
    165       4.4571      0.00000
    166       4.6374      0.00000
    167       4.8378      0.00000
    168       4.9323      0.00000
    169       5.0577      0.00000
```

Pattern 1, reversed: 15 cycles, energy −1085.4645 eV, root mean square force 0.266 eV/Å.

```
 k-point     2 :       0.3333    0.3333   -0.5000
  band No.  band energies     occupation
    158       1.0048      2.00000
    159       1.0636      2.00000
    160       1.1879      2.00000
    161       1.2229      2.00000
    162       1.2772      2.00000
    163       1.4173      2.00000
    164       3.7845      0.00000
    165       4.6021      0.00000
    166       4.7615      0.00000
    167       4.9361      0.00000
    168       4.9967      0.00000
    169       5.1540      0.00000
 k-point     3 :      -0.3333    0.3333    0.0000
  band No.  band energies     occupation
    158       1.0657      2.00000
    159       1.1229      2.00000
    160       1.1488      2.00000
    161       1.2042      2.00000
    162       1.2657      2.00000
    163       1.3392      2.00000
    164       3.7440      0.00000
    165       4.6804      0.00000
    166       4.8640      0.00000
    167       4.9569      0.00000
    168       5.0946      0.00000
    169       5.1507      0.00000
```

Pattern 2, forward: 46 cycles, energy −1085.2969 eV, root mean square force 0.285 eV/Å.

```
 k-point     2 :       0.3333    0.3333   -0.5000
  band No.  band energies     occupation
    158       1.0787      2.00000
    159       1.1863      2.00000
    160       1.2041      2.00000
    161       1.3062      2.00000
    162       1.4161      2.00000
    163       1.4597      2.00000
    164       3.8962      0.00000
    165       4.4405      0.00000
    166       4.5171      0.00000
    167       4.7778      0.00000
    168       4.9568      0.00000
    169       5.0661      0.00000
 k-point     3 :      -0.3333    0.3333    0.0000
  band No.  band energies     occupation
    158       1.1066      2.00000
    159       1.1296      2.00000
    160       1.2046      2.00000
    161       1.2593      2.00000
    162       1.4041      2.00000
    163       1.4450      2.00000
    164       3.8352      0.00000
    165       4.5187      0.00000
    166       4.7161      0.00000
    167       4.7979      0.00000
    168       4.9787      0.00000
    169       5.0577      0.00000
```

Pattern 2, reversed: 18 cycles, energy −1085.1764 eV, root mean square force 0.300 eV/Å.

```
 k-point     2 :       0.3333    0.3333   -0.5000
  band No.  band energies     occupation
    158       1.0503      2.00000
    159       1.0993      2.00000
    160       1.1485      2.00000
    161       1.2052      2.00000
    162       1.3027      2.00000
    163       1.4125      2.00000
    164       3.8115      0.00000
    165       4.5081      0.00000
    166       4.7011      0.00000
    167       4.8350      0.00000
    168       4.9290      0.00000
    169       5.0089      0.00000
 k-point     3 :      -0.3333    0.3333    0.0000
  band No.  band energies     occupation
    158       1.0690      2.00000
    159       1.0804      2.00000
    160       1.1472      2.00000
    161       1.2022      2.00000
    162       1.2653      2.00000
    163       1.3728      2.00000
    164       3.7426      0.00000
    165       4.5173      0.00000
    166       4.7830      0.00000
    167       4.8880      0.00000
    168       4.9679      0.00000
    169       5.0545      0.00000
```

Pattern 3, forward: 16 cycles, energy −1085.2626 eV, root mean square force 0.256 eV/Å.

```
 k-point     2 :       0.3333    0.3333   -0.5000
  band No.  band energies     occupation
    158       1.0896      2.00000
    159       1.1480      2.00000
    160       1.2311      2.00000
    161       1.2836      2.00000
    162       1.3536      2.00000
    163       1.3911      2.00000
    164       3.6867      0.00000
    165       4.3750      0.00000
    166       4.6536      0.00000
    167       4.8014      0.00000
    168       4.8867      0.00000
    169       5.0727      0.00000
 k-point     3 :      -0.3333    0.3333    0.0000
  band No.  band energies     occupation
    158       1.0977      2.00000
    159       1.1750      2.00000
    160       1.2189      2.00000
    161       1.2470      2.00000
    162       1.2877      2.00000
    163       1.3291      2.00000
    164       3.6362      0.00000
    165       4.5922      0.00000
    166       4.6143      0.00000
    167       4.8982      0.00000
    168       4.9486      0.00000
    169       5.0306      0.00000
```

Pattern 3, reversed: 12 cycles, energy −1085.2789 eV, root mean square force 0.313 eV/Å.

```
 k-point     2 :       0.3333    0.3333   -0.5000
  band No.  band energies     occupation
    158       1.0459      2.00000
    159       1.1123      2.00000
    160       1.1597      2.00000
    161       1.2586      2.00000
    162       1.3061      2.00000
    163       1.3882      2.00000
    164       4.0458      0.00000
    165       4.6028      0.00000
    166       4.7415      0.00000
    167       4.8389      0.00000
    168       4.9374      0.00000
    169       5.0499      0.00000
 k-point     3 :      -0.3333    0.3333    0.0000
  band No.  band energies     occupation
    158       1.0514      2.00000
    159       1.1073      2.00000
    160       1.1771      2.00000
    161       1.2103      2.00000
    162       1.2665      2.00000
    163       1.3655      2.00000
    164       3.9913      0.00000
    165       4.6371      0.00000
    166       4.7546      0.00000
    167       4.8832      0.00000
    168       5.0231      0.00000
    169       5.1632      0.00000
```

| Pattern | Separation, forward (eV) | Reversed (eV) | Their mean (eV) | Less that at rest (meV) | Valence edge's shift (meV) | Conduction edge's shift (meV) |
| --- | --- | --- | --- | --- | --- | --- |
| 1 | 2.4255 | 2.3267 | 2.3761 | −187.0 | +168.8 | −18.1 |
| 2 | 2.3755 | 2.3301 | 2.3528 | −210.3 | +168.8 | −41.5 |
| 3 | 2.2451 | 2.6031 | 2.4241 | −139.0 | +122.3 | −16.7 |

The mean shift of the gap is −178.8 meV, with a standard error of 21.0 meV over the 3 patterns.

### Wider groups of levels

Displacements also make the edge's levels repel those a little further out. That narrows the gap in the real crystal too, but a supercell holds only a few of those levels, and one that happens to lie close can push far too hard. In a flat band the outermost level is also just that of the site which the displacements favour most. The mean of a wider group, cut off at the widest spacing between 0.15 and 0.35 eV from the edge, has none of these effects among its own levels, real or not, though it keeps those with deeper ones, and may take in other bands that move differently. Its difference from the edge's own shift is counted as an error. In the main supercell the wide groups have 4 and 1 of the valence and conduction levels, whose means lie 2.6427 eV apart at rest.

| Supercell | T (K) | Pattern | Separation, forward (eV) | Reversed (eV) | Their mean less that at rest (meV) |
| --- | --- | --- | --- | --- | --- |
| Main | 0 | 1 | 2.6646 | 2.5931 | −13.9 |
| Main | 0 | 2 | 2.6427 | 2.6037 | −19.5 |
| Main | 0 | 3 | 2.5410 | 2.7173 | −13.6 |
| Main | 150 | 1 | 2.6571 | 2.5295 | −49.5 |
| Main | 150 | 2 | 2.5630 | 2.5539 | −84.3 |
| Main | 150 | 3 | 2.4485 | 2.7171 | −59.9 |
| Main | 300 | 1 | 2.5973 | 2.4677 | −110.3 |
| Main | 300 | 2 | 2.4887 | 2.4754 | −160.7 |
| Main | 300 | 3 | 2.3214 | 2.7131 | −125.5 |

### The amplitudes against DFT's forces

The displaced supercells also test the amplitudes. DFT's forces F do the work W = −F·u against the displacements u, which for harmonic motion is twice the energy E above rest. So 2E − W/2 is the quadratic part of DFT's energy, which should equal the potential's harmonic energy, and W/2 − E is the quartic part.

| T (K) | Pattern | Potential's harmonic energy (eV) | E, mean of the pair (eV) | W, mean of the pair (eV) | Quadratic part (eV) | Quartic part (eV) |
| --- | --- | --- | --- | --- | --- | --- |
| 0 | 1 | 0.251 | 0.246 | 0.495 | 0.245 | 0.001 |
| 0 | 2 | 0.251 | 0.251 | 0.503 | 0.250 | 0.001 |
| 0 | 3 | 0.251 | 0.249 | 0.501 | 0.248 | 0.001 |
| 150 | 1 | 0.732 | 0.779 | 1.689 | 0.713 | 0.066 |
| 150 | 2 | 0.732 | 0.776 | 1.616 | 0.745 | 0.032 |
| 150 | 3 | 0.732 | 0.762 | 1.585 | 0.731 | 0.031 |
| 300 | 1 | 1.385 | 1.621 | 3.837 | 1.324 | 0.297 |
| 300 | 2 | 1.385 | 1.540 | 3.334 | 1.414 | 0.127 |
| 300 | 3 | 1.385 | 1.506 | 3.258 | 1.384 | 0.123 |

The mean work over twice the potential's mean harmonic energy is r = 0.995 at 0 K, r = 1.113 at 150 K and r = 1.255 at 300 K. A ratio above 1, from either part, means that DFT's own amplitudes would be smaller. Their squares, and with them the shift, go as 1/√r at 0 K and nearer to 1/r when warm.

### Along molecular dynamics at 300 K

Harmonic displacements can strain bonds that real motion would keep, both because they run in straight lines and because the potential's modes are laid on DFT's positions, which aren't quite its own. As a check, the main supercell was also run by classical Langevin dynamics in PET-MAD at the static lattice, in steps of 3 fs. Every atom was given a mass of 30 u, which leaves classical averages over positions unchanged. This has the potential's full anharmonicity, and no zero-point motion. The shifts are measured from the potential's own structure at rest, which cancels part of its error in the structure. In DFT that structure lies +0.003 eV from the one used above, with a root mean square force of 0.025 eV/Å, and its levels were:

```
 k-point     2 :       0.3333    0.3333   -0.5000
  band No.  band energies     occupation
    158       0.9789      2.00000
    159       0.9851      2.00000
    160       1.1030      2.00000
    161       1.1182      2.00000
    162       1.2081      2.00000
    163       1.2513      2.00000
    164       3.9099      0.00000
    165       4.5141      0.00000
    166       4.6412      0.00000
    167       4.8652      0.00000
    168       4.9298      0.00000
    169       5.1170      0.00000
 k-point     3 :      -0.3333    0.3333    0.0000
  band No.  band energies     occupation
    158       0.9891      2.00000
    159       1.0173      2.00000
    160       1.0651      2.00000
    161       1.1181      2.00000
    162       1.1532      2.00000
    163       1.1694      2.00000
    164       3.8268      0.00000
    165       4.6266      0.00000
    166       4.8326      0.00000
    167       4.9027      0.00000
    168       4.9716      0.00000
    169       5.0598      0.00000
```

Its gap is 2.5755 eV, +12.4 meV from that of DFT's structure. As above, the valence edge is the mean of 1 and the conduction edge of 1 of its levels, and their separation is 3.8268 − 1.2513 = 2.5755 eV.

Snapshot 1, at 3 ps:

```
 k-point     2 :       0.3333    0.3333   -0.5000
  band No.  band energies     occupation
    158       1.0387      2.00000
    159       1.0959      2.00000
    160       1.1294      2.00000
    161       1.1824      2.00000
    162       1.2778      2.00000
    163       1.3180      2.00000
    164       3.9550      0.00000
    165       4.6150      0.00000
    166       4.7529      0.00000
    167       4.8624      0.00000
    168       4.9606      0.00000
    169       5.0596      0.00000
 k-point     3 :      -0.3333    0.3333    0.0000
  band No.  band energies     occupation
    158       1.0293      2.00000
    159       1.0804      2.00000
    160       1.1421      2.00000
    161       1.1703      2.00000
    162       1.2492      2.00000
    163       1.3118      2.00000
    164       3.9103      0.00000
    165       4.6530      0.00000
    166       4.8564      0.00000
    167       4.9074      0.00000
    168       5.0203      0.00000
    169       5.0648      0.00000
```

Snapshot 2, at 4.2 ps:

```
 k-point     2 :       0.3333    0.3333   -0.5000
  band No.  band energies     occupation
    158       1.0481      2.00000
    159       1.1124      2.00000
    160       1.1625      2.00000
    161       1.2176      2.00000
    162       1.3407      2.00000
    163       1.3745      2.00000
    164       3.9436      0.00000
    165       4.5572      0.00000
    166       4.6609      0.00000
    167       4.8968      0.00000
    168       4.9467      0.00000
    169       5.1415      0.00000
 k-point     3 :      -0.3333    0.3333    0.0000
  band No.  band energies     occupation
    158       1.0623      2.00000
    159       1.1250      2.00000
    160       1.2079      2.00000
    161       1.2402      2.00000
    162       1.3061      2.00000
    163       1.3384      2.00000
    164       3.9388      0.00000
    165       4.6509      0.00000
    166       4.7929      0.00000
    167       4.9300      0.00000
    168       4.9687      0.00000
    169       5.0650      0.00000
```

Snapshot 3, at 5.4 ps:

```
 k-point     2 :       0.3333    0.3333   -0.5000
  band No.  band energies     occupation
    158       1.0557      2.00000
    159       1.1509      2.00000
    160       1.1833      2.00000
    161       1.2388      2.00000
    162       1.3002      2.00000
    163       1.3397      2.00000
    164       3.8188      0.00000
    165       4.5092      0.00000
    166       4.5286      0.00000
    167       4.7130      0.00000
    168       4.8460      0.00000
    169       5.0580      0.00000
 k-point     3 :      -0.3333    0.3333    0.0000
  band No.  band energies     occupation
    158       1.1116      2.00000
    159       1.1334      2.00000
    160       1.1553      2.00000
    161       1.1881      2.00000
    162       1.2329      2.00000
    163       1.2838      2.00000
    164       3.7414      0.00000
    165       4.4903      0.00000
    166       4.7261      0.00000
    167       4.8306      0.00000
    168       4.9426      0.00000
    169       5.0408      0.00000
```

Snapshot 4, at 6.6 ps:

```
 k-point     2 :       0.3333    0.3333   -0.5000
  band No.  band energies     occupation
    158       1.0898      2.00000
    159       1.1452      2.00000
    160       1.1823      2.00000
    161       1.2081      2.00000
    162       1.3049      2.00000
    163       1.3711      2.00000
    164       3.8318      0.00000
    165       4.4937      0.00000
    166       4.6198      0.00000
    167       4.8031      0.00000
    168       4.9786      0.00000
    169       5.1358      0.00000
 k-point     3 :      -0.3333    0.3333    0.0000
  band No.  band energies     occupation
    158       1.1144      2.00000
    159       1.1463      2.00000
    160       1.2091      2.00000
    161       1.2446      2.00000
    162       1.2611      2.00000
    163       1.3386      2.00000
    164       3.7709      0.00000
    165       4.6588      0.00000
    166       4.7996      0.00000
    167       4.8686      0.00000
    168       4.9614      0.00000
    169       5.0687      0.00000
```

Snapshot 5, at 7.8 ps:

```
 k-point     2 :       0.3333    0.3333   -0.5000
  band No.  band energies     occupation
    158       1.0494      2.00000
    159       1.1086      2.00000
    160       1.1464      2.00000
    161       1.2129      2.00000
    162       1.2749      2.00000
    163       1.3743      2.00000
    164       4.0019      0.00000
    165       4.4665      0.00000
    166       4.6485      0.00000
    167       4.8381      0.00000
    168       4.9210      0.00000
    169       5.0590      0.00000
 k-point     3 :      -0.3333    0.3333    0.0000
  band No.  band energies     occupation
    158       1.0766      2.00000
    159       1.0902      2.00000
    160       1.1582      2.00000
    161       1.1985      2.00000
    162       1.2442      2.00000
    163       1.2875      2.00000
    164       3.9403      0.00000
    165       4.5589      0.00000
    166       4.8345      0.00000
    167       4.8539      0.00000
    168       4.9469      0.00000
    169       5.0610      0.00000
```

Snapshot 6, at 9 ps:

```
 k-point     2 :       0.3333    0.3333   -0.5000
  band No.  band energies     occupation
    158       1.0424      2.00000
    159       1.0642      2.00000
    160       1.0947      2.00000
    161       1.1573      2.00000
    162       1.2360      2.00000
    163       1.3492      2.00000
    164       3.8059      0.00000
    165       4.4902      0.00000
    166       4.8243      0.00000
    167       4.8795      0.00000
    168       5.0192      0.00000
    169       5.1034      0.00000
 k-point     3 :      -0.3333    0.3333    0.0000
  band No.  band energies     occupation
    158       1.0228      2.00000
    159       1.0660      2.00000
    160       1.1311      2.00000
    161       1.1691      2.00000
    162       1.1951      2.00000
    163       1.2492      2.00000
    164       3.7679      0.00000
    165       4.7041      0.00000
    166       4.7800      0.00000
    167       4.9186      0.00000
    168       4.9769      0.00000
    169       5.1315      0.00000
```

Snapshot 7, at 10.2 ps:

```
 k-point     2 :       0.3333    0.3333   -0.5000
  band No.  band energies     occupation
    158       1.0644      2.00000
    159       1.0943      2.00000
    160       1.1153      2.00000
    161       1.1692      2.00000
    162       1.2848      2.00000
    163       1.3617      2.00000
    164       3.7418      0.00000
    165       4.5256      0.00000
    166       4.7231      0.00000
    167       4.8779      0.00000
    168       4.9657      0.00000
    169       5.0813      0.00000
 k-point     3 :      -0.3333    0.3333    0.0000
  band No.  band energies     occupation
    158       1.0583      2.00000
    159       1.1077      2.00000
    160       1.1312      2.00000
    161       1.1918      2.00000
    162       1.2858      2.00000
    163       1.3579      2.00000
    164       3.6894      0.00000
    165       4.6512      0.00000
    166       4.7924      0.00000
    167       4.8693      0.00000
    168       4.9966      0.00000
    169       5.0667      0.00000
```

Snapshot 8, at 11.4 ps:

```
 k-point     2 :       0.3333    0.3333   -0.5000
  band No.  band energies     occupation
    158       1.0632      2.00000
    159       1.1149      2.00000
    160       1.1694      2.00000
    161       1.1936      2.00000
    162       1.2710      2.00000
    163       1.2948      2.00000
    164       4.0941      0.00000
    165       4.4637      0.00000
    166       4.7126      0.00000
    167       4.7474      0.00000
    168       4.9225      0.00000
    169       5.0335      0.00000
 k-point     3 :      -0.3333    0.3333    0.0000
  band No.  band energies     occupation
    158       1.0900      2.00000
    159       1.1233      2.00000
    160       1.1546      2.00000
    161       1.1799      2.00000
    162       1.2360      2.00000
    163       1.2781      2.00000
    164       4.0394      0.00000
    165       4.4296      0.00000
    166       4.7753      0.00000
    167       4.8396      0.00000
    168       4.9582      0.00000
    169       5.0506      0.00000
```

| Snapshot | Potential's energy above rest (eV) | DFT's (eV) | Valence edge (eV) | Conduction edge (eV) | Shift of their separation (meV) | The same by the wide groups (meV) |
| --- | --- | --- | --- | --- | --- | --- |
| 1 | 1.023 | 1.028 | 1.3180 | 3.9103 | +16.8 | +26.7 |
| 2 | 1.761 | 1.736 | 1.3745 | 3.9388 | −11.2 | +8.3 |
| 3 | 1.061 | 1.044 | 1.3397 | 3.7414 | −173.8 | −180.7 |
| 4 | 1.588 | 1.570 | 1.3711 | 3.7709 | −175.7 | −152.3 |
| 5 | 1.150 | 1.137 | 1.3743 | 3.9403 | −9.5 | +31.5 |
| 6 | 1.220 | 1.258 | 1.3492 | 3.7679 | −156.8 | −98.0 |
| 7 | 1.755 | 1.709 | 1.3617 | 3.6894 | −247.8 | −200.0 |
| 8 | 1.257 | 1.295 | 1.2948 | 4.0394 | +169.1 | +150.5 |

The mean shift is −73.6 meV, with a standard error of 48.7 meV over the 8 snapshots. The wide groups, of 4 and 1 levels, give −51.7 meV, and that difference, the standard error and the difference between the two gaps at rest make an error bar of 54.8 meV in quadrature. DFT's mean energy above rest is 1.00 times the potential's. In the snapshots the root mean square displacements along one axis are 15.4 pm for Mg, 17.9 pm for Rb, 15.8 pm for I, 17.3 pm for Hg and 18.4 pm for Tl, and the farthest that any atom lies from its site is 0.67 Å.

### Polar waves longer than the supercell

A periodic supercell holds no wave longer than itself, and so misses the long-range field of those longitudinal optical phonons, which binds a free electron and a free hole. That part is added by Fröhlich's model, to lowest order, over a sphere of wave vectors with the volume of the supercell's zone. Its radius is q = (6π²/1405)^(1/3) = 0.3480 Å⁻¹. A phonon of energy ħω and strength s moves an edge of mass m into the gap by s (e²k/π) [(n + 1) arctan(q/k) + (n/2) ln|(q − k)/(q + k)|], where k = √(2mω/ħ), n is its Bose occupation and e² = 14.400 eV Å. The second term, for absorption, works against the first, so this part need not grow on warming. Its singularity at q = k is rounded off over a tenth of k.

The phonons and strengths are the poles of the inverse of the direction-averaged permittivity, from this structure's Born charges, modes at Γ and electronic permittivity, ε∞ = 4.829. Those three are taken from the calculation of the permittivity and Born charges, by perturbation theory and finite displacements. The strengths add up to 0.1453, which is 1/ε∞ less the inverse of the static permittivity. The bands' curvatures are second differences of VASP's r²SCAN levels in the relaxed structure, at each edge and 0.05 Å⁻¹ to either side of it:

| Inverse mass (1/mₑ) | Along x | Along y | Along z |
| --- | --- | --- | --- |
| Holes | 0.745 | 0.693 | 0.199 |
| Electrons | 1.795 | 1.286 | 0.063 |

The masses are the inverses of these, and are capped at 50 electron masses. An inverse mass under 0.1 means that the level moves by under 1 meV over that step, or the wrong way, so it shows little more than that the band is flat there. The formula is averaged over 400 directions d, along each of which the inverse mass is the sum of d²/m over x, y and z.

| Phonon (meV) | Strength s | Hole at 0 K (meV) | Electron at 0 K (meV) | Hole at 150 K (meV) | Electron at 150 K (meV) | Hole at 300 K (meV) | Electron at 300 K (meV) |
| --- | --- | --- | --- | --- | --- | --- | --- |
| 2.07 | 0.0019 | 0.4 | 0.3 | 2.6 | 2.1 | 5.0 | 4.1 |
| 2.32 | 0.0004 | 0.1 | 0.1 | 0.5 | 0.4 | 1.0 | 0.8 |
| 2.60 | 0.0002 | 0.0 | 0.0 | 0.2 | 0.2 | 0.4 | 0.4 |
| 2.73 | 0.0010 | 0.3 | 0.2 | 1.2 | 1.0 | 2.3 | 1.9 |
| 2.96 | 0.0008 | 0.2 | 0.2 | 1.0 | 0.8 | 1.8 | 1.5 |
| 3.18 | 0.0001 | 0.0 | 0.0 | 0.1 | 0.1 | 0.2 | 0.2 |
| 3.40 | 0.0005 | 0.1 | 0.1 | 0.5 | 0.4 | 1.0 | 0.8 |
| 3.41 | 0.0005 | 0.1 | 0.1 | 0.6 | 0.4 | 1.0 | 0.8 |
| 3.55 | 0.0001 | 0.0 | 0.0 | 0.1 | 0.1 | 0.2 | 0.2 |
| 3.65 | 0.0003 | 0.1 | 0.1 | 0.3 | 0.2 | 0.6 | 0.5 |
| 3.80 | 0.0002 | 0.1 | 0.0 | 0.2 | 0.2 | 0.4 | 0.3 |
| 3.84 | 0.0003 | 0.1 | 0.1 | 0.3 | 0.2 | 0.5 | 0.4 |
| 4.13 | 0.0004 | 0.1 | 0.1 | 0.4 | 0.4 | 0.8 | 0.6 |
| 4.37 | 0.0004 | 0.1 | 0.1 | 0.4 | 0.4 | 0.8 | 0.6 |
| 4.46 | 0.0008 | 0.3 | 0.2 | 0.8 | 0.7 | 1.5 | 1.2 |
| 4.68 | 0.0008 | 0.2 | 0.2 | 0.7 | 0.6 | 1.3 | 1.1 |
| 4.79 | 0.0019 | 0.6 | 0.5 | 1.8 | 1.5 | 3.3 | 2.7 |
| 4.86 | 0.0005 | 0.2 | 0.1 | 0.5 | 0.4 | 1.0 | 0.8 |
| 5.04 | 0.0003 | 0.1 | 0.1 | 0.3 | 0.2 | 0.5 | 0.4 |
| 5.21 | 0.0018 | 0.6 | 0.5 | 1.7 | 1.4 | 3.1 | 2.5 |
| 5.25 | 0.0021 | 0.7 | 0.6 | 2.0 | 1.6 | 3.6 | 2.9 |
| 5.35 | 0.0001 | 0.0 | 0.0 | 0.1 | 0.1 | 0.2 | 0.2 |
| 5.43 | 0.0002 | 0.1 | 0.1 | 0.2 | 0.2 | 0.4 | 0.3 |
| 5.51 | 0.0023 | 0.8 | 0.6 | 2.1 | 1.7 | 3.8 | 3.1 |
| 5.59 | 0.0003 | 0.1 | 0.1 | 0.3 | 0.2 | 0.5 | 0.4 |
| 5.61 | 0.0003 | 0.1 | 0.1 | 0.3 | 0.2 | 0.5 | 0.4 |
| 5.83 | 0.0002 | 0.1 | 0.1 | 0.2 | 0.2 | 0.3 | 0.3 |
| 5.97 | 0.0045 | 1.6 | 1.3 | 4.0 | 3.3 | 7.1 | 5.8 |
| 6.18 | 0.0003 | 0.1 | 0.1 | 0.2 | 0.2 | 0.4 | 0.3 |
| 6.19 | 0.0003 | 0.1 | 0.1 | 0.2 | 0.2 | 0.4 | 0.3 |
| 6.25 | 0.0009 | 0.3 | 0.3 | 0.8 | 0.6 | 1.3 | 1.1 |
| 6.51 | 0.0007 | 0.3 | 0.2 | 0.6 | 0.5 | 1.1 | 0.9 |
| 6.77 | 0.0008 | 0.3 | 0.2 | 0.7 | 0.5 | 1.1 | 0.9 |
| 6.87 | 0.0031 | 1.2 | 1.0 | 2.7 | 2.2 | 4.6 | 3.7 |
| 6.93 | 0.0011 | 0.4 | 0.3 | 0.9 | 0.7 | 1.6 | 1.3 |
| 7.15 | 0.0020 | 0.8 | 0.6 | 1.7 | 1.4 | 3.0 | 2.4 |
| 7.31 | 0.0037 | 1.4 | 1.2 | 3.1 | 2.5 | 5.3 | 4.3 |
| 7.84 | 0.0002 | 0.1 | 0.1 | 0.1 | 0.1 | 0.2 | 0.2 |
| 7.89 | 0.0001 | 0.1 | 0.0 | 0.1 | 0.1 | 0.2 | 0.2 |
| 8.11 | 0.0008 | 0.3 | 0.3 | 0.6 | 0.5 | 1.0 | 0.8 |
| 8.15 | 0.0037 | 1.5 | 1.3 | 3.1 | 2.5 | 5.1 | 4.2 |
| 8.25 | 0.0001 | 0.0 | 0.0 | 0.1 | 0.1 | 0.1 | 0.1 |
| 8.47 | 0.0020 | 0.9 | 0.7 | 1.6 | 1.3 | 2.7 | 2.2 |
| 8.50 | 0.0056 | 2.4 | 1.9 | 4.5 | 3.7 | 7.6 | 6.2 |
| 8.58 | 0.0021 | 0.9 | 0.7 | 1.7 | 1.4 | 2.8 | 2.3 |
| 8.66 | 0.0010 | 0.4 | 0.4 | 0.8 | 0.7 | 1.4 | 1.1 |
| 8.92 | 0.0025 | 1.1 | 0.9 | 2.0 | 1.6 | 3.2 | 2.6 |
| 9.02 | 0.0018 | 0.8 | 0.6 | 1.4 | 1.2 | 2.4 | 1.9 |
| 9.06 | 0.0056 | 2.4 | 1.9 | 4.4 | 3.6 | 7.2 | 5.9 |
| 9.21 | 0.0004 | 0.2 | 0.1 | 0.3 | 0.3 | 0.5 | 0.4 |
| 9.25 | 0.0197 | 8.6 | 7.0 | 15.6 | 12.7 | 25.5 | 20.9 |
| 9.31 | 0.0030 | 1.3 | 1.1 | 2.4 | 1.9 | 3.9 | 3.2 |
| 9.43 | 0.0135 | 5.9 | 4.8 | 10.6 | 8.6 | 17.2 | 14.1 |
| 9.59 | 0.0006 | 0.3 | 0.2 | 0.5 | 0.4 | 0.7 | 0.6 |
| 9.81 | 0.0047 | 2.1 | 1.7 | 3.7 | 3.0 | 5.9 | 4.9 |
| 10.68 | 0.0181 | 8.4 | 6.8 | 13.8 | 11.3 | 22.0 | 18.0 |
| 14.37 | 0.0002 | 0.1 | 0.1 | 0.1 | 0.1 | 0.2 | 0.2 |
| 17.42 | 0.0034 | 2.0 | 1.6 | 2.5 | 2.0 | 3.5 | 2.9 |
| 29.09 | 0.0051 | 3.5 | 2.9 | 3.8 | 3.1 | 4.7 | 3.9 |
| 30.75 | 0.0004 | 0.3 | 0.2 | 0.3 | 0.3 | 0.4 | 0.3 |
| 31.03 | 0.0005 | 0.4 | 0.3 | 0.4 | 0.3 | 0.5 | 0.4 |
| 31.66 | 0.0040 | 2.8 | 2.3 | 3.0 | 2.5 | 3.6 | 3.0 |
| 31.97 | 0.0004 | 0.3 | 0.2 | 0.3 | 0.2 | 0.3 | 0.3 |
| 34.69 | 0.0012 | 0.9 | 0.8 | 1.0 | 0.8 | 1.1 | 0.9 |
| 35.78 | 0.0086 | 6.4 | 5.3 | 6.7 | 5.5 | 7.8 | 6.4 |
| Sum | 0.1453 | 66.4 | 54.0 | 119.8 | 97.8 | 193.7 | 158.4 |

Both edges move into the gap, so its shift is minus their sum. A band isn't parabolic over the whole sphere, so the sum is repeated with every mass halved and doubled, and the larger change is its error bar.

| T (K) | Shift of the gap (meV) | With the masses halved | Doubled | Error bar |
| --- | --- | --- | --- | --- |
| 0 | −120.4 | −89.3 | −159.4 | 38.9 |
| 150 | −217.6 | −164.2 | −279.2 | 61.5 |
| 300 | −352.1 | −268.5 | −443.1 | 91.0 |

Fröhlich's coupling constant, the sum of s e²k/2ħω averaged over directions, is 7.94 for holes and 6.36 for electrons with these masses. The carriers' calculation uses its own bands' thermally averaged masses and one effective phonon, so its constants differ.

### Thermal expansion

The supercells keep the static lattice. In the calculation of compression and biaxial strain, VASP's relaxations under pressure changed this polymorph's gap by dE/d ln V = 2.51 eV. The calculation of thermal expansion and heat capacity works to first order in the phonons' Grüneisen tensors, in the structure search's learned potential, which isn't PET-MAD. It gave the volume's expansion coefficient, in 10⁻⁶/K, as 126.1 at 100 K, 131.3 at 200 K and 132.4 at 300 K. That is joined by straight lines from zero at 0 K and integrated. This leaves out the expansion by zero-point motion, and takes the cell to swell in the shape in which it shrinks under pressure.

| T (K) | ΔV/V | Shift of the gap (meV) |
| --- | --- | --- |
| 150 | 0.01267 | 2.51 eV × 0.01267 = +31.8 |
| 300 | 0.03236 | 2.51 eV × 0.03236 = +81.2 |

### Error bars and the sum

The sampling error is the standard error over the patterns. The error from the choice of levels is the difference from the wide groups' mean shifts, of −15.7 meV at 0 K, −64.6 meV at 150 K and −132.2 meV at 300 K. The error from the amplitudes is the shift times |1/√r − 1| at 0 K, and times |1/r − 1| above.

| T (K) | Sampling (meV) | Choice of levels (meV) | Supercell's size, by the wider groups (meV) | Amplitudes (meV) | In quadrature (meV) | DFT's restoring work over the harmonic one |
| --- | --- | --- | --- | --- | --- | --- |
| 0 | 5.7 | 8.0 | not tested | 0.1 | 9.9 | 1.00 |
| 150 | 12.5 | 28.5 | not tested | 9.5 | 32.5 | 1.11 |
| 300 | 21.0 | 46.6 | not tested | 36.3 | 62.7 | 1.25 |

The parts add up as follows, and their bars in quadrature.

| T (K) | In the supercell (meV) | By longer polar waves (meV) | By expansion (meV) | In all (meV) |
| --- | --- | --- | --- | --- |
| 0 | −24 ± 10 | −120 ± 39 | 0 | −144 ± 40 |
| 150 | −93 ± 33 | −218 ± 62 | +32 | −279 ± 70 |
| 300 | −179 ± 63 | −352 ± 91 | +81 | −450 ± 111 |
| 300, by classical dynamics | −74 ± 55 | −352 ± 91 | +81 | −345 ± 106 |

Between 150 and 300 K the slope is (−450 − (−279))/150 = −1.140 meV/K. The patterns' own slopes in the supercell are −0.590, −0.659 and −0.465 meV/K, with a standard error of 0.057. The errors from the levels, the size and the amplitudes change between those temperatures by 0.121, 0.000 and 0.179 meV/K, and all four in quadrature give ±0.223 meV/K.

If one phonon of energy E did it all, the supercell's shift would be A coth(E/2kT). A least-squares fit to the three temperatures gives A = −23.9 meV and E = 6.9 meV, and misses by at most 1.7 meV. Fitted one at a time, the patterns give 8.8, 6.8 and 4.6 meV, a standard error of 1.2. Fitted in the same way, the wider groups of levels give 6.1. The supercell's mean phonon has 9.6 meV.

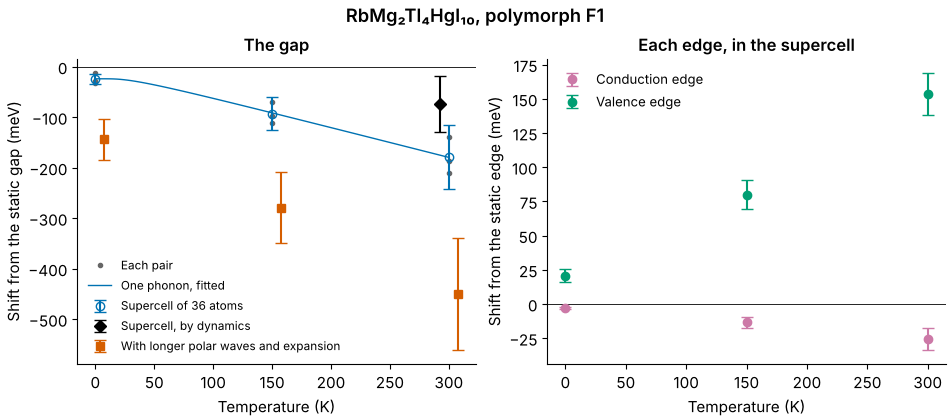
The gap's shift from its value with the atoms at rest, with its error bars (left), and each edge's shift in the main supercell, with its standard error (right). Points of one temperature are set a little apart. The diamond is measured from the potential's own structure at rest.

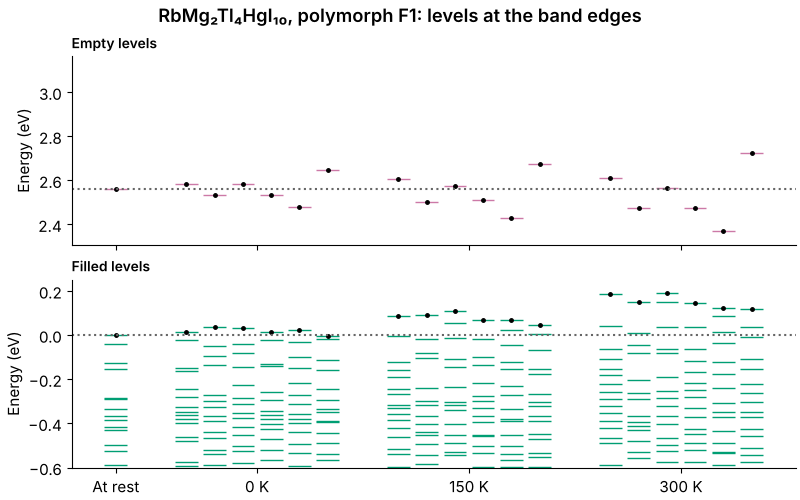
The levels at each band edge's wave vector in the main supercell, at rest and in each displaced arrangement that is used, measured from the highest filled level at rest. Black dots are the means that stand for the edges, and the dotted lines are those at rest.

### Limits

No bar covers the functional's error in the coupling, or the error of the expansion's part. Self-trapping and spin–orbit coupling are left out. Each edge is followed at one wave vector, and another may pass it.

With spin–orbit coupling this polymorph's edges, and their masses, may not be those followed here, which no bar covers.

At 300 K DFT's restoring work is over 1.25 times the harmonic one. The amplitudes' error is then one-sided, towards a smaller shift.

The row by dynamics has 8 snapshots of the potential's anharmonic motion, in which DFT's energy above rest is 1.00 times the potential's and atoms lie up to 0.67 Å from their sites. It is measured from the potential's own structure, whose gap is 2.575 eV and on which DFT's root mean square force is 0.02 eV/Å. Its bar covers that gap's difference from DFT's structure's, sampling and the choice of levels. It lacks the supercell's zero-point motion, so it can't be set against the row at 0 K.

Fröhlich's coupling constant is 7.9 for holes and 6.4 for electrons, from the masses at the very edges and summed over all polar phonons (thermally averaged masses and one effective phonon, as used for mobility, give other values). The longer polar waves are taken only to lowest order, which no bar covers.

The longer polar waves' part is for a free electron and a free hole, and would be smaller for a bound pair. Its bar is from halving and doubling the masses.

The expansion by zero-point motion is left out.

Harmonic motion would pass 25 pm at 600 K, so no harmonic displacements were made above 300 K.

Of the two rows at 300 K the harmonic one is the main result, as it has the zero-point motion, and the one by dynamics is a check on it.

### Wall time and hardware

Phonons by finite displacements in PET-MAD, supercells of 36 atoms: 27 s of wall time on 16 virtual x86-64 CPUs (AMD EPYC), loading included
Molecular dynamics in PET-MAD, 36 atoms, 3800 steps: 286 s of wall time on 16 virtual x86-64 CPUs (Intel(R) Xeon(R) Processor), loading included

Further known sources of error: the mesh of k-points or wave vectors.

## Ion migration in RbMg2Tl4HgI10, polymorph F1

Barriers to a vacancy's hops by the climbing-image nudged elastic band, and its diffusion by molecular dynamics, in a learned interatomic potential that is given the cell's charge. It asks whether any ion moves easily enough to conduct. Only single vacancies are followed. Interstitials, the cost of making a vacancy, its trapping by dopants, grain boundaries and electronic conduction are left out, and the nuclei are classical. Runs with vacancies were made only for I, which needn't be the most mobile ion. No barrier was checked in DFT.

Polymorph F1 has several orderings. Those run were F1-1 (72%) and F1-2 (27%), with the shares that they stand for at 300 K, by which the averages are weighted. No run is long enough for the orderings to come to equilibrium, so each keeps the one that it began with unless atoms are seen to move.

### Ordering F1-1

#### The cell

The hops below are between the numbered atoms of the cell as the potential relaxed it.

Relaxed again in the learned potential, the cell has 36 atoms, with a = 10.458, b = 10.476 and c = 12.774 Å, α = 90.0°, β = 90.0° and γ = 104.1°. Its volume is 37.714 Å³ per atom, 3.3% less than in r²SCAN+rVV10. This is the smallest cell with its shortest edges, and all directions below refer to it.

(This table is printed above, under “Molecular dynamics of RbMg2Tl4HgI10, polymorph F1”.)

#### Hops of an I vacancy

Taking out one I ion leaves a cell of charge +1, by the nominal charges, and that was given to the potential. The box was 2×2×1 cells, with 144 sites and a width of 12.8 Å. All energies are differences at one charge. In P2 the cell's 20 I sites are of 10 kinds, with 68 distinct hops of up to 6.5 Å. The shortest, and any others needed to join the sites, were calculated, 48 in all. A longer hop, or a way through another element's sites, can be easier, so the barriers below are upper bounds in that respect.

For each hop both ends were relaxed, and a band of seven images between them was relaxed with its highest image climbing to the saddle, until no nudged force was over 0.03 eV/Å. Each band follows, with the moving ion's fractional coordinates. Energies are measured from the lowest point of all the bands, which is the vacancy's lowest form and can lie between two sites. A band can settle on a ridge or fail to converge, so those that failed, and those within 0.25 eV of the highest crossing, were tried twice more from other starts. The lowest is kept.

Hop 1 takes the ion from the site of atom 21 in cell [0 0 0] to that of atom 12. At the highest image its neighbours are Tl at 3.13, Tl at 3.22, Tl at 3.26, I at 3.99, I at 4.11, I at 4.25 Å.

| Path (Å) | x | y | z | Energy (eV) |
| --- | --- | --- | --- | --- |
| 0.00 | 0.620 | 0.836 | 0.906 | 0.423 |
| 0.83 | 0.624 | 0.830 | 0.894 | 0.517 |
| 1.65 | 0.607 | 0.828 | 0.900 | 0.970 |
| 2.47 | 0.564 | 0.817 | 0.920 | 1.079 |
| 3.30 | 0.495 | 0.792 | 0.940 | 1.257 |
| 4.12 | 0.421 | 0.769 | 0.961 | 1.342 |
| 5.17 | 0.332 | 0.754 | 0.981 | 1.244 |
| 6.22 | 0.274 | 0.766 | 0.987 | 1.020 |
| 7.27 | 0.251 | 0.761 | 0.988 | 0.794 |

Hop 2 takes the ion from the site of atom 18 in cell [0 0 0] to that of atom 16. At the highest image its neighbours are Mg at 2.76, Tl at 3.58, Rb at 3.66, Mg at 3.66, Tl at 3.67, I at 4.23 Å. The tries that converged had saddles at 0.892, 0.894 and 0.892 eV.

| Path (Å) | x | y | z | Energy (eV) |
| --- | --- | --- | --- | --- |
| 0.00 | 0.484 | 0.652 | 0.225 | 0.672 |
| 0.63 | 0.480 | 0.618 | 0.226 | 0.731 |
| 1.25 | 0.479 | 0.602 | 0.227 | 0.855 |
| 1.87 | 0.475 | 0.579 | 0.229 | 0.892 |
| 2.81 | 0.487 | 0.525 | 0.234 | 0.847 |
| 3.76 | 0.512 | 0.459 | 0.235 | 0.863 |
| 4.73 | 0.529 | 0.426 | 0.229 | 0.886 |
| 5.71 | 0.522 | 0.395 | 0.227 | 0.820 |
| 6.71 | 0.516 | 0.347 | 0.224 | 0.672 |

Hop 3 takes the ion from the site of atom 23 in cell [0 0 1] to that of atom 14. At the highest image its neighbours are Tl at 3.16, Tl at 3.19, I at 4.01, I at 4.01, I at 4.30, Tl at 4.63 Å.

| Path (Å) | x | y | z | Energy (eV) |
| --- | --- | --- | --- | --- |
| 0.00 | 0.841 | 0.620 | 1.067 | 0.424 |
| 1.10 | 0.835 | 0.636 | 1.089 | 0.640 |
| 2.21 | 0.842 | 0.613 | 1.068 | 1.194 |
| 3.32 | 0.828 | 0.535 | 1.025 | 1.357 |
| 4.43 | 0.797 | 0.439 | 0.998 | 1.455 |
| 5.33 | 0.769 | 0.358 | 0.989 | 1.362 |
| 6.23 | 0.761 | 0.293 | 0.988 | 1.151 |
| 7.13 | 0.765 | 0.260 | 0.987 | 0.763 |
| 8.03 | 0.758 | 0.246 | 0.987 | 0.688 |

Hop 4 takes the ion from the site of atom 19 in cell [0 0 0] to that of atom 8. At the highest image its neighbours are Mg at 2.74, Tl at 3.56, Rb at 3.61, Tl at 3.62, Mg at 3.71, I at 4.12 Å. The tries that converged had saddles at 0.758, 0.758 and 0.758 eV.

| Path (Å) | x | y | z | Energy (eV) |
| --- | --- | --- | --- | --- |
| 0.00 | 0.366 | 0.521 | 0.745 | 0.491 |
| 0.84 | 0.405 | 0.527 | 0.744 | 0.569 |
| 1.67 | 0.419 | 0.530 | 0.743 | 0.753 |
| 2.50 | 0.443 | 0.533 | 0.741 | 0.700 |
| 3.33 | 0.495 | 0.506 | 0.738 | 0.710 |
| 4.17 | 0.549 | 0.475 | 0.740 | 0.691 |
| 5.01 | 0.574 | 0.472 | 0.742 | 0.758 |
| 5.94 | 0.590 | 0.475 | 0.743 | 0.583 |
| 6.85 | 0.635 | 0.479 | 0.745 | 0.490 |

Hop 5 takes the ion from the site of atom 17 in cell [1 −1 0] to that of atom 15. At the highest image its neighbours are Mg at 2.75, Hg at 3.47, Rb at 3.52, Mg at 3.64, Tl at 3.67, Hg at 3.96 Å. The tries that converged had saddles at 0.806, 0.805 and 0.807 eV.

| Path (Å) | x | y | z | Energy (eV) |
| --- | --- | --- | --- | --- |
| 0.00 | 1.014 | -0.158 | 0.729 | 0.474 |
| 0.71 | 1.019 | -0.112 | 0.733 | 0.510 |
| 1.42 | 1.021 | -0.082 | 0.735 | 0.684 |
| 2.12 | 1.025 | -0.064 | 0.735 | 0.805 |
| 3.04 | 1.011 | -0.018 | 0.736 | 0.746 |
| 3.96 | 0.977 | 0.042 | 0.735 | 0.742 |
| 4.89 | 0.977 | 0.071 | 0.735 | 0.796 |
| 5.83 | 0.980 | 0.097 | 0.734 | 0.555 |
| 6.78 | 0.986 | 0.157 | 0.729 | 0.475 |

Hop 6 takes the ion from the site of atom 24 in cell [0 0 0] to that of atom 20. At the highest image its neighbours are Mg at 2.78, Mg at 3.56, Rb at 3.58, Rb at 3.65, Tl at 3.68, I at 4.20 Å. The tries that converged had saddles at 1.000, 1.003 and 1.143 eV.

| Path (Å) | x | y | z | Energy (eV) |
| --- | --- | --- | --- | --- |
| 0.00 | 0.657 | 0.839 | 0.586 | 0.543 |
| 1.12 | 0.679 | 0.815 | 0.547 | 0.839 |
| 2.23 | 0.698 | 0.792 | 0.514 | 1.000 |
| 3.03 | 0.715 | 0.773 | 0.501 | 0.941 |
| 3.83 | 0.758 | 0.730 | 0.487 | 0.961 |
| 4.64 | 0.781 | 0.710 | 0.468 | 0.968 |
| 5.45 | 0.798 | 0.696 | 0.448 | 0.802 |
| 6.26 | 0.817 | 0.678 | 0.423 | 0.468 |
| 7.06 | 0.842 | 0.654 | 0.390 | 0.369 |

Hop 7 takes the ion from the site of atom 25 in cell [0 0 −1] to that of atom 7. At the highest image its neighbours are Mg at 2.68, Hg at 3.57, Tl at 3.69, Tl at 4.15, Mg at 4.18, I at 4.25 Å. The tries that converged had saddles at 0.978, 0.979 and 0.979 eV.

| Path (Å) | x | y | z | Energy (eV) |
| --- | --- | --- | --- | --- |
| 0.00 | 0.362 | 0.160 | -0.111 | 0.689 |
| 1.05 | 0.349 | 0.175 | -0.082 | 0.859 |
| 2.10 | 0.324 | 0.195 | -0.047 | 0.880 |
| 3.17 | 0.301 | 0.213 | -0.031 | 0.757 |
| 4.24 | 0.253 | 0.258 | -0.009 | 0.801 |
| 5.32 | 0.201 | 0.321 | 0.010 | 0.821 |
| 6.40 | 0.181 | 0.346 | 0.043 | 0.978 |
| 7.22 | 0.169 | 0.358 | 0.067 | 0.922 |
| 8.03 | 0.159 | 0.363 | 0.084 | 0.793 |

Hop 8 takes the ion from the site of atom 16 in cell [0 0 1] to that of atom 14. At the highest image its neighbours are Tl at 3.16, Tl at 3.20, Tl at 3.26, I at 3.88, I at 3.93, I at 4.16 Å.

| Path (Å) | x | y | z | Energy (eV) |
| --- | --- | --- | --- | --- |
| 0.00 | 0.518 | 0.310 | 1.225 | 0.423 |
| 0.87 | 0.502 | 0.301 | 1.225 | 0.512 |
| 1.74 | 0.516 | 0.298 | 1.216 | 0.870 |
| 2.62 | 0.555 | 0.299 | 1.180 | 0.980 |
| 3.50 | 0.598 | 0.298 | 1.128 | 1.200 |
| 4.38 | 0.645 | 0.290 | 1.076 | 1.303 |
| 5.40 | 0.697 | 0.269 | 1.025 | 1.196 |
| 6.43 | 0.739 | 0.243 | 1.003 | 0.867 |
| 7.45 | 0.754 | 0.240 | 0.988 | 0.672 |

Hop 9 takes the ion from the site of atom 22 in cell [1 −1 0] to that of atom 9. At the highest image its neighbours are Mg at 2.77, Hg at 3.49, Rb at 3.53, Mg at 3.62, Tl at 3.77, Hg at 3.98 Å. The tries that converged had saddles at 0.961, 0.960 and 0.964 eV.

| Path (Å) | x | y | z | Energy (eV) |
| --- | --- | --- | --- | --- |
| 0.00 | 1.176 | -0.006 | 0.243 | 0.631 |
| 0.92 | 1.116 | -0.014 | 0.241 | 0.755 |
| 1.82 | 1.087 | -0.018 | 0.240 | 0.943 |
| 2.71 | 1.046 | -0.023 | 0.240 | 0.911 |
| 3.59 | 0.986 | 0.008 | 0.239 | 0.914 |
| 4.47 | 0.933 | 0.019 | 0.239 | 0.960 |
| 5.20 | 0.907 | 0.015 | 0.239 | 0.874 |
| 5.91 | 0.874 | 0.012 | 0.241 | 0.688 |
| 6.62 | 0.824 | 0.006 | 0.243 | 0.631 |

Hop 10 takes the ion from the site of atom 15 in cell [0 0 0] to that of atom 13. At the highest image its neighbours are Tl at 3.07, Tl at 3.23, Rb at 3.48, I at 3.96, I at 4.11, I at 4.25 Å. The tries that converged had saddles at 0.751, 0.751 and 0.751 eV.

| Path (Å) | x | y | z | Energy (eV) |
| --- | --- | --- | --- | --- |
| 0.00 | 0.977 | 0.189 | 0.717 | 0.000 |
| 0.80 | 0.993 | 0.194 | 0.716 | 0.077 |
| 1.60 | 0.982 | 0.195 | 0.709 | 0.479 |
| 2.39 | 0.948 | 0.193 | 0.686 | 0.543 |
| 3.16 | 0.914 | 0.199 | 0.642 | 0.677 |
| 3.93 | 0.873 | 0.206 | 0.595 | 0.751 |
| 4.67 | 0.833 | 0.215 | 0.552 | 0.675 |
| 5.41 | 0.796 | 0.225 | 0.514 | 0.526 |
| 6.16 | 0.764 | 0.240 | 0.492 | 0.472 |

Hop 11 takes the ion from the site of atom 19 in cell [0 0 0] to that of atom 12. At the highest image its neighbours are Tl at 3.11, Tl at 3.22, I at 3.82, I at 3.95, I at 4.23, I at 4.28 Å.

| Path (Å) | x | y | z | Energy (eV) |
| --- | --- | --- | --- | --- |
| 0.00 | 0.309 | 0.523 | 0.750 | 0.423 |
| 1.07 | 0.302 | 0.499 | 0.745 | 0.575 |
| 2.14 | 0.306 | 0.516 | 0.744 | 0.885 |
| 3.21 | 0.274 | 0.550 | 0.790 | 0.952 |
| 4.28 | 0.238 | 0.592 | 0.843 | 1.080 |
| 5.34 | 0.238 | 0.649 | 0.902 | 1.215 |
| 6.28 | 0.243 | 0.703 | 0.947 | 1.066 |
| 7.22 | 0.235 | 0.740 | 0.971 | 0.612 |
| 8.16 | 0.243 | 0.758 | 0.985 | 0.493 |

Hop 12 takes the ion from the site of atom 18 in cell [0 −1 0] to that of atom 9. At the highest image its neighbours are Mg at 2.65, Tl at 3.32, Tl at 3.36, I at 4.16, I at 4.30, I at 4.34 Å. The tries that converged had saddles at 0.922, 0.964 and 0.922 eV.

| Path (Å) | x | y | z | Energy (eV) |
| --- | --- | --- | --- | --- |
| 0.00 | 0.492 | -0.281 | 0.234 | 0.632 |
| 0.74 | 0.527 | -0.246 | 0.238 | 0.690 |
| 1.48 | 0.583 | -0.199 | 0.240 | 0.849 |
| 2.22 | 0.643 | -0.151 | 0.240 | 0.922 |
| 3.08 | 0.704 | -0.099 | 0.238 | 0.869 |
| 3.93 | 0.750 | -0.053 | 0.238 | 0.844 |
| 4.78 | 0.764 | -0.026 | 0.241 | 0.889 |
| 5.60 | 0.765 | -0.012 | 0.243 | 0.781 |
| 6.42 | 0.776 | 0.003 | 0.246 | 0.674 |

Hop 13 takes the ion from the site of atom 14 in cell [0 0 −1] to that of atom 9. At the highest image its neighbours are Hg at 2.68, Tl at 3.23, Tl at 3.32, I at 3.92, I at 4.08, I at 4.27 Å. The tries that converged had saddles at 0.962, 0.962 and 0.961 eV.

| Path (Å) | x | y | z | Energy (eV) |
| --- | --- | --- | --- | --- |
| 0.00 | 0.755 | 0.233 | -0.002 | 0.629 |
| 0.84 | 0.757 | 0.206 | 0.033 | 0.704 |
| 1.68 | 0.761 | 0.169 | 0.079 | 0.876 |
| 2.52 | 0.768 | 0.124 | 0.127 | 0.961 |
| 3.42 | 0.780 | 0.079 | 0.175 | 0.881 |
| 4.31 | 0.791 | 0.046 | 0.215 | 0.786 |
| 5.21 | 0.791 | 0.018 | 0.218 | 0.773 |
| 6.11 | 0.800 | 0.017 | 0.216 | 0.504 |
| 7.01 | 0.807 | 0.023 | 0.218 | 0.426 |

Hop 14 takes the ion from the site of atom 17 in cell [0 0 0] to that of atom 12. At the highest image its neighbours are Hg at 2.75, Mg at 3.38, Tl at 3.50, Tl at 3.63, Rb at 3.92, I at 3.95 Å. The tries that converged had saddles at 0.729, 0.728 and 0.726 eV.

| Path (Å) | x | y | z | Energy (eV) |
| --- | --- | --- | --- | --- |
| 0.00 | 0.020 | 0.803 | 0.757 | 0.426 |
| 0.98 | 0.007 | 0.792 | 0.751 | 0.511 |
| 1.97 | 0.000 | 0.784 | 0.745 | 0.726 |
| 2.89 | 0.034 | 0.779 | 0.756 | 0.669 |
| 3.80 | 0.062 | 0.745 | 0.801 | 0.693 |
| 4.71 | 0.099 | 0.722 | 0.847 | 0.664 |
| 5.60 | 0.144 | 0.720 | 0.895 | 0.614 |
| 6.48 | 0.192 | 0.737 | 0.943 | 0.526 |
| 7.36 | 0.232 | 0.757 | 0.976 | 0.475 |

Hop 15 takes the ion from the site of atom 26 in cell [0 0 0] to that of atom 11. At the highest image its neighbours are Tl at 3.17, Tl at 3.23, Rb at 3.52, I at 4.10, I at 4.14, I at 4.22 Å. The tries that converged had saddles at 0.729, 0.729 and 0.729 eV.

| Path (Å) | x | y | z | Energy (eV) |
| --- | --- | --- | --- | --- |
| 0.00 | 0.157 | 0.371 | 0.399 | 0.001 |
| 0.76 | 0.163 | 0.368 | 0.385 | 0.107 |
| 1.54 | 0.157 | 0.379 | 0.393 | 0.379 |
| 2.33 | 0.163 | 0.426 | 0.417 | 0.449 |
| 3.13 | 0.188 | 0.489 | 0.438 | 0.618 |
| 3.93 | 0.215 | 0.559 | 0.459 | 0.729 |
| 4.60 | 0.235 | 0.618 | 0.475 | 0.680 |
| 5.28 | 0.250 | 0.674 | 0.485 | 0.569 |
| 5.95 | 0.257 | 0.717 | 0.486 | 0.541 |

Hop 16 takes the ion from the site of atom 24 in cell [0 0 0] to that of atom 21. At the highest image its neighbours are Mg at 2.66, Tl at 3.55, Tl at 3.58, Tl at 3.71, Rb at 3.94, Rb at 3.95 Å. The tries that converged had saddles at 0.980, 0.981 and 0.982 eV.

| Path (Å) | x | y | z | Energy (eV) |
| --- | --- | --- | --- | --- |
| 0.00 | 0.638 | 0.861 | 0.594 | 0.794 |
| 0.56 | 0.639 | 0.859 | 0.597 | 0.877 |
| 1.12 | 0.642 | 0.855 | 0.600 | 0.959 |
| 1.68 | 0.646 | 0.851 | 0.610 | 0.980 |
| 2.64 | 0.653 | 0.844 | 0.638 | 0.829 |
| 3.59 | 0.653 | 0.846 | 0.692 | 0.791 |
| 4.52 | 0.648 | 0.854 | 0.757 | 0.742 |
| 5.44 | 0.639 | 0.859 | 0.823 | 0.527 |
| 6.35 | 0.630 | 0.850 | 0.881 | 0.371 |

Hop 17 takes the ion from the site of atom 22 in cell [0 0 0] to that of atom 11. At the highest image its neighbours are Tl at 3.12, Tl at 3.25, Rb at 3.52, I at 3.98, I at 4.14, I at 4.21 Å. The tries that converged had saddles at 0.862, 0.862 and 0.862 eV.

| Path (Å) | x | y | z | Energy (eV) |
| --- | --- | --- | --- | --- |
| 0.00 | 0.194 | 0.983 | 0.250 | 0.002 |
| 0.75 | 0.203 | 0.998 | 0.250 | 0.095 |
| 1.52 | 0.207 | 0.979 | 0.259 | 0.468 |
| 2.30 | 0.210 | 0.943 | 0.286 | 0.547 |
| 3.09 | 0.214 | 0.907 | 0.333 | 0.743 |
| 3.89 | 0.215 | 0.866 | 0.383 | 0.862 |
| 4.56 | 0.222 | 0.832 | 0.423 | 0.807 |
| 5.25 | 0.231 | 0.800 | 0.459 | 0.674 |
| 5.96 | 0.243 | 0.767 | 0.479 | 0.631 |

Hop 18 takes the ion from the site of atom 14 in cell [−1 0 −1] to that of atom 7. At the highest image its neighbours are Hg at 2.65, Tl at 3.43, I at 3.77, I at 4.07, I at 4.47, I at 4.54 Å. The tries that converged had saddles at 0.909, 0.909 and 0.909 eV.

| Path (Å) | x | y | z | Energy (eV) |
| --- | --- | --- | --- | --- |
| 0.00 | -0.229 | 0.247 | -0.014 | 0.688 |
| 0.85 | -0.180 | 0.275 | -0.016 | 0.739 |
| 1.69 | -0.109 | 0.311 | -0.012 | 0.859 |
| 2.54 | -0.036 | 0.342 | 0.000 | 0.909 |
| 3.42 | 0.035 | 0.363 | 0.020 | 0.868 |
| 4.29 | 0.096 | 0.373 | 0.045 | 0.817 |
| 5.17 | 0.135 | 0.362 | 0.075 | 0.838 |
| 6.02 | 0.142 | 0.357 | 0.080 | 0.510 |
| 6.88 | 0.123 | 0.357 | 0.063 | 0.426 |

Hop 19 takes the ion from the site of atom 24 in cell [0 0 0] to that of atom 11. At the highest image its neighbours are Tl at 3.15, Tl at 3.16, Rb at 3.51, I at 4.06, I at 4.09, I at 4.27 Å. The tries that converged had saddles at 0.509, 0.510 and 0.510 eV.

| Path (Å) | x | y | z | Energy (eV) |
| --- | --- | --- | --- | --- |
| 0.00 | 0.632 | 0.841 | 0.576 | 0.000 |
| 0.83 | 0.644 | 0.837 | 0.593 | 0.098 |
| 1.64 | 0.638 | 0.842 | 0.591 | 0.231 |
| 2.45 | 0.626 | 0.848 | 0.574 | 0.155 |
| 3.25 | 0.573 | 0.831 | 0.555 | 0.221 |
| 4.06 | 0.506 | 0.804 | 0.535 | 0.404 |
| 4.88 | 0.433 | 0.778 | 0.514 | 0.509 |
| 5.78 | 0.355 | 0.756 | 0.494 | 0.428 |
| 6.70 | 0.286 | 0.745 | 0.488 | 0.367 |

Hop 20 takes the ion from the site of atom 25 in cell [0 1 0] to that of atom 12. At the highest image its neighbours are Hg at 2.67, Tl at 3.23, Tl at 3.35, I at 3.83, I at 4.06, I at 4.16 Å. The tries that converged had saddles at 1.145, 1.145 and 1.145 eV.

| Path (Å) | x | y | z | Energy (eV) |
| --- | --- | --- | --- | --- |
| 0.00 | 0.361 | 1.141 | 0.906 | 0.423 |
| 1.54 | 0.346 | 1.124 | 0.905 | 0.557 |
| 3.09 | 0.360 | 1.139 | 0.895 | 0.657 |
| 4.66 | 0.374 | 1.155 | 0.895 | 0.911 |
| 6.21 | 0.358 | 1.078 | 0.912 | 0.950 |
| 7.74 | 0.320 | 0.956 | 0.941 | 1.145 |
| 8.62 | 0.294 | 0.880 | 0.962 | 1.037 |
| 9.49 | 0.268 | 0.813 | 0.981 | 0.845 |
| 10.37 | 0.251 | 0.773 | 0.988 | 0.795 |

Hop 21 takes the ion from the site of atom 13 in cell [0 0 0] to that of atom 8. At the highest image its neighbours are Tl at 3.08, Tl at 3.22, Rb at 3.49, I at 3.94, I at 4.08, I at 4.21 Å. The tries that converged had saddles at 0.753, 0.753 and 0.753 eV.

| Path (Å) | x | y | z | Energy (eV) |
| --- | --- | --- | --- | --- |
| 0.00 | 0.736 | 0.267 | 0.493 | 0.490 |
| 0.72 | 0.725 | 0.297 | 0.516 | 0.548 |
| 1.44 | 0.716 | 0.333 | 0.554 | 0.689 |
| 2.15 | 0.708 | 0.372 | 0.596 | 0.753 |
| 2.98 | 0.702 | 0.414 | 0.645 | 0.673 |
| 3.81 | 0.697 | 0.449 | 0.692 | 0.547 |
| 4.63 | 0.698 | 0.481 | 0.714 | 0.496 |
| 5.45 | 0.695 | 0.489 | 0.723 | 0.066 |
| 6.28 | 0.690 | 0.473 | 0.729 | 0.002 |

Hop 22 takes the ion from the site of atom 23 in cell [0 0 0] to that of atom 20. At the highest image its neighbours are Mg at 2.64, Tl at 3.56, Tl at 3.56, Rb at 3.95, Tl at 3.95, Rb at 3.97 Å. The tries that converged had saddles at 0.896, 1.002 and 0.897 eV.

| Path (Å) | x | y | z | Energy (eV) |
| --- | --- | --- | --- | --- |
| 0.00 | 0.861 | 0.622 | 0.085 | 0.542 |
| 0.97 | 0.865 | 0.631 | 0.147 | 0.654 |
| 1.95 | 0.860 | 0.642 | 0.219 | 0.797 |
| 2.94 | 0.850 | 0.648 | 0.286 | 0.768 |
| 3.94 | 0.846 | 0.651 | 0.337 | 0.741 |
| 4.96 | 0.853 | 0.644 | 0.368 | 0.896 |
| 5.60 | 0.858 | 0.640 | 0.380 | 0.874 |
| 6.25 | 0.862 | 0.636 | 0.383 | 0.785 |
| 6.90 | 0.862 | 0.636 | 0.387 | 0.688 |

Hop 23 takes the ion from the site of atom 16 in cell [0 0 0] to that of atom 13. At the highest image its neighbours are Tl at 3.13, Tl at 3.24, Rb at 3.55, I at 3.93, I at 4.08, I at 4.17 Å. The tries that converged had saddles at 0.880, 0.880 and 0.880 eV.

| Path (Å) | x | y | z | Energy (eV) |
| --- | --- | --- | --- | --- |
| 0.00 | 0.524 | 0.309 | 0.239 | 0.002 |
| 0.74 | 0.510 | 0.299 | 0.246 | 0.073 |
| 1.47 | 0.519 | 0.293 | 0.254 | 0.457 |
| 2.20 | 0.544 | 0.291 | 0.267 | 0.522 |
| 2.92 | 0.574 | 0.284 | 0.308 | 0.655 |
| 3.64 | 0.608 | 0.283 | 0.352 | 0.820 |
| 4.35 | 0.644 | 0.281 | 0.396 | 0.880 |
| 5.19 | 0.686 | 0.272 | 0.443 | 0.767 |
| 6.02 | 0.728 | 0.260 | 0.478 | 0.672 |

Hop 24 takes the ion from the site of atom 19 in cell [1 0 0] to that of atom 15. At the highest image its neighbours are Mg at 2.62, Tl at 3.42, Hg at 3.67, Tl at 3.79, I at 4.09, Rb at 4.19 Å. The tries that converged had saddles at 0.871, 0.760 and 0.761 eV.

| Path (Å) | x | y | z | Energy (eV) |
| --- | --- | --- | --- | --- |
| 0.00 | 1.261 | 0.506 | 0.758 | 0.473 |
| 1.01 | 1.200 | 0.466 | 0.770 | 0.549 |
| 2.03 | 1.133 | 0.393 | 0.773 | 0.691 |
| 3.05 | 1.076 | 0.313 | 0.761 | 0.695 |
| 4.09 | 1.027 | 0.266 | 0.749 | 0.760 |
| 4.59 | 1.020 | 0.269 | 0.751 | 0.719 |
| 5.09 | 1.018 | 0.269 | 0.752 | 0.583 |
| 5.59 | 1.010 | 0.256 | 0.748 | 0.502 |
| 6.10 | 1.000 | 0.238 | 0.742 | 0.491 |

Hop 25 takes the ion from the site of atom 26 in cell [1 0 0] to that of atom 13. At the highest image its neighbours are Tl at 3.17, Tl at 3.22, Rb at 3.54, I at 3.93, I at 4.02, I at 4.17 Å. The tries that converged had saddles at 0.805, 0.805 and 0.806 eV.

| Path (Å) | x | y | z | Energy (eV) |
| --- | --- | --- | --- | --- |
| 0.00 | 1.136 | 0.348 | 0.399 | 0.000 |
| 0.83 | 1.137 | 0.340 | 0.383 | 0.148 |
| 1.65 | 1.120 | 0.347 | 0.398 | 0.386 |
| 2.46 | 1.066 | 0.336 | 0.420 | 0.499 |
| 3.26 | 1.001 | 0.311 | 0.441 | 0.702 |
| 4.06 | 0.930 | 0.287 | 0.460 | 0.805 |
| 4.76 | 0.868 | 0.268 | 0.475 | 0.722 |
| 5.47 | 0.808 | 0.253 | 0.485 | 0.580 |
| 6.17 | 0.765 | 0.249 | 0.487 | 0.542 |

Hop 26 takes the ion from the site of atom 24 in cell [0 −1 0] to that of atom 13. At the highest image its neighbours are Tl at 3.12, Tl at 3.17, Rb at 3.52, I at 3.93, I at 3.96, I at 4.19 Å. The tries that converged had saddles at 0.594, 0.594 and 0.594 eV.

| Path (Å) | x | y | z | Energy (eV) |
| --- | --- | --- | --- | --- |
| 0.00 | 0.655 | -0.138 | 0.578 | 0.001 |
| 0.95 | 0.659 | -0.153 | 0.595 | 0.133 |
| 1.91 | 0.650 | -0.144 | 0.585 | 0.184 |
| 2.89 | 0.663 | -0.090 | 0.562 | 0.202 |
| 3.87 | 0.692 | -0.010 | 0.539 | 0.456 |
| 4.84 | 0.720 | 0.076 | 0.515 | 0.594 |
| 5.51 | 0.736 | 0.135 | 0.500 | 0.514 |
| 6.16 | 0.749 | 0.189 | 0.489 | 0.395 |
| 6.79 | 0.750 | 0.228 | 0.487 | 0.364 |

Hop 27 takes the ion from the site of atom 15 in cell [−1 0 0] to that of atom 10. At the highest image its neighbours are Mg at 2.71, Rb at 3.53, Tl at 3.80, I at 4.00, I at 4.03, I at 4.14 Å. The tries that converged had saddles at 1.001, 1.000 and 1.001 eV.

| Path (Å) | x | y | z | Energy (eV) |
| --- | --- | --- | --- | --- |
| 0.00 | -0.010 | 0.193 | 0.731 | 0.363 |
| 0.89 | 0.025 | 0.191 | 0.715 | 0.444 |
| 1.78 | 0.089 | 0.191 | 0.686 | 0.733 |
| 2.68 | 0.160 | 0.186 | 0.659 | 0.961 |
| 3.57 | 0.229 | 0.174 | 0.642 | 1.000 |
| 4.45 | 0.283 | 0.169 | 0.626 | 0.976 |
| 5.34 | 0.311 | 0.160 | 0.604 | 0.894 |
| 6.21 | 0.330 | 0.157 | 0.592 | 0.577 |
| 7.08 | 0.352 | 0.156 | 0.581 | 0.473 |

Hop 28 takes the ion from the site of atom 20 in cell [0 −1 0] to that of atom 9. At the highest image its neighbours are Mg at 2.68, Rb at 3.52, Tl at 3.76, I at 4.00, I at 4.04, I at 4.19 Å. The tries that converged had saddles at 1.104, 1.105 and 1.104 eV.

| Path (Å) | x | y | z | Energy (eV) |
| --- | --- | --- | --- | --- |
| 0.00 | 0.849 | -0.356 | 0.393 | 0.633 |
| 0.88 | 0.846 | -0.331 | 0.375 | 0.737 |
| 1.76 | 0.845 | -0.303 | 0.358 | 0.994 |
| 2.65 | 0.840 | -0.262 | 0.334 | 1.065 |
| 3.55 | 0.837 | -0.196 | 0.314 | 1.104 |
| 4.34 | 0.823 | -0.133 | 0.297 | 1.027 |
| 5.14 | 0.814 | -0.072 | 0.273 | 0.797 |
| 5.93 | 0.807 | -0.021 | 0.252 | 0.586 |
| 6.73 | 0.804 | 0.006 | 0.243 | 0.542 |

Hop 29 takes the ion from the site of atom 25 in cell [0 0 0] to that of atom 19. At the highest image its neighbours are Mg at 2.65, Tl at 3.48, I at 3.99, I at 4.05, I at 4.12, I at 4.16 Å.

| Path (Å) | x | y | z | Energy (eV) |
| --- | --- | --- | --- | --- |
| 0.00 | 0.366 | 0.155 | 0.906 | 0.494 |
| 1.00 | 0.361 | 0.184 | 0.893 | 0.575 |
| 1.99 | 0.357 | 0.250 | 0.864 | 0.970 |
| 2.97 | 0.343 | 0.323 | 0.829 | 1.349 |
| 3.94 | 0.327 | 0.392 | 0.799 | 1.465 |
| 4.77 | 0.326 | 0.442 | 0.787 | 1.310 |
| 5.60 | 0.321 | 0.486 | 0.772 | 1.057 |
| 6.42 | 0.316 | 0.499 | 0.757 | 0.853 |
| 7.24 | 0.312 | 0.517 | 0.744 | 0.794 |

Hop 30 takes the ion from the site of atom 23 in cell [0 0 0] to that of atom 18. At the highest image its neighbours are Mg at 2.69, Tl at 3.52, Tl at 3.61, I at 3.98, I at 4.02, I at 4.04 Å.

| Path (Å) | x | y | z | Energy (eV) |
| --- | --- | --- | --- | --- |
| 0.00 | 0.856 | 0.636 | 0.068 | 0.671 |
| 0.96 | 0.816 | 0.644 | 0.083 | 0.751 |
| 1.91 | 0.748 | 0.652 | 0.111 | 1.049 |
| 2.86 | 0.680 | 0.673 | 0.141 | 1.313 |
| 3.80 | 0.617 | 0.694 | 0.172 | 1.351 |
| 4.67 | 0.564 | 0.689 | 0.188 | 1.242 |
| 5.54 | 0.519 | 0.686 | 0.203 | 0.988 |
| 6.41 | 0.503 | 0.688 | 0.217 | 0.764 |
| 7.28 | 0.483 | 0.688 | 0.232 | 0.690 |

Hop 31 takes the ion from the site of atom 19 in cell [0 0 0] to that of atom 10. At the highest image its neighbours are Mg at 2.69, Rb at 3.47, I at 3.94, I at 3.99, Tl at 4.04, I at 4.13 Å. The tries that converged had saddles at 1.069, 1.069 and 1.071 eV.

| Path (Å) | x | y | z | Energy (eV) |
| --- | --- | --- | --- | --- |
| 0.00 | 0.313 | 0.522 | 0.744 | 0.366 |
| 0.87 | 0.314 | 0.492 | 0.722 | 0.435 |
| 1.73 | 0.311 | 0.436 | 0.690 | 0.712 |
| 2.59 | 0.312 | 0.370 | 0.662 | 0.982 |
| 3.43 | 0.323 | 0.303 | 0.643 | 1.069 |
| 4.42 | 0.330 | 0.232 | 0.627 | 0.992 |
| 5.40 | 0.338 | 0.188 | 0.604 | 0.928 |
| 6.37 | 0.341 | 0.166 | 0.592 | 0.638 |
| 7.33 | 0.343 | 0.142 | 0.579 | 0.494 |

Hop 32 takes the ion from the site of atom 25 in cell [0 0 −1] to that of atom 16. At the highest image its neighbours are Mg at 2.74, Tl at 3.26, Tl at 3.31, I at 3.74, I at 3.89, I at 4.07 Å.

| Path (Å) | x | y | z | Energy (eV) |
| --- | --- | --- | --- | --- |
| 0.00 | 0.372 | 0.159 | -0.094 | 0.674 |
| 0.98 | 0.370 | 0.181 | -0.067 | 0.797 |
| 1.95 | 0.366 | 0.195 | -0.043 | 1.028 |
| 2.91 | 0.385 | 0.226 | 0.008 | 1.404 |
| 3.86 | 0.422 | 0.251 | 0.059 | 1.603 |
| 4.84 | 0.466 | 0.282 | 0.118 | 1.427 |
| 5.82 | 0.499 | 0.303 | 0.174 | 1.117 |
| 6.80 | 0.510 | 0.309 | 0.204 | 0.883 |
| 7.77 | 0.522 | 0.309 | 0.237 | 0.794 |

Hop 33 takes the ion from the site of atom 19 in cell [0 0 −1] to that of atom 7. At the highest image its neighbours are Mg at 2.71, Tl at 3.41, I at 3.76, I at 3.95, I at 4.09, Hg at 4.26 Å.

| Path (Å) | x | y | z | Energy (eV) |
| --- | --- | --- | --- | --- |
| 0.00 | 0.310 | 0.524 | -0.260 | 0.689 |
| 1.06 | 0.283 | 0.512 | -0.227 | 0.782 |
| 2.12 | 0.264 | 0.503 | -0.200 | 0.999 |
| 3.17 | 0.230 | 0.470 | -0.142 | 1.290 |
| 4.23 | 0.205 | 0.423 | -0.080 | 1.479 |
| 5.21 | 0.196 | 0.387 | -0.029 | 1.171 |
| 6.20 | 0.176 | 0.373 | 0.020 | 0.915 |
| 7.20 | 0.163 | 0.375 | 0.043 | 0.620 |
| 8.20 | 0.151 | 0.372 | 0.067 | 0.492 |

Hop 34 takes the ion from the site of atom 20 in cell [0 0 0] to that of atom 18. At the highest image its neighbours are Mg at 2.68, Rb at 3.49, Tl at 3.90, I at 3.93, I at 4.02, I at 4.17 Å.

| Path (Å) | x | y | z | Energy (eV) |
| --- | --- | --- | --- | --- |
| 0.00 | 0.864 | 0.654 | 0.397 | 0.674 |
| 0.95 | 0.840 | 0.654 | 0.380 | 0.801 |
| 1.91 | 0.815 | 0.654 | 0.363 | 1.024 |
| 2.88 | 0.762 | 0.658 | 0.338 | 1.103 |
| 3.86 | 0.689 | 0.663 | 0.319 | 1.192 |
| 4.67 | 0.624 | 0.677 | 0.301 | 1.107 |
| 5.50 | 0.562 | 0.683 | 0.275 | 0.850 |
| 6.33 | 0.509 | 0.687 | 0.245 | 0.600 |
| 7.16 | 0.482 | 0.689 | 0.228 | 0.542 |

Hop 35 takes the ion from the site of atom 21 in cell [0 0 0] to that of atom 19. At the highest image its neighbours are Mg at 2.88, Tl at 3.33, Tl at 3.46, I at 3.85, Rb at 3.85, I at 4.04 Å.

| Path (Å) | x | y | z | Energy (eV) |
| --- | --- | --- | --- | --- |
| 0.00 | 0.629 | 0.843 | 0.906 | 0.492 |
| 1.06 | 0.597 | 0.802 | 0.900 | 0.568 |
| 2.10 | 0.542 | 0.736 | 0.873 | 0.918 |
| 3.14 | 0.490 | 0.668 | 0.831 | 1.286 |
| 4.17 | 0.450 | 0.612 | 0.785 | 1.399 |
| 5.22 | 0.433 | 0.583 | 0.768 | 1.584 |
| 6.35 | 0.385 | 0.539 | 0.757 | 1.213 |
| 7.50 | 0.352 | 0.531 | 0.752 | 0.920 |
| 8.65 | 0.307 | 0.520 | 0.748 | 0.794 |

Hop 36 takes the ion from the site of atom 23 in cell [0 0 0] to that of atom 16. At the highest image its neighbours are Mg at 2.85, Tl at 3.33, Tl at 3.47, I at 3.80, I at 3.96, Rb at 4.02 Å.

| Path (Å) | x | y | z | Energy (eV) |
| --- | --- | --- | --- | --- |
| 0.00 | 0.852 | 0.627 | 0.065 | 0.672 |
| 1.04 | 0.811 | 0.601 | 0.073 | 0.752 |
| 2.06 | 0.744 | 0.551 | 0.095 | 1.018 |
| 3.08 | 0.676 | 0.495 | 0.131 | 1.282 |
| 4.08 | 0.616 | 0.443 | 0.176 | 1.370 |
| 5.08 | 0.592 | 0.423 | 0.191 | 1.498 |
| 6.21 | 0.542 | 0.374 | 0.205 | 1.184 |
| 7.34 | 0.528 | 0.336 | 0.214 | 0.860 |
| 8.48 | 0.517 | 0.312 | 0.224 | 0.691 |

Hop 37 takes the ion from the site of atom 23 in cell [−1 0 0] to that of atom 7. At the highest image its neighbours are Tl at 3.14, Tl at 3.14, I at 3.80, I at 3.80, Hg at 4.50, Hg at 4.51 Å.

| Path (Å) | x | y | z | Energy (eV) |
| --- | --- | --- | --- | --- |
| 0.00 | -0.157 | 0.628 | 0.067 | 0.690 |
| 1.24 | -0.151 | 0.637 | 0.086 | 0.883 |
| 2.48 | -0.126 | 0.621 | 0.066 | 1.488 |
| 3.71 | -0.068 | 0.570 | 0.044 | 1.855 |
| 4.93 | 0.000 | 0.501 | 0.035 | 2.105 |
| 6.16 | 0.069 | 0.430 | 0.044 | 1.858 |
| 7.39 | 0.127 | 0.375 | 0.069 | 1.496 |
| 8.64 | 0.147 | 0.366 | 0.081 | 0.824 |
| 9.88 | 0.157 | 0.373 | 0.067 | 0.690 |

Hop 38 takes the ion from the site of atom 25 in cell [1 0 0] to that of atom 15. At the highest image its neighbours are Mg at 2.64, Hg at 3.54, Hg at 3.66, Tl at 3.95, I at 4.03, I at 4.05 Å.

| Path (Å) | x | y | z | Energy (eV) |
| --- | --- | --- | --- | --- |
| 0.00 | 1.368 | 0.155 | 0.911 | 0.476 |
| 0.91 | 1.343 | 0.154 | 0.898 | 0.566 |
| 1.83 | 1.303 | 0.152 | 0.881 | 1.010 |
| 2.77 | 1.258 | 0.155 | 0.858 | 1.407 |
| 3.72 | 1.197 | 0.158 | 0.829 | 1.515 |
| 4.63 | 1.127 | 0.159 | 0.800 | 1.420 |
| 5.54 | 1.058 | 0.166 | 0.767 | 1.123 |
| 6.44 | 1.003 | 0.179 | 0.740 | 0.848 |
| 7.33 | 0.978 | 0.183 | 0.726 | 0.793 |

Hop 39 takes the ion from the site of atom 23 in cell [0 −1 0] to that of atom 9. At the highest image its neighbours are Mg at 2.65, Hg at 3.59, Hg at 3.73, Tl at 3.78, I at 4.03, I at 4.06 Å.

| Path (Å) | x | y | z | Energy (eV) |
| --- | --- | --- | --- | --- |
| 0.00 | 0.847 | -0.380 | 0.058 | 0.631 |
| 0.96 | 0.846 | -0.343 | 0.073 | 0.706 |
| 1.91 | 0.847 | -0.271 | 0.101 | 0.981 |
| 2.86 | 0.837 | -0.199 | 0.133 | 1.225 |
| 3.80 | 0.816 | -0.136 | 0.165 | 1.297 |
| 4.81 | 0.805 | -0.073 | 0.201 | 1.231 |
| 5.81 | 0.806 | -0.021 | 0.221 | 1.009 |
| 6.78 | 0.807 | -0.001 | 0.232 | 0.764 |
| 7.74 | 0.810 | 0.018 | 0.246 | 0.689 |

Hop 40 takes the ion from the site of atom 24 in cell [0 −1 0] to that of atom 9. At the highest image its neighbours are Mg at 2.87, Tl at 3.24, Rb at 3.59, Rb at 3.61, I at 3.68, I at 3.98 Å.

| Path (Å) | x | y | z | Energy (eV) |
| --- | --- | --- | --- | --- |
| 0.00 | 0.646 | -0.152 | 0.580 | 0.630 |
| 1.63 | 0.645 | -0.151 | 0.593 | 0.846 |
| 3.29 | 0.653 | -0.145 | 0.535 | 1.048 |
| 4.94 | 0.675 | -0.174 | 0.445 | 1.432 |
| 5.94 | 0.696 | -0.138 | 0.429 | 1.387 |
| 6.93 | 0.733 | -0.086 | 0.378 | 1.237 |
| 7.93 | 0.766 | -0.036 | 0.320 | 0.816 |
| 8.92 | 0.792 | -0.002 | 0.266 | 0.455 |
| 9.91 | 0.806 | 0.011 | 0.233 | 0.364 |

Hop 42 takes the ion from the site of atom 26 in cell [1 0 0] to that of atom 15. At the highest image its neighbours are Mg at 2.76, Tl at 3.27, Rb at 3.51, I at 3.74, Rb at 3.98, I at 4.04 Å.

| Path (Å) | x | y | z | Energy (eV) |
| --- | --- | --- | --- | --- |
| 0.00 | 1.149 | 0.356 | 0.396 | 0.473 |
| 1.21 | 1.153 | 0.341 | 0.407 | 0.879 |
| 2.40 | 1.149 | 0.342 | 0.459 | 1.284 |
| 3.58 | 1.165 | 0.327 | 0.520 | 1.375 |
| 4.78 | 1.123 | 0.296 | 0.540 | 1.438 |
| 5.79 | 1.067 | 0.255 | 0.593 | 1.332 |
| 6.80 | 1.017 | 0.218 | 0.649 | 0.933 |
| 7.80 | 0.989 | 0.193 | 0.705 | 0.621 |
| 8.79 | 0.981 | 0.188 | 0.738 | 0.543 |

Hop 43 takes the ion from the site of atom 25 in cell [0 1 0] to that of atom 21. At the highest image its neighbours are Tl at 3.03, Tl at 3.17, Tl at 3.17, I at 3.82, I at 3.82, I at 4.32 Å.

| Path (Å) | x | y | z | Energy (eV) |
| --- | --- | --- | --- | --- |
| 0.00 | 0.370 | 1.161 | 0.907 | 0.794 |
| 1.18 | 0.367 | 1.151 | 0.888 | 1.009 |
| 2.35 | 0.386 | 1.128 | 0.899 | 1.443 |
| 3.52 | 0.435 | 1.066 | 0.895 | 1.992 |
| 4.67 | 0.500 | 1.000 | 0.894 | 2.359 |
| 5.83 | 0.566 | 0.932 | 0.895 | 1.980 |
| 7.00 | 0.615 | 0.871 | 0.899 | 1.434 |
| 8.18 | 0.634 | 0.847 | 0.888 | 1.000 |
| 9.34 | 0.630 | 0.839 | 0.907 | 0.793 |

Hop 44 takes the ion from the site of atom 10 in cell [0 0 0] to that of atom 8. At the highest image its neighbours are Mg at 2.72, Tl at 3.26, Rb at 3.42, I at 3.94, I at 4.02, I at 4.02 Å.

| Path (Å) | x | y | z | Energy (eV) |
| --- | --- | --- | --- | --- |
| 0.00 | 0.347 | 0.144 | 0.579 | 0.492 |
| 1.05 | 0.370 | 0.171 | 0.584 | 0.536 |
| 2.09 | 0.415 | 0.228 | 0.602 | 0.823 |
| 3.14 | 0.464 | 0.297 | 0.635 | 1.236 |
| 4.18 | 0.514 | 0.367 | 0.678 | 1.397 |
| 5.61 | 0.558 | 0.435 | 0.728 | 1.366 |
| 7.05 | 0.613 | 0.456 | 0.738 | 1.313 |
| 8.50 | 0.661 | 0.496 | 0.738 | 0.611 |
| 9.95 | 0.694 | 0.483 | 0.746 | 0.366 |

Hop 45 takes the ion from the site of atom 19 in cell [0 0 0] to that of atom 17. At the highest image its neighbours are Tl at 3.07, Tl at 3.09, I at 3.65, I at 4.11, I at 4.14, I at 4.27 Å.

| Path (Å) | x | y | z | Energy (eV) |
| --- | --- | --- | --- | --- |
| 0.00 | 0.315 | 0.521 | 0.741 | 0.475 |
| 1.18 | 0.282 | 0.499 | 0.749 | 0.721 |
| 2.36 | 0.271 | 0.530 | 0.758 | 1.061 |
| 3.55 | 0.192 | 0.559 | 0.782 | 1.501 |
| 4.75 | 0.108 | 0.605 | 0.796 | 1.718 |
| 5.92 | 0.058 | 0.685 | 0.783 | 1.521 |
| 7.08 | 0.026 | 0.765 | 0.755 | 1.085 |
| 8.24 | -0.007 | 0.779 | 0.746 | 0.741 |
| 9.40 | 0.016 | 0.812 | 0.728 | 0.491 |

Hop 46 takes the ion from the site of atom 26 in cell [0 0 0] to that of atom 18. At the highest image its neighbours are Mg at 2.76, Tl at 3.22, Rb at 3.51, I at 3.79, I at 3.99, I at 4.03 Å.

| Path (Å) | x | y | z | Energy (eV) |
| --- | --- | --- | --- | --- |
| 0.00 | 0.142 | 0.351 | 0.396 | 0.672 |
| 1.06 | 0.173 | 0.381 | 0.389 | 0.725 |
| 2.11 | 0.236 | 0.435 | 0.368 | 1.026 |
| 3.15 | 0.306 | 0.494 | 0.331 | 1.431 |
| 4.19 | 0.371 | 0.550 | 0.287 | 1.561 |
| 5.42 | 0.417 | 0.591 | 0.239 | 1.523 |
| 6.65 | 0.451 | 0.652 | 0.227 | 1.307 |
| 7.89 | 0.495 | 0.684 | 0.227 | 0.792 |
| 9.13 | 0.484 | 0.690 | 0.225 | 0.543 |

Hop 47 takes the ion from the site of atom 26 in cell [1 0 0] to that of atom 20. At the highest image its neighbours are Tl at 3.14, Tl at 3.15, Tl at 3.21, I at 3.76, I at 3.76, I at 4.75 Å.

| Path (Å) | x | y | z | Energy (eV) |
| --- | --- | --- | --- | --- |
| 0.00 | 1.148 | 0.353 | 0.398 | 0.543 |
| 1.18 | 1.144 | 0.356 | 0.383 | 0.666 |
| 2.36 | 1.119 | 0.380 | 0.405 | 1.008 |
| 3.53 | 1.066 | 0.434 | 0.416 | 1.473 |
| 4.69 | 1.000 | 0.500 | 0.420 | 1.776 |
| 5.83 | 0.935 | 0.565 | 0.415 | 1.483 |
| 6.97 | 0.882 | 0.619 | 0.405 | 1.022 |
| 8.11 | 0.857 | 0.643 | 0.384 | 0.682 |
| 9.26 | 0.852 | 0.648 | 0.398 | 0.545 |

A hop's forward barrier is its saddle less its start, and its backward one the saddle less its end. The last column is the furthest that any other atom ends from where it began, which is large when the hop rearranges its surroundings.

| Hop | Length (Å) | Start (eV) | Saddle (eV) | End (eV) | Forward (eV) | Back (eV) | Steps | Others move (Å) |
| --- | --- | --- | --- | --- | --- | --- | --- | --- |
| 1 | 4.06 | 0.423 | 1.342 | 0.794 | 0.919 | 0.548 | 84 | 1.61 |
| 2 | 4.06 | 0.672 | 0.892 | 0.672 | 0.220 | 0.220 | 82 | 1.55 |
| 3 | 4.08 | 0.424 | 1.455 | 0.688 | 1.032 | 0.767 | 100 | 1.71 |
| 4 | 4.09 | 0.491 | 0.758 | 0.490 | 0.266 | 0.267 | 145 | 1.62 |
| 5 | 4.10 | 0.474 | 0.805 | 0.475 | 0.331 | 0.330 | 87 | 1.48 |
| 6 | 4.10 | 0.543 | 1.000 | 0.369 | 0.458 | 0.631 | 105 | 1.40 |
| 7 | 4.11 | 0.689 | 0.978 | 0.793 | 0.289 | 0.185 | 92 | 1.44 |
| 8 | 4.13 | 0.423 | 1.303 | 0.672 | 0.880 | 0.631 | 110 | 1.54 |
| 9 | 4.14 | 0.631 | 0.960 | 0.631 | 0.329 | 0.330 | 74 | 1.42 |
| 10 | 4.14 | 0.000 | 0.751 | 0.472 | 0.751 | 0.279 | 67 | 1.57 |
| 11 | 4.15 | 0.423 | 1.215 | 0.493 | 0.792 | 0.723 | 98 | 1.58 |
| 12 | 4.15 | 0.632 | 0.922 | 0.674 | 0.289 | 0.248 | 64 | 2.64 |
| 13 | 4.15 | 0.629 | 0.961 | 0.426 | 0.333 | 0.535 | 90 | 1.60 |
| 14 | 4.15 | 0.426 | 0.726 | 0.475 | 0.300 | 0.251 | 180 | 1.48 |
| 15 | 4.16 | 0.001 | 0.729 | 0.541 | 0.728 | 0.188 | 57 | 1.48 |
| 16 | 4.16 | 0.794 | 0.980 | 0.371 | 0.185 | 0.608 | 64 | 2.73 |
| 17 | 4.16 | 0.002 | 0.862 | 0.631 | 0.859 | 0.230 | 60 | 1.55 |
| 18 | 4.17 | 0.688 | 0.909 | 0.426 | 0.221 | 0.483 | 129 | 1.73 |
| 19 | 4.17 | 0.000 | 0.509 | 0.367 | 0.509 | 0.142 | 88 | 1.62 |
| 20 | 4.20 | 0.423 | 1.145 | 0.795 | 0.722 | 0.350 | 166 | 1.63 |
| 21 | 4.20 | 0.490 | 0.753 | 0.002 | 0.262 | 0.751 | 71 | 1.60 |
| 22 | 4.21 | 0.542 | 0.896 | 0.688 | 0.354 | 0.208 | 91 | 2.73 |
| 23 | 4.21 | 0.002 | 0.880 | 0.672 | 0.878 | 0.207 | 69 | 1.61 |
| 24 | 4.23 | 0.473 | 0.760 | 0.491 | 0.286 | 0.269 | 118 | 2.69 |
| 25 | 4.24 | 0.000 | 0.805 | 0.542 | 0.805 | 0.263 | 71 | 1.48 |
| 26 | 4.25 | 0.001 | 0.594 | 0.364 | 0.593 | 0.230 | 61 | 1.64 |
| 27 | 4.41 | 0.363 | 1.000 | 0.473 | 0.637 | 0.527 | 54 | 2.41 |
| 28 | 4.43 | 0.633 | 1.104 | 0.542 | 0.471 | 0.562 | 57 | 2.24 |
| 29 | 4.47 | 0.494 | 1.465 | 0.794 | 0.971 | 0.671 | 52 | 2.48 |
| 30 | 4.51 | 0.671 | 1.351 | 0.690 | 0.680 | 0.662 | 64 | 2.52 |
| 31 | 4.54 | 0.366 | 1.069 | 0.494 | 0.703 | 0.575 | 76 | 2.41 |
| 32 | 4.54 | 0.674 | 1.603 | 0.794 | 0.929 | 0.810 | 77 | 1.61 |
| 33 | 4.55 | 0.689 | 1.479 | 0.492 | 0.790 | 0.987 | 90 | 1.71 |
| 34 | 4.56 | 0.674 | 1.192 | 0.542 | 0.518 | 0.650 | 65 | 2.27 |
| 35 | 4.58 | 0.492 | 1.584 | 0.794 | 1.092 | 0.790 | 83 | 1.61 |
| 36 | 4.63 | 0.672 | 1.498 | 0.691 | 0.826 | 0.808 | 75 | 1.71 |
| 37 | 4.64 | 0.690 | 2.105 | 0.690 | 1.415 | 1.415 | 100 | 1.67 |
| 38 | 4.70 | 0.476 | 1.515 | 0.793 | 1.039 | 0.722 | 73 | 2.39 |
| 39 | 4.71 | 0.631 | 1.297 | 0.689 | 0.666 | 0.608 | 129 | 2.50 |
| 40 | 4.75 | 0.630 | 1.432 | 0.364 | 0.802 | 1.068 | 80 | 1.59 |
| 41 | 4.76 | did not converge |  |  |  |  |  |  |
| 42 | 4.76 | 0.473 | 1.438 | 0.543 | 0.965 | 0.895 | 64 | 1.53 |
| 43 | 4.79 | 0.794 | 2.359 | 0.793 | 1.565 | 1.566 | 101 | 1.64 |
| 44 | 4.80 | 0.492 | 1.397 | 0.366 | 0.905 | 1.031 | 236 | 1.59 |
| 45 | 4.81 | 0.475 | 1.718 | 0.491 | 1.243 | 1.227 | 66 | 1.55 |
| 46 | 4.82 | 0.672 | 1.561 | 0.543 | 0.889 | 1.018 | 69 | 1.49 |
| 47 | 4.83 | 0.543 | 1.776 | 0.545 | 1.233 | 1.231 | 67 | 1.45 |
| 48 | 4.84 | did not converge |  |  |  |  |  |  |

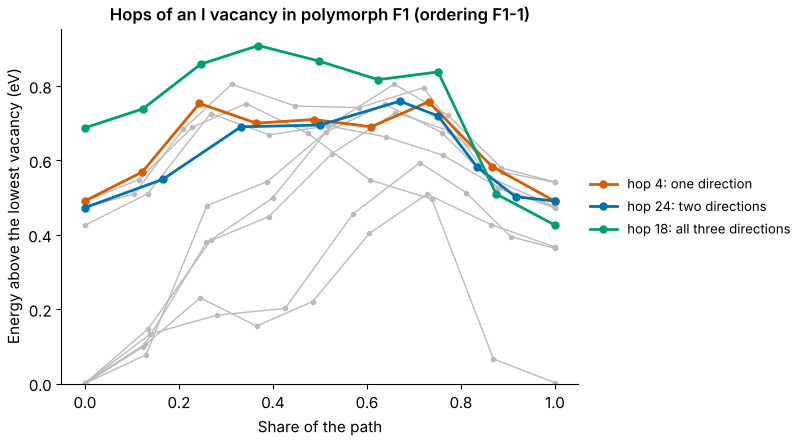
The energy along the ten lowest hops of an I vacancy in polymorph F1 (ordering F1-1), and 1 more that opens a way across, with a point for each image of the band. The coloured ones are those that first open a way across the crystal.

The ends also give a vacancy's energy on each kind of site. Where the lowest and highest differ, the vacancy can relax in more than one way.

| Atoms | Lowest end (eV) | Highest end (eV) |
| --- | --- | --- |
| 11 and 13 | 0.000 | 0.002 |
| 10 and 24 | 0.363 | 0.371 |
| 12 and 14 | 0.423 | 0.426 |
| 15 and 17 | 0.472 | 0.476 |
| 8 and 19 | 0.490 | 0.494 |
| 20 and 26 | 0.541 | 0.545 |
| 9 and 22 | 0.629 | 0.633 |
| 16 and 18 | 0.671 | 0.674 |
| 7 and 23 | 0.688 | 0.691 |
| 21 and 25 | 0.793 | 0.795 |

An easy hop may only rattle a vacancy between two sites. So the hops and their copies under the symmetry were added in order of their saddles, until they joined a site to its own image in another cell. That saddle, measured from the lowest vacancy, is the barrier to crossing the crystal.

| Crosses | Barrier (eV) | Set by hop |
| --- | --- | --- |
| along [0 1 0] | 0.758 | 4 |
| within the (0 0 1) planes | 0.760 | 24 |
| in all three directions | 0.909 | 18 |

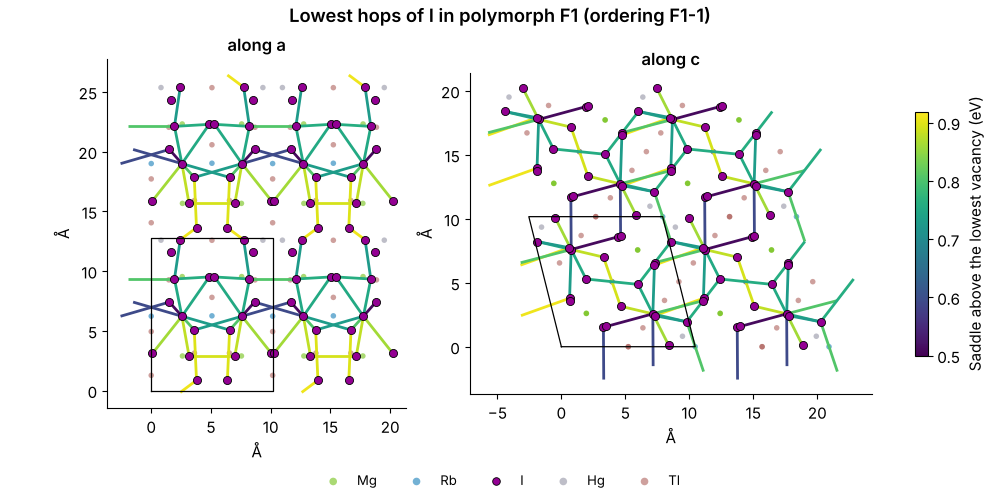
The I sites of polymorph F1 (ordering F1-1) (outlined) and the hops between them whose saddles lie at most 0.91 eV above the lowest vacancy, drawn as straight lines and coloured by that height. They cross the crystal in all three directions. The black outline is the smallest cell (a, b, c = 10.46, 10.48, 12.77 Å; α, β, γ = 90°, 90°, 104°), whose axes needn't be the conventional cell's. Hops that overlap in projection may lie at different depths.

A vacancy's strain and charge reach its images, so the limiting hops were found again in 2×2×2 cells (288 sites, 20.3 Å wide). The largest of the changes in a hop's forward barrier, its backward barrier and its saddle's height above the band's lowest point is taken as the error, or 0.01 eV if it's less.

| Hop | The band's energies in the larger box (eV) | Forward and back there (eV) | In the first box (eV) |
| --- | --- | --- | --- |
| 4 | 0.000, 0.090, 0.258, 0.196, 0.207, 0.186, 0.261, 0.107, 0.000 | 0.261, 0.262 | 0.266, 0.267 |
| 18 | 0.000, 0.021, 0.102, 0.179, 0.208, 0.167, 0.073, -0.319, -0.439 | 0.208, 0.647 | 0.221, 0.483 |
| 24 | 0.000, 0.030, 0.167, 0.209, 0.192, 0.271, 0.195, 0.029, 0.010 | 0.271, 0.262 | 0.286, 0.269 |

In hop 18 the difference between the ends, or the band's dip below its start, changes by over 0.1 eV, so the vacancy relaxed differently in the larger box.

An I vacancy crosses the crystal along [0 1 0] over 0.76 ± 0.01 eV, within the (0 0 1) planes over 0.76 ± 0.02 eV and in all three directions over 0.91 ± 0.16 eV. The error is the change in the limiting hop's own barrier in a larger box,
  though a way in more directions may need an earlier row's hop too, and share its error. It leaves out any change in that hop's height above the lowest vacancy, and the potential's own error. Of the 48 bands, 2 did not converge and are left out, so an easier way may exist.

With no vacancies put in, no diffusion of I through the framework was resolved in 40 ps at up to 700 K.

#### Hops of an Rb vacancy

Taking out one Rb ion leaves a cell of charge -1, by the nominal charges, and that was given to the potential. The box was 2×2×1 cells, with 144 sites and a width of 12.8 Å. All energies are differences at one charge. In P2 the cell's 2 Rb sites are of 2 kinds, with 1 distinct hop of up to 6.5 Å. All were calculated. A longer hop, or a way through another element's sites, can be easier, so the barriers below are upper bounds in that respect.

For each hop both ends were relaxed, and a band of seven images between them was relaxed with its highest image climbing to the saddle, until no nudged force was over 0.03 eV/Å. Each band follows, with the moving ion's fractional coordinates. Energies are measured from the lowest point of all the bands, which is the vacancy's lowest form and can lie between two sites. A band can settle on a ridge or fail to converge, so those that failed, and those within 0.25 eV of the highest crossing, were tried twice more from other starts. The lowest is kept.

Hop 1 takes the ion from the site of atom 6 in cell [0 1 0] to that of atom 5. At the highest image its neighbours are I at 3.22, I at 3.29, I at 3.53, I at 3.57, Tl at 3.84, Mg at 3.85 Å. The tries that converged had saddles at 1.747, 1.764 and 1.772 eV.

| Path (Å) | x | y | z | Energy (eV) |
| --- | --- | --- | --- | --- |
| 0.00 | 0.999 | 0.999 | 0.488 | 0.000 |
| 1.35 | 0.982 | 0.960 | 0.486 | 0.205 |
| 2.70 | 0.945 | 0.906 | 0.481 | 0.710 |
| 4.05 | 0.879 | 0.812 | 0.487 | 1.387 |
| 5.41 | 0.799 | 0.705 | 0.503 | 1.747 |
| 6.76 | 0.692 | 0.625 | 0.489 | 1.423 |
| 8.11 | 0.595 | 0.560 | 0.479 | 0.759 |
| 9.46 | 0.536 | 0.523 | 0.484 | 0.246 |
| 10.80 | 0.500 | 0.501 | 0.489 | 0.026 |

A hop's forward barrier is its saddle less its start, and its backward one the saddle less its end. The last column is the furthest that any other atom ends from where it began, which is large when the hop rearranges its surroundings.

| Hop | Length (Å) | Start (eV) | Saddle (eV) | End (eV) | Forward (eV) | Back (eV) | Steps | Others move (Å) |
| --- | --- | --- | --- | --- | --- | --- | --- | --- |
| 1 | 6.44 | 0.000 | 1.747 | 0.026 | 1.747 | 1.722 | 90 | 0.18 |

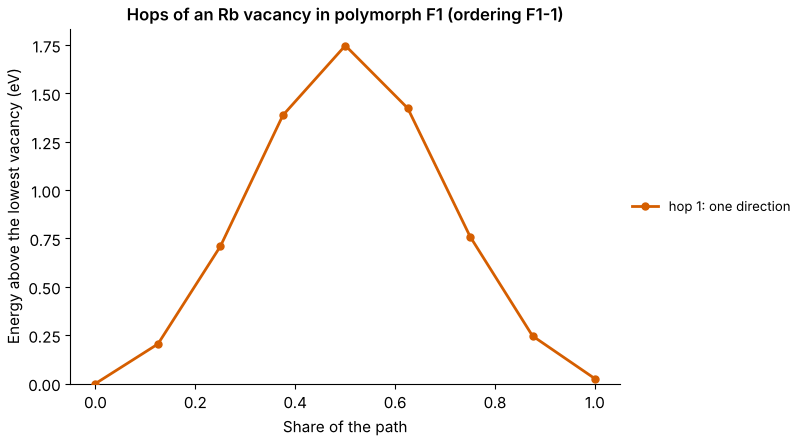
The energy along 1 hop of an Rb vacancy in polymorph F1 (ordering F1-1), with a point for each image of the band.

The ends also give a vacancy's energy on each kind of site. Where the lowest and highest differ, the vacancy can relax in more than one way.

| Atoms | Lowest end (eV) | Highest end (eV) |
| --- | --- | --- |
| 5 | 0.000 | 0.000 |
| 6 | 0.026 | 0.026 |

An easy hop may only rattle a vacancy between two sites. So the hops and their copies under the symmetry were added in order of their saddles, until they joined a site to its own image in another cell. That saddle, measured from the lowest vacancy, is the barrier to crossing the crystal.

| Crosses | Barrier (eV) | Set by hop |
| --- | --- | --- |
| along [1 1 0] | 1.747 | 1 |

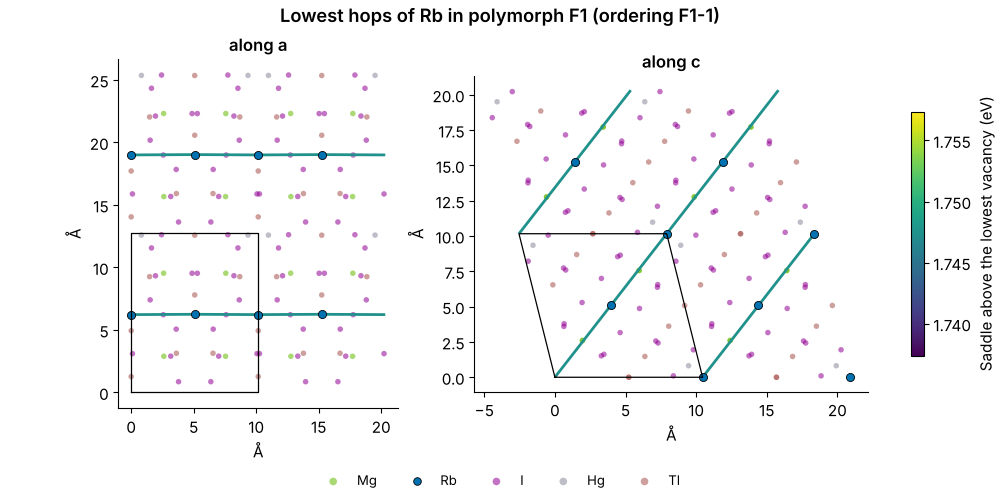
The Rb sites of polymorph F1 (ordering F1-1) (outlined) and the hops between them whose saddles lie at most 1.75 eV above the lowest vacancy, drawn as straight lines and coloured by that height. They cross the crystal along [1 1 0]. The black outline is the smallest cell (a, b, c = 10.46, 10.48, 12.77 Å; α, β, γ = 90°, 90°, 104°), whose axes needn't be the conventional cell's. Hops that overlap in projection may lie at different depths.

A vacancy's strain and charge reach its images, so the limiting hop was found again in 2×2×2 cells (288 sites, 20.3 Å wide). The largest of the changes in a hop's forward barrier, its backward barrier and its saddle's height above the band's lowest point is taken as the error, or 0.01 eV if it's less.

| Hop | The band's energies in the larger box (eV) | Forward and back there (eV) | In the first box (eV) |
| --- | --- | --- | --- |
| 1 | 0.000, 0.205, 0.737, 1.471, 1.783, 1.552, 0.871, 0.265, 0.029 | 1.783, 1.754 | 1.747, 1.722 |

An Rb vacancy crosses the crystal along [1 1 0] over 1.75 ± 0.04 eV. The error is the change in the limiting hop's own barrier in a larger box,
  though a way in more directions may need an earlier row's hop too, and share its error. It leaves out any change in that hop's height above the lowest vacancy, and the potential's own error. No chain of the hops tried crosses it in another direction.

With no vacancies put in, no diffusion of Rb through the framework was resolved in 40 ps at up to 700 K.

#### Hops of an Mg vacancy

Taking out one Mg ion leaves a cell of charge -2, by the nominal charges, and that was given to the potential. The box was 2×2×1 cells, with 144 sites and a width of 12.8 Å. All energies are differences at one charge. In P2 the cell's 4 Mg sites are of 2 kinds, with 4 distinct hops of up to 6.5 Å. All were calculated. A longer hop, or a way through another element's sites, can be easier, so the barriers below are upper bounds in that respect.

For each hop both ends were relaxed, and a band of seven images between them was relaxed with its highest image climbing to the saddle, until no nudged force was over 0.03 eV/Å. Each band follows, with the moving ion's fractional coordinates. Energies are measured from the lowest point of all the bands, which is the vacancy's lowest form and can lie between two sites. A band can settle on a ridge or fail to converge, so those that failed, and those within 0.25 eV of the highest crossing, were tried twice more from other starts. The lowest is kept.

Hop 1 takes the ion from the site of atom 4 in cell [0 0 −1] to that of atom 3. At the highest image its neighbours are I at 2.65, I at 2.68, Hg at 2.91, Hg at 3.01, I at 3.13, I at 3.14 Å. The tries that converged had saddles at 1.250, 1.052 and 1.050 eV.

| Path (Å) | x | y | z | Energy (eV) |
| --- | --- | --- | --- | --- |
| 0.00 | 0.752 | 0.742 | -0.256 | 0.181 |
| 1.32 | 0.785 | 0.709 | -0.180 | 0.161 |
| 2.65 | 0.814 | 0.700 | -0.128 | 0.057 |
| 3.97 | 0.853 | 0.787 | -0.079 | 0.691 |
| 5.30 | 0.849 | 0.837 | -0.013 | 1.050 |
| 6.53 | 0.813 | 0.844 | 0.050 | 0.755 |
| 7.76 | 0.737 | 0.799 | 0.102 | 0.311 |
| 8.97 | 0.744 | 0.758 | 0.171 | 0.221 |
| 10.17 | 0.751 | 0.741 | 0.228 | 0.000 |

Hop 4 takes the ion from the site of atom 4 in cell [−1 −1 0] to that of atom 2. At the highest image its neighbours are I at 2.63, I at 2.63, Hg at 2.84, Hg at 2.84, I at 3.40, I at 3.42 Å. The tries that converged had saddles at 1.091, 1.091 and 1.091 eV.

| Path (Å) | x | y | z | Energy (eV) |
| --- | --- | --- | --- | --- |
| 0.00 | -0.250 | -0.256 | 0.746 | 0.000 |
| 1.30 | -0.214 | -0.191 | 0.747 | 0.238 |
| 2.62 | -0.171 | -0.084 | 0.756 | 0.176 |
| 3.96 | -0.098 | -0.048 | 0.820 | 0.616 |
| 5.31 | 0.001 | 0.001 | 0.834 | 1.091 |
| 6.60 | 0.097 | 0.048 | 0.821 | 0.621 |
| 7.91 | 0.168 | 0.082 | 0.758 | 0.190 |
| 9.23 | 0.213 | 0.188 | 0.748 | 0.255 |
| 10.56 | 0.250 | 0.257 | 0.747 | 0.001 |

A hop's forward barrier is its saddle less its start, and its backward one the saddle less its end. The last column is the furthest that any other atom ends from where it began, which is large when the hop rearranges its surroundings.

| Hop | Length (Å) | Start (eV) | Saddle (eV) | End (eV) | Forward (eV) | Back (eV) | Steps | Others move (Å) |
| --- | --- | --- | --- | --- | --- | --- | --- | --- |
| 1 | 6.13 | 0.181 | 1.050 | 0.000 | 0.869 | 1.050 | 168 | 0.77 |
| 2 | 6.36 | did not converge |  |  |  |  |  |  |
| 3 | 6.39 | did not converge |  |  |  |  |  |  |
| 4 | 6.49 | 0.000 | 1.091 | 0.001 | 1.090 | 1.090 | 113 | 0.51 |

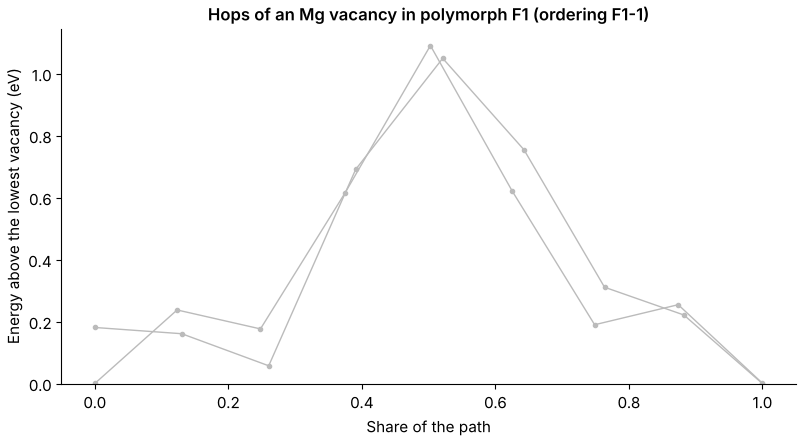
The energy along 2 hops of an Mg vacancy in polymorph F1 (ordering F1-1), with a point for each image of the band.

The ends also give a vacancy's energy on each kind of site. Where the lowest and highest differ, the vacancy can relax in more than one way.

| Atoms | Lowest end (eV) | Highest end (eV) |
| --- | --- | --- |
| 2 and 4 | 0.000 | 0.001 |
| 1 and 3 | 0.181 | 0.181 |

An easy hop may only rattle a vacancy between two sites. So the hops and their copies under the symmetry were added in order of their saddles, until they joined a site to its own image in another cell. That saddle, measured from the lowest vacancy, is the barrier to crossing the crystal.

The bands that converged don't join the Mg sites into any path across the crystal. Of the 4, 2 did not converge, so such a path may exist.

With no vacancies put in, no diffusion of Mg through the framework was resolved in 40 ps at up to 700 K.

#### Hops of a Tl vacancy

Taking out one Tl ion leaves a cell of charge -1, by the nominal charges, and that was given to the potential. The box was 2×2×1 cells, with 144 sites and a width of 12.8 Å. All energies are differences at one charge. In P2 the cell's 8 Tl sites are of 6 kinds, with 12 distinct hops of up to 6.5 Å. All were calculated. A longer hop, or a way through another element's sites, can be easier, so the barriers below are upper bounds in that respect.

For each hop both ends were relaxed, and a band of seven images between them was relaxed with its highest image climbing to the saddle, until no nudged force was over 0.03 eV/Å. Each band follows, with the moving ion's fractional coordinates. Energies are measured from the lowest point of all the bands, which is the vacancy's lowest form and can lie between two sites. A band can settle on a ridge or fail to converge, so those that failed, and those within 0.25 eV of the highest crossing, were tried twice more from other starts. The lowest is kept.

Hop 1 takes the ion from the site of atom 35 in cell [0 0 0] to that of atom 34. At the highest image its neighbours are I at 3.39, I at 3.40, I at 3.42, I at 3.43, Mg at 4.26, Mg at 4.26 Å. The tries that converged had saddles at 0.304, 0.305 and 0.305 eV.

| Path (Å) | x | y | z | Energy (eV) |
| --- | --- | --- | --- | --- |
| 0.00 | 0.500 | 0.000 | 0.120 | 0.019 |
| 0.47 | 0.500 | 0.000 | 0.146 | 0.055 |
| 0.92 | 0.501 | 0.000 | 0.179 | 0.150 |
| 1.37 | 0.501 | 0.001 | 0.212 | 0.258 |
| 1.80 | 0.501 | 0.001 | 0.245 | 0.304 |
| 2.23 | 0.501 | 0.001 | 0.278 | 0.254 |
| 2.67 | 0.501 | 0.001 | 0.311 | 0.139 |
| 3.12 | 0.500 | 0.000 | 0.342 | 0.039 |
| 3.57 | 0.500 | 0.000 | 0.368 | 0.010 |

Hop 2 takes the ion from the site of atom 32 in cell [1 0 0] to that of atom 30. At the highest image its neighbours are I at 3.37, I at 3.37, I at 3.44, I at 3.44, Mg at 4.15, Mg at 4.16 Å. The tries that converged had saddles at 0.257, 0.255 and 0.252 eV.

| Path (Å) | x | y | z | Energy (eV) |
| --- | --- | --- | --- | --- |
| 0.00 | 1.119 | 0.620 | 0.242 | 0.016 |
| 0.51 | 1.104 | 0.606 | 0.235 | 0.019 |
| 1.02 | 1.073 | 0.575 | 0.227 | 0.087 |
| 1.53 | 1.037 | 0.538 | 0.222 | 0.197 |
| 2.02 | 1.000 | 0.500 | 0.220 | 0.252 |
| 2.52 | 0.963 | 0.462 | 0.222 | 0.197 |
| 3.02 | 0.927 | 0.425 | 0.226 | 0.088 |
| 3.52 | 0.896 | 0.395 | 0.235 | 0.020 |
| 4.03 | 0.883 | 0.382 | 0.241 | 0.015 |

Hop 3 takes the ion from the site of atom 31 in cell [0 −1 0] to that of atom 29. At the highest image its neighbours are I at 3.39, I at 3.40, I at 3.42, I at 3.42, Mg at 4.25, Mg at 4.25 Å. The tries that converged had saddles at 0.293, 0.292 and 0.285 eV.

| Path (Å) | x | y | z | Energy (eV) |
| --- | --- | --- | --- | --- |
| 0.00 | 0.376 | -0.123 | 0.727 | 0.000 |
| 0.47 | 0.392 | -0.105 | 0.734 | 0.015 |
| 0.95 | 0.424 | -0.073 | 0.741 | 0.101 |
| 1.43 | 0.459 | -0.038 | 0.745 | 0.220 |
| 1.91 | 0.497 | -0.002 | 0.746 | 0.285 |
| 2.38 | 0.533 | 0.033 | 0.745 | 0.239 |
| 2.86 | 0.569 | 0.068 | 0.741 | 0.120 |
| 3.37 | 0.603 | 0.102 | 0.734 | 0.021 |
| 3.88 | 0.623 | 0.123 | 0.727 | 0.001 |

Hop 4 takes the ion from the site of atom 34 in cell [0 1 0] to that of atom 31. At the highest image its neighbours are I at 3.09, I at 3.20, I at 3.22, Tl at 3.45, I at 3.67, I at 4.86 Å. The tries that converged had saddles at 0.869, 0.868 and 0.877 eV.

| Path (Å) | x | y | z | Energy (eV) |
| --- | --- | --- | --- | --- |
| 0.00 | 0.493 | 0.993 | 0.389 | 0.001 |
| 0.73 | 0.483 | 0.983 | 0.413 | 0.056 |
| 1.47 | 0.475 | 0.977 | 0.454 | 0.311 |
| 2.22 | 0.468 | 0.970 | 0.503 | 0.684 |
| 2.97 | 0.458 | 0.958 | 0.557 | 0.868 |
| 3.77 | 0.429 | 0.928 | 0.608 | 0.692 |
| 4.59 | 0.397 | 0.895 | 0.651 | 0.335 |
| 5.41 | 0.369 | 0.867 | 0.687 | 0.087 |
| 6.24 | 0.358 | 0.857 | 0.717 | 0.021 |

Hop 5 takes the ion from the site of atom 36 in cell [−1 0 0] to that of atom 31. At the highest image its neighbours are I at 3.18, I at 3.21, I at 3.21, I at 3.55, Hg at 4.66, I at 4.73 Å. The tries that converged had saddles at 0.828, 0.827 and 0.828 eV.

| Path (Å) | x | y | z | Energy (eV) |
| --- | --- | --- | --- | --- |
| 0.00 | 0.019 | 0.516 | 0.614 | 0.001 |
| 0.93 | 0.045 | 0.542 | 0.629 | 0.051 |
| 1.86 | 0.080 | 0.578 | 0.666 | 0.255 |
| 2.81 | 0.132 | 0.631 | 0.699 | 0.570 |
| 3.77 | 0.200 | 0.701 | 0.710 | 0.827 |
| 4.49 | 0.252 | 0.754 | 0.712 | 0.668 |
| 5.22 | 0.301 | 0.801 | 0.714 | 0.389 |
| 5.96 | 0.335 | 0.834 | 0.719 | 0.236 |
| 6.72 | 0.350 | 0.849 | 0.723 | 0.204 |

Hop 6 takes the ion from the site of atom 34 in cell [0 0 0] to that of atom 30. At the highest image its neighbours are I at 3.06, I at 3.21, I at 3.22, Tl at 3.52, I at 3.72, I at 4.75 Å. The tries that converged had saddles at 0.869, 0.868 and 0.868 eV.

| Path (Å) | x | y | z | Energy (eV) |
| --- | --- | --- | --- | --- |
| 0.00 | 0.515 | 0.017 | 0.386 | 0.014 |
| 0.85 | 0.545 | 0.050 | 0.375 | 0.057 |
| 1.70 | 0.584 | 0.088 | 0.348 | 0.274 |
| 2.55 | 0.632 | 0.132 | 0.317 | 0.633 |
| 3.41 | 0.691 | 0.186 | 0.289 | 0.868 |
| 4.16 | 0.746 | 0.239 | 0.279 | 0.684 |
| 4.92 | 0.796 | 0.290 | 0.272 | 0.304 |
| 5.68 | 0.834 | 0.332 | 0.263 | 0.066 |
| 6.43 | 0.853 | 0.352 | 0.248 | 0.020 |

Hop 7 takes the ion from the site of atom 35 in cell [0 0 0] to that of atom 30. At the highest image its neighbours are I at 3.18, I at 3.19, I at 3.34, I at 3.37, Tl at 3.40, Hg at 4.38 Å. The tries that converged had saddles at 0.885, 0.886 and 0.888 eV.

| Path (Å) | x | y | z | Energy (eV) |
| --- | --- | --- | --- | --- |
| 0.00 | 0.509 | 0.008 | 0.100 | 0.016 |
| 0.96 | 0.539 | 0.039 | 0.112 | 0.068 |
| 1.91 | 0.579 | 0.079 | 0.149 | 0.337 |
| 2.86 | 0.626 | 0.125 | 0.193 | 0.714 |
| 3.82 | 0.684 | 0.181 | 0.229 | 0.885 |
| 4.62 | 0.741 | 0.237 | 0.234 | 0.723 |
| 5.40 | 0.793 | 0.289 | 0.239 | 0.318 |
| 6.18 | 0.833 | 0.331 | 0.242 | 0.060 |
| 6.93 | 0.853 | 0.351 | 0.242 | 0.010 |

Hop 8 takes the ion from the site of atom 36 in cell [−1 0 0] to that of atom 32. At the highest image its neighbours are I at 3.09, I at 3.20, I at 3.21, Tl at 3.44, I at 3.69, I at 4.89 Å. The tries that converged had saddles at 1.076, 1.065 and 1.077 eV.

| Path (Å) | x | y | z | Energy (eV) |
| --- | --- | --- | --- | --- |
| 0.00 | 0.005 | 0.504 | 0.606 | 0.014 |
| 0.85 | 0.017 | 0.516 | 0.575 | 0.091 |
| 1.68 | 0.023 | 0.527 | 0.527 | 0.405 |
| 2.50 | 0.030 | 0.534 | 0.472 | 0.859 |
| 3.31 | 0.042 | 0.544 | 0.414 | 1.065 |
| 4.14 | 0.073 | 0.574 | 0.362 | 0.856 |
| 4.96 | 0.106 | 0.606 | 0.318 | 0.498 |
| 5.78 | 0.133 | 0.632 | 0.283 | 0.267 |
| 6.59 | 0.142 | 0.643 | 0.252 | 0.204 |

Hop 9 takes the ion from the site of atom 35 in cell [0 0 1] to that of atom 29. At the highest image its neighbours are I at 3.16, I at 3.20, I at 3.23, I at 3.50, Tl at 3.60, Hg at 4.19 Å. The tries that converged had saddles at 0.911, 0.906 and 0.906 eV.

| Path (Å) | x | y | z | Energy (eV) |
| --- | --- | --- | --- | --- |
| 0.00 | 0.503 | 0.001 | 1.100 | 0.000 |
| 0.81 | 0.515 | 0.016 | 1.078 | 0.053 |
| 1.61 | 0.524 | 0.030 | 1.036 | 0.310 |
| 2.40 | 0.528 | 0.036 | 0.983 | 0.710 |
| 3.17 | 0.532 | 0.040 | 0.927 | 0.906 |
| 4.12 | 0.556 | 0.061 | 0.864 | 0.686 |
| 5.06 | 0.593 | 0.094 | 0.812 | 0.322 |
| 5.99 | 0.627 | 0.125 | 0.769 | 0.078 |
| 6.91 | 0.642 | 0.143 | 0.731 | 0.011 |

Hop 10 takes the ion from the site of atom 35 in cell [0 0 1] to that of atom 33. At the highest image its neighbours are I at 3.15, I at 3.25, I at 3.26, Mg at 3.56, I at 3.77, I at 3.92 Å. The tries that converged had saddles at 1.051, 1.080 and 1.053 eV.

| Path (Å) | x | y | z | Energy (eV) |
| --- | --- | --- | --- | --- |
| 0.00 | 0.499 | 0.003 | 1.100 | 0.117 |
| 0.87 | 0.507 | 0.037 | 1.094 | 0.172 |
| 1.74 | 0.510 | 0.093 | 1.086 | 0.423 |
| 2.63 | 0.500 | 0.160 | 1.075 | 0.833 |
| 3.52 | 0.489 | 0.234 | 1.058 | 1.051 |
| 4.44 | 0.500 | 0.313 | 1.035 | 0.796 |
| 5.37 | 0.510 | 0.385 | 1.015 | 0.334 |
| 6.30 | 0.511 | 0.444 | 0.998 | 0.073 |
| 7.24 | 0.499 | 0.486 | 0.986 | 0.010 |

Hop 11 takes the ion from the site of atom 33 in cell [0 0 0] to that of atom 29. At the highest image its neighbours are I at 3.13, I at 3.27, I at 3.27, Mg at 3.58, I at 3.66, I at 3.74 Å. The tries that converged had saddles at 1.056, 1.054 and 1.058 eV.

| Path (Å) | x | y | z | Energy (eV) |
| --- | --- | --- | --- | --- |
| 0.00 | 0.505 | 0.493 | 0.978 | 0.001 |
| 0.96 | 0.537 | 0.469 | 0.957 | 0.058 |
| 1.92 | 0.557 | 0.432 | 0.921 | 0.317 |
| 2.89 | 0.566 | 0.382 | 0.876 | 0.790 |
| 3.86 | 0.572 | 0.321 | 0.826 | 1.054 |
| 4.73 | 0.594 | 0.263 | 0.794 | 0.849 |
| 5.61 | 0.619 | 0.212 | 0.768 | 0.435 |
| 6.49 | 0.635 | 0.169 | 0.744 | 0.171 |
| 7.38 | 0.643 | 0.146 | 0.728 | 0.117 |

Hop 12 takes the ion from the site of atom 33 in cell [0 0 −1] to that of atom 30. At the highest image its neighbours are I at 3.18, I at 3.20, I at 3.23, Mg at 3.54, I at 3.66, I at 3.85 Å. The tries that converged had saddles at 1.075, 1.079 and 1.075 eV.

| Path (Å) | x | y | z | Energy (eV) |
| --- | --- | --- | --- | --- |
| 0.00 | 0.507 | 0.496 | -0.011 | 0.015 |
| 0.92 | 0.548 | 0.475 | 0.008 | 0.083 |
| 1.83 | 0.585 | 0.457 | 0.043 | 0.342 |
| 2.75 | 0.629 | 0.446 | 0.087 | 0.795 |
| 3.67 | 0.684 | 0.438 | 0.135 | 1.075 |
| 4.54 | 0.742 | 0.416 | 0.168 | 0.892 |
| 5.41 | 0.794 | 0.391 | 0.195 | 0.467 |
| 6.28 | 0.834 | 0.370 | 0.221 | 0.178 |
| 7.14 | 0.855 | 0.358 | 0.244 | 0.118 |

A hop's forward barrier is its saddle less its start, and its backward one the saddle less its end. The last column is the furthest that any other atom ends from where it began, which is large when the hop rearranges its surroundings.

| Hop | Length (Å) | Start (eV) | Saddle (eV) | End (eV) | Forward (eV) | Back (eV) | Steps | Others move (Å) |
| --- | --- | --- | --- | --- | --- | --- | --- | --- |
| 1 | 3.67 | 0.019 | 0.304 | 0.010 | 0.285 | 0.294 | 31 | 0.17 |
| 2 | 3.69 | 0.016 | 0.252 | 0.015 | 0.236 | 0.238 | 51 | 0.13 |
| 3 | 3.73 | 0.000 | 0.285 | 0.001 | 0.285 | 0.285 | 58 | 0.19 |
| 4 | 4.71 | 0.001 | 0.868 | 0.021 | 0.867 | 0.846 | 74 | 0.27 |
| 5 | 4.80 | 0.001 | 0.827 | 0.204 | 0.827 | 0.624 | 89 | 0.24 |
| 6 | 4.93 | 0.014 | 0.868 | 0.020 | 0.853 | 0.848 | 81 | 0.31 |
| 7 | 4.96 | 0.016 | 0.885 | 0.010 | 0.869 | 0.875 | 64 | 0.31 |
| 8 | 5.02 | 0.014 | 1.065 | 0.204 | 1.050 | 0.861 | 63 | 0.34 |
| 9 | 5.13 | 0.000 | 0.906 | 0.011 | 0.905 | 0.894 | 94 | 0.31 |
| 10 | 5.44 | 0.117 | 1.051 | 0.010 | 0.933 | 1.041 | 67 | 0.29 |
| 11 | 5.46 | 0.001 | 1.054 | 0.117 | 1.053 | 0.936 | 75 | 0.25 |
| 12 | 5.48 | 0.015 | 1.075 | 0.118 | 1.060 | 0.957 | 69 | 0.34 |

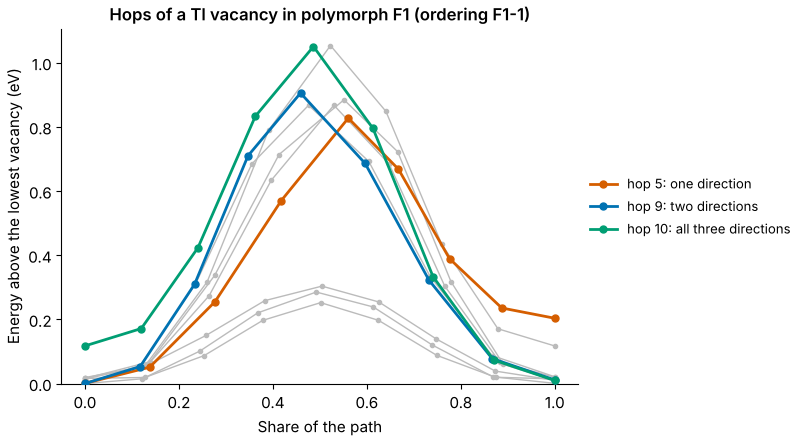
The energy along the ten lowest hops of a Tl vacancy in polymorph F1 (ordering F1-1), with a point for each image of the band. The coloured ones are those that first open a way across the crystal.

The ends also give a vacancy's energy on each kind of site. Where the lowest and highest differ, the vacancy can relax in more than one way.

| Atoms | Lowest end (eV) | Highest end (eV) |
| --- | --- | --- |
| 29 and 31 | 0.000 | 0.001 |
| 35 | 0.010 | 0.011 |
| 30 and 32 | 0.014 | 0.016 |
| 34 | 0.019 | 0.021 |
| 33 | 0.117 | 0.118 |
| 36 | 0.204 | 0.204 |

An easy hop may only rattle a vacancy between two sites. So the hops and their copies under the symmetry were added in order of their saddles, until they joined a site to its own image in another cell. That saddle, measured from the lowest vacancy, is the barrier to crossing the crystal.

| Crosses | Barrier (eV) | Set by hop |
| --- | --- | --- |
| along [1 1 0] | 0.827 | 5 |
| within the (1 −1 0) planes | 0.906 | 9 |
| in all three directions | 1.051 | 10 |

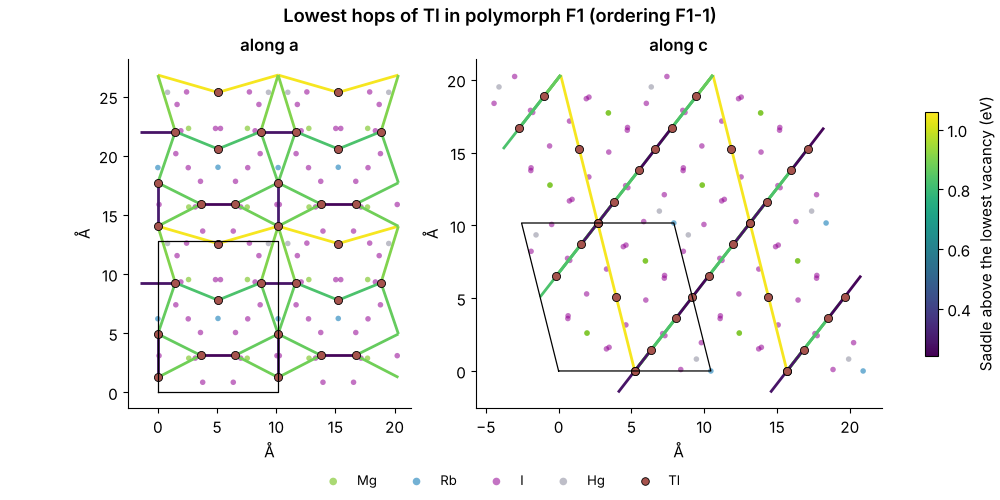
The Tl sites of polymorph F1 (ordering F1-1) (outlined) and the hops between them whose saddles lie at most 1.05 eV above the lowest vacancy, drawn as straight lines and coloured by that height. They cross the crystal in all three directions. The black outline is the smallest cell (a, b, c = 10.46, 10.48, 12.77 Å; α, β, γ = 90°, 90°, 104°), whose axes needn't be the conventional cell's. Hops that overlap in projection may lie at different depths.

A vacancy's strain and charge reach its images, so the limiting hops were found again in 2×2×2 cells (288 sites, 20.3 Å wide). The largest of the changes in a hop's forward barrier, its backward barrier and its saddle's height above the band's lowest point is taken as the error, or 0.01 eV if it's less.

| Hop | The band's energies in the larger box (eV) | Forward and back there (eV) | In the first box (eV) |
| --- | --- | --- | --- |
| 5 | 0.000, 0.062, 0.279, 0.609, 0.856, 0.694, 0.425, 0.269, 0.236 | 0.856, 0.620 | 0.827, 0.624 |
| 9 | 0.000, 0.071, 0.339, 0.738, 0.929, 0.703, 0.350, 0.080, 0.002 | 0.929, 0.928 | 0.905, 0.894 |
| 10 | 0.000, 0.059, 0.328, 0.733, 0.932, 0.647, 0.199, -0.052, -0.119 | 0.932, 1.050 | 0.933, 1.041 |

A Tl vacancy crosses the crystal along [1 1 0] over 0.83 ± 0.03 eV, within the (1 −1 0) planes over 0.91 ± 0.03 eV and in all three directions over 1.05 ± 0.01 eV. The error is the change in the limiting hop's own barrier in a larger box,
  though a way in more directions may need an earlier row's hop too, and share its error. It leaves out any change in that hop's height above the lowest vacancy, and the potential's own error.

With no vacancies put in, no diffusion of Tl through the framework was resolved in 40 ps at up to 700 K.

#### Hops of an Hg vacancy

Taking out one Hg ion leaves a cell of charge -1, by the nominal charges, and that was given to the potential. The box was 2×2×1 cells, with 144 sites and a width of 12.8 Å. All energies are differences at one charge. In P2 the cell's 2 Hg sites are of 1 kind, with 1 distinct hop of up to 6.5 Å. All were calculated. A longer hop, or a way through another element's sites, can be easier, so the barriers below are upper bounds in that respect.

For each hop both ends were relaxed, and a band of seven images between them was relaxed with its highest image climbing to the saddle, until no nudged force was over 0.03 eV/Å. Each band follows, with the moving ion's fractional coordinates. Energies are measured from the lowest point of all the bands, which is the vacancy's lowest form and can lie between two sites. A band can settle on a ridge or fail to converge, so those that failed, and those within 0.25 eV of the highest crossing, were tried twice more from other starts. The lowest is kept.

Hop 1 takes the ion from the site of atom 28 in cell [1 −1 0] to that of atom 27. At the highest image its neighbours are I at 3.08, I at 3.09, I at 3.80, I at 3.81, I at 3.99, I at 3.99 Å. The tries that converged had saddles at 0.194, 0.198 and 0.177 eV.

| Path (Å) | x | y | z | Energy (eV) |
| --- | --- | --- | --- | --- |
| 0.00 | 1.051 | -0.094 | 0.985 | 0.001 |
| 0.59 | 1.052 | -0.080 | 0.967 | 0.031 |
| 1.19 | 1.044 | -0.045 | 0.945 | 0.132 |
| 1.80 | 1.007 | -0.020 | 0.940 | 0.177 |
| 2.28 | 0.968 | -0.013 | 0.939 | 0.171 |
| 2.78 | 0.939 | 0.010 | 0.941 | 0.151 |
| 3.28 | 0.923 | 0.039 | 0.954 | 0.073 |
| 3.78 | 0.927 | 0.065 | 0.971 | 0.015 |
| 4.28 | 0.950 | 0.094 | 0.985 | 0.000 |

A hop's forward barrier is its saddle less its start, and its backward one the saddle less its end. The last column is the furthest that any other atom ends from where it began, which is large when the hop rearranges its surroundings.

| Hop | Length (Å) | Start (eV) | Saddle (eV) | End (eV) | Forward (eV) | Back (eV) | Steps | Others move (Å) |
| --- | --- | --- | --- | --- | --- | --- | --- | --- |
| 1 | 2.57 | 0.001 | 0.177 | 0.000 | 0.176 | 0.177 | 66 | 0.48 |

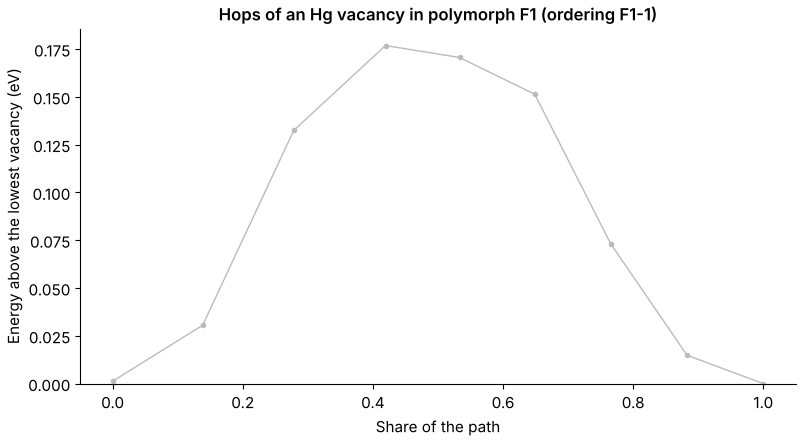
The energy along 1 hop of an Hg vacancy in polymorph F1 (ordering F1-1), with a point for each image of the band.

The ends also give a vacancy's energy on each kind of site. Where the lowest and highest differ, the vacancy can relax in more than one way.

| Atoms | Lowest end (eV) | Highest end (eV) |
| --- | --- | --- |
| 27 and 28 | 0.000 | 0.001 |

An easy hop may only rattle a vacancy between two sites. So the hops and their copies under the symmetry were added in order of their saddles, until they joined a site to its own image in another cell. That saddle, measured from the lowest vacancy, is the barrier to crossing the crystal.

Hops of up to 6.5 Å don't join the Hg sites into any path across the crystal. Longer ones weren't tried.

With no vacancies put in, no diffusion of Hg through the framework was resolved in 40 ps at up to 700 K.

#### Diffusion of I with vacancies

A perfect crystal this small has no vacancies, so 3 of its 160 I ions were taken out, the first at random and the rest far from it, and the cell was given a charge of +3. That stands for a doped sample whose dopants don't trap the vacancies. Each run had the lattice of the perfect crystal at its temperature, settled for 10 ps and was followed for 120 ps. D is a sixth of the slope of the mean squared displacement, between a tenth and four tenths of the run, with an error from resampling the ions. A hop is a move of over 1.8 Å in 2 ps. A run counts if under a tenth of the other atoms ended over 2 Å from where they began, and either D is over three times its error with ten ions beyond 2 Å, or over twice its error with five beyond 6 Å.

| Time (ps) | 500 K (Å²) | 550 K (Å²) | 600 K (Å²) | 650 K (Å²) | 700 K (Å²) |
| --- | --- | --- | --- | --- | --- |
| 0.1 | 0.086 | 0.097 | 0.106 | 0.114 | 0.122 |
| 0.2 | 0.252 | 0.287 | 0.313 | 0.336 | 0.364 |
| 0.3 | 0.387 | 0.444 | 0.487 | 0.527 | 0.573 |
| 0.6 | 0.502 | 0.585 | 0.661 | 0.741 | 0.827 |
| 1.1 | 0.495 | 0.574 | 0.680 | 0.779 | 0.882 |
| 2.0 | 0.443 | 0.521 | 0.619 | 0.732 | 0.829 |
| 3.7 | 0.464 | 0.542 | 0.617 | 0.710 | 0.804 |
| 6.6 | 0.477 | 0.551 | 0.638 | 0.730 | 0.838 |
| 12.0 | 0.526 | 0.594 | 0.681 | 0.774 | 0.867 |
| 18.0 | 0.574 | 0.642 | 0.734 | 0.795 | 0.905 |
| 24.0 | 0.619 | 0.672 | 0.741 | 0.826 | 0.914 |
| 30.0 | 0.674 | 0.715 | 0.764 | 0.836 | 0.952 |
| 36.0 | 0.725 | 0.752 | 0.810 | 0.875 | 0.990 |
| 42.0 | 0.710 | 0.803 | 0.881 | 0.880 | 0.951 |
| 48.0 | 0.763 | 0.805 | 0.884 | 0.937 | 1.024 |

| T (K) | Hops | Ions beyond 2 Å | Beyond 6 Å | Other atoms moved (%) | D (cm²/s) |
| --- | --- | --- | --- | --- | --- |
| 500 | 7 | 5 | 1 | 1 | not resolved |
| 550 | 8 | 6 | 0 | 2 | not resolved |
| 600 | 14 | 7 | 0 | 1 | not resolved |
| 650 | 29 | 6 | 0 | 3 | not resolved |
| 700 | 16 | 9 | 0 | 4 | not resolved |

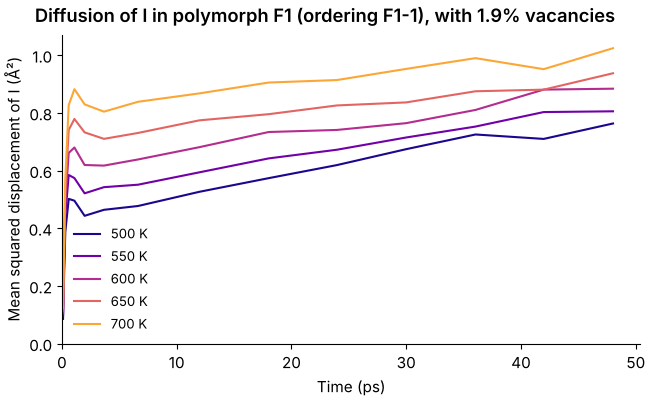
The mean squared displacement of I in polymorph F1 (ordering F1-1) with 1.9% of its sites empty.

With 3 vacancies on 160 I sites (1.9%), no run gave a diffusion coefficient. At 500, 550, 600, 650 and 700 K too little motion was seen in 120 ps. The number of vacancies was chosen and not calculated, and an undoped crystal would usually have far fewer and conduct less.

### Ordering F1-2

#### The cell

The hops below are between the numbered atoms of the cell as the potential relaxed it.

Relaxed again in the learned potential, the cell has 36 atoms, with a = 10.445, b = 10.481 and c = 12.796 Å, α = 90.0°, β = 90.0° and γ = 103.9°. Its volume is 37.769 Å³ per atom, 2.9% less than in r²SCAN+rVV10. This is the smallest cell with its shortest edges, and all directions below refer to it.

(This table is printed above, under “Molecular dynamics of RbMg2Tl4HgI10, polymorph F1”.)

#### Hops of an I vacancy

Taking out one I ion leaves a cell of charge +1, by the nominal charges, and that was given to the potential. The box was 2×2×1 cells, with 144 sites and a width of 12.8 Å. All energies are differences at one charge. Shaken and relaxed before any ion was taken out, the box fell by 0.19 meV per atom into a distortion that moves an atom by up to 0.49 Å. The hops start from that, so copies under the cell's symmetry are only nearly alike. In P1 the cell's 20 I sites are of 20 kinds, with 121 distinct hops of up to 6.5 Å. The shortest, and any others needed to join the sites, were calculated, 48 in all. A longer hop, or a way through another element's sites, can be easier, so the barriers below are upper bounds in that respect.

For each hop both ends were relaxed, and a band of seven images between them was relaxed with its highest image climbing to the saddle, until no nudged force was over 0.03 eV/Å. Each band follows, with the moving ion's fractional coordinates. Energies are measured from the lowest point of all the bands, which is the vacancy's lowest form and can lie between two sites. A band can settle on a ridge or fail to converge, so those that failed, and those within 0.25 eV of the highest crossing, were tried twice more from other starts. The lowest is kept.

Hop 1 takes the ion from the site of atom 17 in cell [0 0 0] to that of atom 15. At the highest image its neighbours are Mg at 2.75, Tl at 3.44, Hg at 3.47, Tl at 3.61, Mg at 3.73, Hg at 4.04 Å. The tries that converged had saddles at 0.847, 0.855 and 0.853 eV.

| Path (Å) | x | y | z | Energy (eV) |
| --- | --- | --- | --- | --- |
| 0.00 | 0.783 | 0.588 | 0.721 | 0.627 |
| 0.89 | 0.784 | 0.613 | 0.724 | 0.632 |
| 1.77 | 0.787 | 0.641 | 0.727 | 0.797 |
| 2.63 | 0.791 | 0.665 | 0.728 | 0.790 |
| 3.50 | 0.769 | 0.696 | 0.729 | 0.748 |
| 4.38 | 0.740 | 0.756 | 0.732 | 0.733 |
| 5.26 | 0.735 | 0.782 | 0.733 | 0.847 |
| 6.28 | 0.741 | 0.807 | 0.733 | 0.673 |
| 7.29 | 0.745 | 0.868 | 0.731 | 0.618 |

Hop 2 takes the ion from the site of atom 26 in cell [−1 1 0] to that of atom 10. At the highest image its neighbours are Mg at 2.76, Tl at 3.57, Tl at 3.61, Rb at 3.64, Mg at 3.76, I at 4.25 Å. The tries that converged had saddles at 1.016, 1.018 and 1.017 eV.

| Path (Å) | x | y | z | Energy (eV) |
| --- | --- | --- | --- | --- |
| 0.00 | -0.087 | 1.055 | 0.393 | 0.494 |
| 0.99 | -0.057 | 1.022 | 0.433 | 0.678 |
| 1.97 | -0.039 | 1.008 | 0.457 | 0.938 |
| 2.97 | -0.016 | 0.993 | 0.482 | 0.937 |
| 3.99 | 0.043 | 0.944 | 0.498 | 0.898 |
| 5.00 | 0.067 | 0.916 | 0.520 | 1.016 |
| 6.05 | 0.085 | 0.894 | 0.551 | 0.892 |
| 7.09 | 0.102 | 0.873 | 0.588 | 0.657 |
| 8.14 | 0.108 | 0.873 | 0.588 | 0.676 |

Hop 3 takes the ion from the site of atom 24 in cell [0 0 0] to that of atom 20. At the highest image its neighbours are Mg at 2.76, Tl at 3.58, Tl at 3.61, Rb at 3.65, Mg at 3.78, I at 4.27 Å. The tries that converged had saddles at 1.006, 1.009 and 1.015 eV.

| Path (Å) | x | y | z | Energy (eV) |
| --- | --- | --- | --- | --- |
| 0.00 | 0.423 | 0.561 | 0.586 | 0.659 |
| 0.92 | 0.428 | 0.558 | 0.580 | 0.653 |
| 1.86 | 0.440 | 0.543 | 0.552 | 0.898 |
| 2.81 | 0.457 | 0.524 | 0.524 | 1.006 |
| 3.82 | 0.487 | 0.491 | 0.496 | 0.890 |
| 4.83 | 0.548 | 0.441 | 0.482 | 0.923 |
| 5.83 | 0.571 | 0.426 | 0.456 | 0.937 |
| 6.82 | 0.590 | 0.412 | 0.432 | 0.694 |
| 7.79 | 0.615 | 0.381 | 0.393 | 0.493 |

Hop 4 takes the ion from the site of atom 22 in cell [0 0 0] to that of atom 9. At the highest image its neighbours are Mg at 2.74, Hg at 3.55, Tl at 3.59, Tl at 3.63, Mg at 3.87, Hg at 4.17 Å. The tries that converged had saddles at 0.991, 0.990 and 0.991 eV.

| Path (Å) | x | y | z | Energy (eV) |
| --- | --- | --- | --- | --- |
| 0.00 | 0.921 | 0.704 | 0.251 | 0.823 |
| 0.82 | 0.869 | 0.699 | 0.251 | 0.909 |
| 1.65 | 0.851 | 0.695 | 0.250 | 0.990 |
| 2.47 | 0.815 | 0.691 | 0.248 | 0.897 |
| 3.29 | 0.756 | 0.719 | 0.246 | 0.897 |
| 4.11 | 0.707 | 0.745 | 0.242 | 0.939 |
| 4.92 | 0.669 | 0.738 | 0.243 | 0.987 |
| 5.73 | 0.645 | 0.735 | 0.244 | 0.856 |
| 6.52 | 0.591 | 0.729 | 0.244 | 0.787 |

Hop 5 takes the ion from the site of atom 25 in cell [0 0 0] to that of atom 14. At the highest image its neighbours are Tl at 3.08, Tl at 3.20, Rb at 3.44, I at 4.06, I at 4.17, I at 4.17 Å.

| Path (Å) | x | y | z | Energy (eV) |
| --- | --- | --- | --- | --- |
| 0.00 | 0.135 | 0.873 | 0.902 | 0.567 |
| 1.05 | 0.133 | 0.877 | 0.888 | 0.820 |
| 2.09 | 0.158 | 0.872 | 0.906 | 1.023 |
| 3.12 | 0.237 | 0.903 | 0.931 | 1.242 |
| 4.16 | 0.329 | 0.937 | 0.956 | 1.400 |
| 4.93 | 0.399 | 0.955 | 0.974 | 1.322 |
| 5.71 | 0.457 | 0.960 | 0.985 | 1.193 |
| 6.47 | 0.497 | 0.952 | 0.989 | 0.915 |
| 7.23 | 0.511 | 0.958 | 0.989 | 0.791 |

Hop 6 takes the ion from the site of atom 21 in cell [0 0 0] to that of atom 12. At the highest image its neighbours are Tl at 3.08, Tl at 3.21, Rb at 3.44, I at 4.08, I at 4.17, I at 4.19 Å.

| Path (Å) | x | y | z | Energy (eV) |
| --- | --- | --- | --- | --- |
| 0.00 | 0.394 | 0.560 | 0.901 | 0.562 |
| 1.04 | 0.397 | 0.557 | 0.887 | 0.807 |
| 2.07 | 0.372 | 0.562 | 0.905 | 1.032 |
| 3.11 | 0.294 | 0.531 | 0.930 | 1.245 |
| 4.15 | 0.201 | 0.497 | 0.956 | 1.406 |
| 4.96 | 0.130 | 0.476 | 0.974 | 1.325 |
| 5.76 | 0.069 | 0.472 | 0.986 | 1.203 |
| 6.56 | 0.030 | 0.481 | 0.989 | 0.940 |
| 7.36 | 0.017 | 0.476 | 0.989 | 0.807 |

Hop 7 takes the ion from the site of atom 15 in cell [0 0 0] to that of atom 13. At the highest image its neighbours are Tl at 3.10, Tl at 3.30, Tl at 3.33, I at 3.89, I at 4.10, I at 4.34 Å. The tries that converged had saddles at 0.824, 0.825 and 0.824 eV.

| Path (Å) | x | y | z | Energy (eV) |
| --- | --- | --- | --- | --- |
| 0.00 | 0.737 | 0.904 | 0.712 | 0.045 |
| 0.78 | 0.747 | 0.906 | 0.704 | 0.103 |
| 1.56 | 0.746 | 0.911 | 0.692 | 0.516 |
| 2.35 | 0.718 | 0.908 | 0.676 | 0.661 |
| 3.14 | 0.682 | 0.911 | 0.632 | 0.764 |
| 3.94 | 0.641 | 0.917 | 0.584 | 0.824 |
| 4.72 | 0.598 | 0.926 | 0.541 | 0.762 |
| 5.50 | 0.559 | 0.939 | 0.506 | 0.645 |
| 6.28 | 0.534 | 0.953 | 0.494 | 0.626 |

Hop 8 takes the ion from the site of atom 18 in cell [0 0 0] to that of atom 16. At the highest image its neighbours are Mg at 2.79, Rb at 3.54, Mg at 3.58, Rb at 3.58, Tl at 3.78, I at 4.26 Å. The tries that converged had saddles at 1.014, 1.015 and 1.016 eV.

| Path (Å) | x | y | z | Energy (eV) |
| --- | --- | --- | --- | --- |
| 0.00 | 0.253 | 0.382 | 0.236 | 0.689 |
| 0.92 | 0.252 | 0.362 | 0.234 | 0.704 |
| 1.84 | 0.248 | 0.317 | 0.237 | 0.892 |
| 2.76 | 0.245 | 0.281 | 0.239 | 1.014 |
| 3.81 | 0.268 | 0.218 | 0.243 | 0.988 |
| 4.86 | 0.298 | 0.146 | 0.237 | 0.994 |
| 5.93 | 0.286 | 0.124 | 0.236 | 0.955 |
| 7.00 | 0.279 | 0.085 | 0.233 | 0.683 |
| 8.06 | 0.275 | 0.053 | 0.233 | 0.669 |

Hop 9 takes the ion from the site of atom 17 in cell [−1 0 0] to that of atom 11. At the highest image its neighbours are Tl at 3.11, Tl at 3.27, Tl at 3.35, I at 3.92, I at 4.07, I at 4.37 Å. The tries that converged had saddles at 0.824, 0.825 and 0.824 eV.

| Path (Å) | x | y | z | Energy (eV) |
| --- | --- | --- | --- | --- |
| 0.00 | -0.208 | 0.533 | 0.714 | 0.049 |
| 0.76 | -0.220 | 0.531 | 0.708 | 0.109 |
| 1.53 | -0.214 | 0.527 | 0.694 | 0.543 |
| 2.31 | -0.186 | 0.531 | 0.675 | 0.660 |
| 3.10 | -0.152 | 0.527 | 0.630 | 0.768 |
| 3.88 | -0.111 | 0.522 | 0.583 | 0.824 |
| 4.69 | -0.068 | 0.512 | 0.538 | 0.753 |
| 5.50 | -0.027 | 0.497 | 0.503 | 0.637 |
| 6.31 | -0.005 | 0.484 | 0.493 | 0.624 |

Hop 10 takes the ion from the site of atom 23 in cell [−1 0 1] to that of atom 12. At the highest image its neighbours are Hg at 2.71, Tl at 3.67, Mg at 3.68, Tl at 3.78, Rb at 3.88, I at 4.10 Å. The tries that converged had saddles at 0.884, 0.879 and 0.875 eV.

| Path (Å) | x | y | z | Energy (eV) |
| --- | --- | --- | --- | --- |
| 0.00 | -0.356 | 0.365 | 1.068 | 0.561 |
| 0.62 | -0.362 | 0.366 | 1.076 | 0.574 |
| 1.24 | -0.371 | 0.368 | 1.089 | 0.713 |
| 1.86 | -0.365 | 0.363 | 1.082 | 0.875 |
| 2.88 | -0.324 | 0.347 | 1.043 | 0.805 |
| 3.90 | -0.249 | 0.359 | 1.014 | 0.858 |
| 4.91 | -0.163 | 0.387 | 0.994 | 0.875 |
| 5.92 | -0.076 | 0.427 | 0.984 | 0.767 |
| 6.94 | -0.007 | 0.466 | 0.987 | 0.690 |

Hop 11 takes the ion from the site of atom 14 in cell [0 −1 −1] to that of atom 7. At the highest image its neighbours are Hg at 2.71, Mg at 3.59, Tl at 3.71, Tl at 3.80, Rb at 3.89, I at 4.06 Å. The tries that converged had saddles at 0.861, 0.861 and 0.862 eV.

| Path (Å) | x | y | z | Energy (eV) |
| --- | --- | --- | --- | --- |
| 0.00 | 0.536 | -0.035 | -0.013 | 0.682 |
| 1.05 | 0.607 | 0.007 | -0.016 | 0.757 |
| 2.09 | 0.696 | 0.049 | -0.006 | 0.858 |
| 3.14 | 0.784 | 0.078 | 0.016 | 0.839 |
| 4.20 | 0.861 | 0.089 | 0.047 | 0.791 |
| 5.26 | 0.905 | 0.071 | 0.090 | 0.861 |
| 5.89 | 0.908 | 0.068 | 0.092 | 0.697 |
| 6.54 | 0.896 | 0.071 | 0.076 | 0.565 |
| 7.19 | 0.887 | 0.072 | 0.067 | 0.555 |

Hop 12 takes the ion from the site of atom 19 in cell [0 0 0] to that of atom 8. At the highest image its neighbours are Mg at 2.78, Mg at 3.47, Rb at 3.54, Rb at 3.55, Tl at 3.76, I at 4.15 Å. The tries that converged had saddles at 0.868 and 0.861 eV.

| Path (Å) | x | y | z | Energy (eV) |
| --- | --- | --- | --- | --- |
| 0.00 | 0.119 | 0.234 | 0.734 | 0.515 |
| 1.00 | 0.141 | 0.234 | 0.735 | 0.518 |
| 1.98 | 0.179 | 0.240 | 0.735 | 0.729 |
| 2.96 | 0.196 | 0.248 | 0.735 | 0.857 |
| 3.92 | 0.261 | 0.220 | 0.731 | 0.832 |
| 4.88 | 0.319 | 0.194 | 0.734 | 0.861 |
| 5.96 | 0.346 | 0.198 | 0.735 | 0.622 |
| 7.03 | 0.403 | 0.203 | 0.738 | 0.468 |
| 8.09 | 0.420 | 0.202 | 0.736 | 0.483 |

Hop 13 takes the ion from the site of atom 13 in cell [0 0 0] to that of atom 9. At the highest image its neighbours are Tl at 3.15, Tl at 3.26, Tl at 3.38, I at 3.93, I at 4.06, I at 4.32 Å. The tries that converged had saddles at 1.000, 1.001 and 1.000 eV.

| Path (Å) | x | y | z | Energy (eV) |
| --- | --- | --- | --- | --- |
| 0.00 | 0.524 | 0.946 | 0.479 | 0.818 |
| 0.74 | 0.536 | 0.920 | 0.468 | 0.839 |
| 1.47 | 0.550 | 0.884 | 0.436 | 0.946 |
| 2.19 | 0.560 | 0.848 | 0.396 | 1.000 |
| 3.01 | 0.564 | 0.806 | 0.345 | 0.905 |
| 3.81 | 0.562 | 0.771 | 0.297 | 0.730 |
| 4.60 | 0.560 | 0.739 | 0.270 | 0.608 |
| 5.39 | 0.563 | 0.724 | 0.257 | 0.134 |
| 6.17 | 0.572 | 0.740 | 0.252 | 0.043 |

Hop 14 takes the ion from the site of atom 19 in cell [0 0 0] to that of atom 11. At the highest image its neighbours are Tl at 3.09, Tl at 3.23, Rb at 3.49, I at 3.94, I at 4.09, I at 4.25 Å. The tries that converged had saddles at 0.708, 0.714 and 0.709 eV.

| Path (Å) | x | y | z | Energy (eV) |
| --- | --- | --- | --- | --- |
| 0.00 | 0.078 | 0.239 | 0.723 | 0.049 |
| 0.96 | 0.070 | 0.216 | 0.723 | 0.182 |
| 1.91 | 0.070 | 0.226 | 0.724 | 0.463 |
| 2.84 | 0.075 | 0.264 | 0.698 | 0.464 |
| 3.76 | 0.071 | 0.303 | 0.646 | 0.612 |
| 4.67 | 0.065 | 0.350 | 0.590 | 0.708 |
| 5.40 | 0.057 | 0.388 | 0.548 | 0.640 |
| 6.13 | 0.046 | 0.423 | 0.510 | 0.507 |
| 6.88 | 0.035 | 0.443 | 0.496 | 0.485 |

Hop 15 takes the ion from the site of atom 13 in cell [0 −1 0] to that of atom 8. At the highest image its neighbours are Tl at 3.09, Tl at 3.24, Rb at 3.46, I at 4.03, I at 4.17, I at 4.25 Å. The tries that converged had saddles at 0.753, 0.754 and 0.753 eV.

| Path (Å) | x | y | z | Energy (eV) |
| --- | --- | --- | --- | --- |
| 0.00 | 0.492 | -0.002 | 0.496 | 0.515 |
| 0.94 | 0.478 | 0.043 | 0.536 | 0.635 |
| 1.88 | 0.467 | 0.090 | 0.591 | 0.753 |
| 2.59 | 0.461 | 0.125 | 0.635 | 0.695 |
| 3.30 | 0.458 | 0.157 | 0.677 | 0.576 |
| 4.02 | 0.457 | 0.185 | 0.713 | 0.497 |
| 4.76 | 0.462 | 0.208 | 0.717 | 0.442 |
| 5.50 | 0.461 | 0.210 | 0.721 | 0.068 |
| 6.25 | 0.459 | 0.198 | 0.726 | 0.000 |

Hop 16 takes the ion from the site of atom 22 in cell [−1 0 0] to that of atom 11. At the highest image its neighbours are Tl at 3.15, Tl at 3.27, Tl at 3.39, I at 3.93, I at 4.07, I at 4.34 Å. The tries that converged had saddles at 0.971, 0.971 and 0.971 eV.

| Path (Å) | x | y | z | Energy (eV) |
| --- | --- | --- | --- | --- |
| 0.00 | -0.043 | 0.693 | 0.252 | 0.049 |
| 0.77 | -0.035 | 0.710 | 0.258 | 0.142 |
| 1.55 | -0.031 | 0.696 | 0.269 | 0.596 |
| 2.33 | -0.034 | 0.664 | 0.296 | 0.713 |
| 3.12 | -0.036 | 0.629 | 0.345 | 0.881 |
| 3.93 | -0.033 | 0.588 | 0.395 | 0.971 |
| 4.65 | -0.023 | 0.551 | 0.436 | 0.920 |
| 5.38 | -0.009 | 0.514 | 0.468 | 0.815 |
| 6.12 | 0.003 | 0.491 | 0.478 | 0.799 |

Hop 17 takes the ion from the site of atom 18 in cell [0 0 0] to that of atom 11. At the highest image its neighbours are Tl at 3.14, Tl at 3.23, Rb at 3.54, I at 3.92, I at 4.05, I at 4.21 Å. The tries that converged had saddles at 0.853, 0.853 and 0.853 eV.

| Path (Å) | x | y | z | Energy (eV) |
| --- | --- | --- | --- | --- |
| 0.00 | 0.247 | 0.411 | 0.245 | 0.049 |
| 0.73 | 0.260 | 0.418 | 0.247 | 0.117 |
| 1.46 | 0.252 | 0.423 | 0.252 | 0.435 |
| 2.19 | 0.223 | 0.423 | 0.266 | 0.451 |
| 2.92 | 0.194 | 0.426 | 0.309 | 0.608 |
| 3.65 | 0.160 | 0.426 | 0.355 | 0.791 |
| 4.36 | 0.123 | 0.429 | 0.399 | 0.853 |
| 5.14 | 0.084 | 0.438 | 0.443 | 0.749 |
| 5.93 | 0.047 | 0.450 | 0.474 | 0.669 |

Hop 18 takes the ion from the site of atom 23 in cell [0 1 1] to that of atom 14. At the highest image its neighbours are Tl at 3.08, Rb at 3.49, I at 3.99, I at 4.05, I at 4.52, I at 4.64 Å.

| Path (Å) | x | y | z | Energy (eV) |
| --- | --- | --- | --- | --- |
| 0.00 | 0.612 | 1.343 | 1.072 | 0.566 |
| 1.23 | 0.611 | 1.348 | 1.077 | 0.556 |
| 2.44 | 0.608 | 1.339 | 1.076 | 1.174 |
| 3.67 | 0.609 | 1.274 | 1.026 | 1.394 |
| 4.90 | 0.577 | 1.172 | 0.992 | 1.537 |
| 6.10 | 0.534 | 1.064 | 0.984 | 1.350 |
| 7.29 | 0.540 | 0.995 | 0.984 | 0.877 |
| 8.49 | 0.519 | 0.966 | 0.988 | 0.684 |
| 9.69 | 0.519 | 0.964 | 0.987 | 0.733 |

Hop 19 takes the ion from the site of atom 12 in cell [1 0 −1] to that of atom 7. At the highest image its neighbours are Tl at 3.09, Rb at 3.49, I at 3.95, I at 3.97, I at 4.35, I at 4.59 Å.

| Path (Å) | x | y | z | Energy (eV) |
| --- | --- | --- | --- | --- |
| 0.00 | 1.005 | 0.474 | -0.015 | 0.683 |
| 0.79 | 0.990 | 0.449 | -0.015 | 0.776 |
| 1.57 | 0.983 | 0.406 | -0.013 | 1.259 |
| 2.36 | 0.981 | 0.349 | -0.009 | 1.546 |
| 3.16 | 0.955 | 0.277 | -0.001 | 1.638 |
| 4.32 | 0.923 | 0.176 | 0.029 | 1.487 |
| 5.48 | 0.908 | 0.099 | 0.068 | 1.205 |
| 6.63 | 0.922 | 0.075 | 0.094 | 0.803 |
| 7.80 | 0.917 | 0.088 | 0.072 | 0.539 |

Hop 20 takes the ion from the site of atom 18 in cell [0 0 0] to that of atom 9. At the highest image its neighbours are Mg at 2.66, Tl at 3.52, Tl at 3.59, Tl at 3.83, Rb at 3.92, Rb at 4.11 Å. The tries that converged had saddles at 1.000, 0.998 and 0.995 eV.

| Path (Å) | x | y | z | Energy (eV) |
| --- | --- | --- | --- | --- |
| 0.00 | 0.257 | 0.435 | 0.235 | 0.819 |
| 0.68 | 0.264 | 0.442 | 0.231 | 0.836 |
| 1.36 | 0.273 | 0.445 | 0.232 | 0.956 |
| 2.04 | 0.289 | 0.449 | 0.232 | 0.995 |
| 3.02 | 0.324 | 0.471 | 0.233 | 0.892 |
| 3.99 | 0.371 | 0.519 | 0.234 | 0.928 |
| 4.96 | 0.430 | 0.593 | 0.235 | 0.940 |
| 5.93 | 0.491 | 0.669 | 0.238 | 0.776 |
| 6.90 | 0.541 | 0.724 | 0.244 | 0.669 |

Hop 21 takes the ion from the site of atom 16 in cell [0 1 0] to that of atom 13. At the highest image its neighbours are Tl at 3.13, Tl at 3.23, Rb at 3.52, I at 3.94, I at 4.14, I at 4.20 Å. The tries that converged had saddles at 0.847, 0.847 and 0.846 eV.

| Path (Å) | x | y | z | Energy (eV) |
| --- | --- | --- | --- | --- |
| 0.00 | 0.282 | 1.023 | 0.244 | 0.043 |
| 0.72 | 0.269 | 1.015 | 0.248 | 0.107 |
| 1.44 | 0.277 | 1.011 | 0.251 | 0.428 |
| 2.17 | 0.304 | 1.012 | 0.263 | 0.440 |
| 2.91 | 0.335 | 1.009 | 0.305 | 0.592 |
| 3.66 | 0.370 | 1.011 | 0.351 | 0.781 |
| 4.40 | 0.408 | 1.008 | 0.397 | 0.846 |
| 5.19 | 0.446 | 0.999 | 0.442 | 0.739 |
| 5.98 | 0.482 | 0.987 | 0.474 | 0.659 |

Hop 22 takes the ion from the site of atom 22 in cell [−1 −1 0] to that of atom 16. At the highest image its neighbours are Mg at 2.65, Tl at 3.50, Tl at 3.61, Tl at 3.84, Rb at 3.93, Rb at 4.07 Å. The tries that converged had saddles at 0.989, 0.990 and 0.989 eV.

| Path (Å) | x | y | z | Energy (eV) |
| --- | --- | --- | --- | --- |
| 0.00 | -0.015 | -0.291 | 0.246 | 0.690 |
| 1.00 | 0.035 | -0.239 | 0.236 | 0.787 |
| 2.00 | 0.098 | -0.160 | 0.232 | 0.951 |
| 2.99 | 0.159 | -0.086 | 0.232 | 0.927 |
| 3.97 | 0.206 | -0.036 | 0.231 | 0.876 |
| 4.95 | 0.241 | -0.015 | 0.229 | 0.989 |
| 5.94 | 0.257 | -0.013 | 0.227 | 0.873 |
| 6.90 | 0.273 | 0.002 | 0.228 | 0.783 |
| 7.86 | 0.271 | -0.002 | 0.231 | 0.808 |

Hop 23 takes the ion from the site of atom 25 in cell [0 0 0] to that of atom 12. At the highest image its neighbours are Hg at 2.67, Tl at 3.24, Tl at 3.36, I at 3.83, I at 4.02, I at 4.15 Å. The tries that converged had saddles at 1.099, 1.097 and 1.098 eV.

| Path (Å) | x | y | z | Energy (eV) |
| --- | --- | --- | --- | --- |
| 0.00 | 0.116 | 0.848 | 0.905 | 0.558 |
| 1.40 | 0.108 | 0.840 | 0.903 | 0.612 |
| 2.81 | 0.115 | 0.852 | 0.885 | 0.806 |
| 4.23 | 0.132 | 0.854 | 0.892 | 0.893 |
| 5.64 | 0.119 | 0.783 | 0.915 | 0.924 |
| 7.05 | 0.084 | 0.667 | 0.941 | 1.097 |
| 7.90 | 0.060 | 0.594 | 0.962 | 1.005 |
| 8.74 | 0.035 | 0.530 | 0.980 | 0.836 |
| 9.58 | 0.019 | 0.491 | 0.987 | 0.790 |

Hop 24 takes the ion from the site of atom 21 in cell [0 0 0] to that of atom 14. At the highest image its neighbours are Hg at 2.68, Tl at 3.24, Tl at 3.36, I at 3.84, I at 4.03, I at 4.16 Å. The tries that converged had saddles at 1.114, 1.113 and 1.110 eV.

| Path (Å) | x | y | z | Energy (eV) |
| --- | --- | --- | --- | --- |
| 0.00 | 0.413 | 0.585 | 0.904 | 0.562 |
| 1.37 | 0.421 | 0.593 | 0.902 | 0.613 |
| 2.75 | 0.415 | 0.583 | 0.885 | 0.805 |
| 4.14 | 0.398 | 0.586 | 0.893 | 0.893 |
| 5.54 | 0.412 | 0.653 | 0.915 | 0.941 |
| 6.94 | 0.447 | 0.766 | 0.941 | 1.110 |
| 7.78 | 0.470 | 0.839 | 0.962 | 1.018 |
| 8.62 | 0.494 | 0.904 | 0.981 | 0.851 |
| 9.47 | 0.509 | 0.942 | 0.987 | 0.806 |

Hop 25 takes the ion from the site of atom 24 in cell [0 0 0] to that of atom 21. At the highest image its neighbours are Mg at 2.65, Tl at 3.34, Tl at 3.34, I at 4.22, I at 4.23, I at 4.35 Å. The tries that converged had saddles at 1.046, 1.047 and 1.048 eV.

| Path (Å) | x | y | z | Energy (eV) |
| --- | --- | --- | --- | --- |
| 0.00 | 0.403 | 0.579 | 0.594 | 0.808 |
| 1.16 | 0.407 | 0.583 | 0.590 | 0.783 |
| 2.33 | 0.407 | 0.591 | 0.650 | 0.886 |
| 3.49 | 0.412 | 0.583 | 0.733 | 1.046 |
| 4.54 | 0.414 | 0.577 | 0.800 | 0.966 |
| 5.60 | 0.411 | 0.569 | 0.847 | 0.914 |
| 6.65 | 0.402 | 0.572 | 0.866 | 0.948 |
| 7.68 | 0.399 | 0.573 | 0.873 | 0.714 |
| 8.72 | 0.401 | 0.570 | 0.882 | 0.493 |

Hop 26 takes the ion from the site of atom 25 in cell [0 0 0] to that of atom 10. At the highest image its neighbours are Mg at 2.65, Tl at 3.33, Tl at 3.34, I at 4.22, I at 4.22, I at 4.35 Å. The tries that converged had saddles at 1.054, 1.087 and 1.092 eV.

| Path (Å) | x | y | z | Energy (eV) |
| --- | --- | --- | --- | --- |
| 0.00 | 0.128 | 0.865 | 0.882 | 0.494 |
| 1.06 | 0.130 | 0.863 | 0.874 | 0.729 |
| 2.11 | 0.126 | 0.865 | 0.867 | 0.958 |
| 3.16 | 0.118 | 0.866 | 0.844 | 0.920 |
| 4.21 | 0.115 | 0.860 | 0.799 | 0.975 |
| 5.26 | 0.118 | 0.853 | 0.732 | 1.054 |
| 6.30 | 0.122 | 0.846 | 0.656 | 0.915 |
| 7.35 | 0.120 | 0.849 | 0.594 | 0.780 |
| 8.41 | 0.126 | 0.856 | 0.593 | 0.791 |

Hop 27 takes the ion from the site of atom 14 in cell [0 0 −1] to that of atom 9. At the highest image its neighbours are Hg at 2.67, Tl at 3.25, Tl at 3.32, I at 3.89, I at 4.08, I at 4.20 Å. The tries that converged had saddles at 1.119, 1.119 and 1.119 eV.

| Path (Å) | x | y | z | Energy (eV) |
| --- | --- | --- | --- | --- |
| 0.00 | 0.516 | 0.952 | -0.001 | 0.819 |
| 0.82 | 0.518 | 0.926 | 0.035 | 0.889 |
| 1.64 | 0.522 | 0.891 | 0.080 | 1.043 |
| 2.46 | 0.527 | 0.849 | 0.128 | 1.119 |
| 3.51 | 0.540 | 0.797 | 0.183 | 1.021 |
| 4.56 | 0.557 | 0.758 | 0.226 | 0.922 |
| 5.60 | 0.556 | 0.732 | 0.228 | 0.795 |
| 6.65 | 0.567 | 0.744 | 0.218 | 0.618 |
| 7.69 | 0.574 | 0.747 | 0.221 | 0.564 |

Hop 28 takes the ion from the site of atom 25 in cell [1 −1 −1] to that of atom 7. At the highest image its neighbours are Mg at 2.70, Hg at 3.51, Rb at 3.62, Mg at 3.83, I at 4.19, Hg at 4.35 Å. The tries that converged had saddles at 1.086, 1.089 and 1.083 eV.

| Path (Å) | x | y | z | Energy (eV) |
| --- | --- | --- | --- | --- |
| 0.00 | 1.121 | -0.127 | -0.112 | 0.682 |
| 1.27 | 1.108 | -0.117 | -0.094 | 0.770 |
| 2.51 | 1.089 | -0.100 | -0.060 | 0.999 |
| 3.75 | 1.063 | -0.079 | -0.030 | 0.903 |
| 4.97 | 0.999 | -0.018 | -0.005 | 0.963 |
| 6.18 | 0.954 | 0.039 | 0.028 | 1.083 |
| 6.85 | 0.941 | 0.056 | 0.050 | 1.039 |
| 7.52 | 0.933 | 0.065 | 0.066 | 0.897 |
| 8.19 | 0.921 | 0.075 | 0.086 | 0.779 |

Hop 29 takes the ion from the site of atom 23 in cell [0 0 1] to that of atom 21. At the highest image its neighbours are Mg at 2.70, Hg at 3.51, Rb at 3.62, Mg at 3.85, I at 4.19, I at 4.37 Å. The tries that converged had saddles at 1.102, 1.084 and 1.086 eV.

| Path (Å) | x | y | z | Energy (eV) |
| --- | --- | --- | --- | --- |
| 0.00 | 0.608 | 0.360 | 1.086 | 0.806 |
| 0.87 | 0.602 | 0.364 | 1.079 | 0.797 |
| 1.72 | 0.591 | 0.376 | 1.056 | 1.011 |
| 2.58 | 0.576 | 0.396 | 1.029 | 1.084 |
| 3.69 | 0.542 | 0.439 | 0.999 | 0.967 |
| 4.80 | 0.483 | 0.500 | 0.979 | 0.914 |
| 5.91 | 0.450 | 0.527 | 0.954 | 1.023 |
| 7.01 | 0.427 | 0.546 | 0.919 | 0.928 |
| 8.12 | 0.410 | 0.562 | 0.887 | 0.716 |

Hop 30 takes the ion from the site of atom 22 in cell [−1 0 1] to that of atom 12. At the highest image its neighbours are Hg at 2.67, Tl at 3.24, Tl at 3.32, I at 3.91, I at 4.06, I at 4.20 Å. The tries that converged had saddles at 1.110, 1.110 and 1.110 eV.

| Path (Å) | x | y | z | Energy (eV) |
| --- | --- | --- | --- | --- |
| 0.00 | -0.046 | 0.688 | 1.219 | 0.560 |
| 1.05 | -0.038 | 0.692 | 1.218 | 0.623 |
| 2.10 | -0.028 | 0.704 | 1.227 | 0.801 |
| 3.13 | -0.028 | 0.677 | 1.224 | 0.903 |
| 4.17 | -0.011 | 0.640 | 1.182 | 1.010 |
| 5.23 | 0.003 | 0.587 | 1.127 | 1.110 |
| 6.05 | 0.007 | 0.544 | 1.079 | 1.030 |
| 6.88 | 0.010 | 0.508 | 1.034 | 0.871 |
| 7.71 | 0.011 | 0.482 | 0.998 | 0.801 |

Hop 31 takes the ion from the site of atom 26 in cell [−1 0 0] to that of atom 11. At the highest image its neighbours are Tl at 3.16, Tl at 3.21, Rb at 3.51, I at 4.03, I at 4.08, I at 4.19 Å. The tries that converged had saddles at 0.882, 0.889 and 0.885 eV.

| Path (Å) | x | y | z | Energy (eV) |
| --- | --- | --- | --- | --- |
| 0.00 | -0.081 | 0.086 | 0.402 | 0.049 |
| 0.92 | -0.081 | 0.090 | 0.402 | 0.048 |
| 1.82 | -0.080 | 0.074 | 0.382 | 0.192 |
| 2.70 | -0.088 | 0.084 | 0.393 | 0.449 |
| 3.60 | -0.076 | 0.133 | 0.415 | 0.532 |
| 4.52 | -0.049 | 0.205 | 0.437 | 0.745 |
| 5.44 | -0.019 | 0.285 | 0.461 | 0.882 |
| 6.39 | 0.008 | 0.366 | 0.481 | 0.751 |
| 7.33 | 0.027 | 0.432 | 0.486 | 0.664 |

Hop 32 takes the ion from the site of atom 24 in cell [0 0 0] to that of atom 11. At the highest image its neighbours are Tl at 3.13, Tl at 3.16, Rb at 3.50, I at 4.00, I at 4.04, I at 4.25 Å. The tries that converged had saddles at 0.679, 0.677 and 0.680 eV.

| Path (Å) | x | y | z | Energy (eV) |
| --- | --- | --- | --- | --- |
| 0.00 | 0.399 | 0.562 | 0.574 | 0.049 |
| 0.89 | 0.404 | 0.562 | 0.580 | 0.064 |
| 1.77 | 0.415 | 0.562 | 0.593 | 0.293 |
| 2.65 | 0.401 | 0.570 | 0.576 | 0.242 |
| 3.52 | 0.346 | 0.551 | 0.558 | 0.331 |
| 4.40 | 0.274 | 0.522 | 0.537 | 0.554 |
| 5.28 | 0.196 | 0.494 | 0.514 | 0.677 |
| 6.12 | 0.124 | 0.473 | 0.495 | 0.583 |
| 6.95 | 0.059 | 0.457 | 0.487 | 0.493 |

Hop 33 takes the ion from the site of atom 20 in cell [0 1 0] to that of atom 13. At the highest image its neighbours are Tl at 3.16, Tl at 3.23, Rb at 3.51, I at 4.04, I at 4.11, I at 4.17 Å. The tries that converged had saddles at 0.864, 0.864 and 0.864 eV.

| Path (Å) | x | y | z | Energy (eV) |
| --- | --- | --- | --- | --- |
| 0.00 | 0.611 | 1.350 | 0.402 | 0.043 |
| 0.88 | 0.605 | 1.356 | 0.385 | 0.177 |
| 1.74 | 0.612 | 1.344 | 0.396 | 0.495 |
| 2.60 | 0.603 | 1.290 | 0.418 | 0.571 |
| 3.44 | 0.577 | 1.224 | 0.440 | 0.757 |
| 4.27 | 0.549 | 1.153 | 0.462 | 0.864 |
| 4.93 | 0.530 | 1.098 | 0.478 | 0.794 |
| 5.59 | 0.512 | 1.042 | 0.486 | 0.683 |
| 6.25 | 0.503 | 1.005 | 0.486 | 0.657 |

Hop 34 takes the ion from the site of atom 13 in cell [0 0 0] to that of atom 10. At the highest image its neighbours are Tl at 3.12, Tl at 3.16, Rb at 3.49, I at 4.03, I at 4.06, I at 4.24 Å. The tries that converged had saddles at 0.664, 0.665 and 0.664 eV.

| Path (Å) | x | y | z | Energy (eV) |
| --- | --- | --- | --- | --- |
| 0.00 | 0.469 | 0.979 | 0.487 | 0.494 |
| 0.88 | 0.406 | 0.962 | 0.495 | 0.572 |
| 1.76 | 0.330 | 0.940 | 0.515 | 0.664 |
| 2.61 | 0.255 | 0.913 | 0.537 | 0.540 |
| 3.46 | 0.185 | 0.885 | 0.558 | 0.325 |
| 4.29 | 0.132 | 0.867 | 0.574 | 0.225 |
| 5.13 | 0.118 | 0.871 | 0.590 | 0.299 |
| 5.97 | 0.116 | 0.876 | 0.591 | 0.141 |
| 6.81 | 0.131 | 0.873 | 0.575 | 0.043 |

Hop 35 takes the ion from the site of atom 15 in cell [0 0 0] to that of atom 14. At the highest image its neighbours are Hg at 2.68, Tl at 3.30, Tl at 3.74, I at 4.00, I at 4.03, Mg at 4.09 Å. The tries that converged had saddles at 0.981, 0.983 and 0.977 eV.

| Path (Å) | x | y | z | Energy (eV) |
| --- | --- | --- | --- | --- |
| 0.00 | 0.739 | 0.920 | 0.762 | 0.564 |
| 0.78 | 0.735 | 0.944 | 0.776 | 0.604 |
| 1.55 | 0.726 | 0.973 | 0.798 | 0.765 |
| 2.33 | 0.694 | 0.983 | 0.818 | 0.977 |
| 3.09 | 0.676 | 0.991 | 0.833 | 0.854 |
| 3.84 | 0.641 | 1.001 | 0.869 | 0.791 |
| 4.58 | 0.601 | 0.995 | 0.909 | 0.746 |
| 5.31 | 0.561 | 0.979 | 0.948 | 0.667 |
| 6.03 | 0.528 | 0.963 | 0.977 | 0.626 |

Hop 36 takes the ion from the site of atom 26 in cell [0 1 0] to that of atom 13. At the highest image its neighbours are Tl at 3.20, Tl at 3.27, Tl at 3.35, I at 3.88, I at 3.96, I at 4.24 Å. The tries that converged had saddles at 0.865, 0.865 and 0.865 eV.

| Path (Å) | x | y | z | Energy (eV) |
| --- | --- | --- | --- | --- |
| 0.00 | 0.891 | 1.059 | 0.403 | 0.046 |
| 0.87 | 0.899 | 1.051 | 0.387 | 0.171 |
| 1.74 | 0.888 | 1.055 | 0.396 | 0.502 |
| 2.59 | 0.833 | 1.040 | 0.421 | 0.591 |
| 3.44 | 0.765 | 1.014 | 0.444 | 0.771 |
| 4.27 | 0.691 | 0.990 | 0.464 | 0.865 |
| 4.99 | 0.628 | 0.974 | 0.479 | 0.799 |
| 5.70 | 0.570 | 0.962 | 0.486 | 0.691 |
| 6.42 | 0.535 | 0.963 | 0.487 | 0.664 |

Hop 37 takes the ion from the site of atom 16 in cell [0 1 1] to that of atom 14. At the highest image its neighbours are Tl at 3.12, Tl at 3.15, Rb at 3.48, I at 3.95, I at 4.01, I at 4.13 Å.

| Path (Å) | x | y | z | Energy (eV) |
| --- | --- | --- | --- | --- |
| 0.00 | 0.276 | 1.024 | 1.234 | 0.564 |
| 0.99 | 0.260 | 1.013 | 1.231 | 0.764 |
| 1.97 | 0.289 | 1.015 | 1.226 | 0.914 |
| 2.96 | 0.307 | 1.009 | 1.202 | 0.971 |
| 3.94 | 0.354 | 1.002 | 1.148 | 1.219 |
| 4.91 | 0.408 | 0.997 | 1.090 | 1.375 |
| 5.87 | 0.458 | 0.982 | 1.040 | 1.259 |
| 6.83 | 0.500 | 0.959 | 1.013 | 0.865 |
| 7.79 | 0.517 | 0.958 | 0.987 | 0.658 |

Hop 38 takes the ion from the site of atom 18 in cell [0 0 1] to that of atom 12. At the highest image its neighbours are Tl at 3.12, Tl at 3.16, Rb at 3.47, I at 3.94, I at 4.00, I at 4.13 Å.

| Path (Å) | x | y | z | Energy (eV) |
| --- | --- | --- | --- | --- |
| 0.00 | 0.252 | 0.408 | 1.236 | 0.559 |
| 0.93 | 0.272 | 0.419 | 1.240 | 0.696 |
| 1.87 | 0.252 | 0.420 | 1.237 | 0.901 |
| 2.83 | 0.221 | 0.424 | 1.201 | 0.982 |
| 3.81 | 0.175 | 0.429 | 1.146 | 1.252 |
| 4.79 | 0.122 | 0.435 | 1.087 | 1.404 |
| 5.80 | 0.070 | 0.451 | 1.033 | 1.277 |
| 6.80 | 0.026 | 0.475 | 1.007 | 0.887 |
| 7.80 | 0.011 | 0.477 | 0.986 | 0.670 |

Hop 39 takes the ion from the site of atom 17 in cell [−1 0 0] to that of atom 12. At the highest image its neighbours are Hg at 2.68, Tl at 3.27, Tl at 3.57, I at 4.08, I at 4.15, I at 4.16 Å. The tries that converged had saddles at 0.833, 0.833 and 0.834 eV.

| Path (Å) | x | y | z | Energy (eV) |
| --- | --- | --- | --- | --- |
| 0.00 | -0.209 | 0.517 | 0.762 | 0.560 |
| 0.93 | -0.216 | 0.504 | 0.758 | 0.605 |
| 1.85 | -0.226 | 0.500 | 0.747 | 0.813 |
| 2.75 | -0.201 | 0.502 | 0.750 | 0.811 |
| 3.64 | -0.177 | 0.466 | 0.793 | 0.833 |
| 4.56 | -0.141 | 0.438 | 0.838 | 0.800 |
| 5.49 | -0.095 | 0.433 | 0.885 | 0.758 |
| 6.41 | -0.044 | 0.449 | 0.935 | 0.686 |
| 7.35 | 0.000 | 0.471 | 0.976 | 0.624 |

Hop 40 takes the ion from the site of atom 26 in cell [0 0 0] to that of atom 7. At the highest image its neighbours are Mg at 2.64, Tl at 3.52, Tl at 3.55, Tl at 3.82, Rb at 3.99, Tl at 4.02 Å. The tries that converged had saddles at 1.035, 1.026 and 1.025 eV.

| Path (Å) | x | y | z | Energy (eV) |
| --- | --- | --- | --- | --- |
| 0.00 | 0.898 | 0.078 | 0.387 | 0.682 |
| 0.53 | 0.897 | 0.080 | 0.378 | 0.748 |
| 1.06 | 0.899 | 0.078 | 0.377 | 0.907 |
| 1.61 | 0.903 | 0.074 | 0.371 | 0.990 |
| 2.15 | 0.908 | 0.069 | 0.360 | 1.025 |
| 3.26 | 0.912 | 0.063 | 0.309 | 0.929 |
| 4.37 | 0.906 | 0.072 | 0.238 | 0.980 |
| 5.47 | 0.901 | 0.084 | 0.158 | 0.830 |
| 6.56 | 0.904 | 0.094 | 0.087 | 0.688 |

Hop 41 takes the ion from the site of atom 20 in cell [−1 0 0] to that of atom 11. At the highest image its neighbours are Tl at 3.20, Tl at 3.27, Tl at 3.36, I at 3.87, I at 3.95, I at 4.25 Å. The tries that converged had saddles at 0.859, 0.860 and 0.861 eV.

| Path (Å) | x | y | z | Energy (eV) |
| --- | --- | --- | --- | --- |
| 0.00 | -0.368 | 0.371 | 0.402 | 0.050 |
| 0.83 | -0.362 | 0.376 | 0.405 | 0.042 |
| 1.65 | -0.362 | 0.384 | 0.395 | 0.058 |
| 2.48 | -0.344 | 0.392 | 0.396 | 0.467 |
| 3.33 | -0.306 | 0.396 | 0.420 | 0.577 |
| 4.19 | -0.237 | 0.422 | 0.443 | 0.761 |
| 5.06 | -0.160 | 0.447 | 0.464 | 0.859 |
| 6.10 | -0.070 | 0.468 | 0.483 | 0.738 |
| 7.13 | -0.008 | 0.474 | 0.487 | 0.666 |

Hop 42 takes the ion from the site of atom 23 in cell [0 0 0] to that of atom 20. At the highest image its neighbours are Mg at 2.63, Tl at 3.51, Tl at 3.57, Tl at 3.95, Rb at 3.99, I at 4.22 Å. The tries that converged had saddles at 1.016, 1.019 and 1.012 eV.

| Path (Å) | x | y | z | Energy (eV) |
| --- | --- | --- | --- | --- |
| 0.00 | 0.626 | 0.341 | 0.088 | 0.660 |
| 0.91 | 0.628 | 0.347 | 0.145 | 0.762 |
| 1.83 | 0.624 | 0.357 | 0.212 | 0.932 |
| 2.76 | 0.616 | 0.364 | 0.277 | 0.943 |
| 3.70 | 0.615 | 0.371 | 0.329 | 0.904 |
| 4.65 | 0.624 | 0.369 | 0.365 | 1.012 |
| 5.60 | 0.632 | 0.362 | 0.381 | 0.927 |
| 6.54 | 0.635 | 0.356 | 0.383 | 0.706 |
| 7.48 | 0.631 | 0.353 | 0.387 | 0.717 |

Hop 43 takes the ion from the site of atom 24 in cell [0 0 0] to that of atom 13. At the highest image its neighbours are Tl at 3.18, Tl at 3.19, Tl at 3.36, I at 3.88, I at 3.91, I at 4.30 Å. The tries that converged had saddles at 0.665, 0.665 and 0.665 eV.

| Path (Å) | x | y | z | Energy (eV) |
| --- | --- | --- | --- | --- |
| 0.00 | 0.421 | 0.583 | 0.573 | 0.041 |
| 1.21 | 0.426 | 0.588 | 0.572 | 0.011 |
| 2.42 | 0.435 | 0.577 | 0.589 | 0.142 |
| 3.62 | 0.429 | 0.595 | 0.572 | 0.284 |
| 4.82 | 0.432 | 0.606 | 0.568 | 0.295 |
| 6.02 | 0.465 | 0.690 | 0.539 | 0.493 |
| 7.20 | 0.499 | 0.793 | 0.509 | 0.665 |
| 8.17 | 0.517 | 0.877 | 0.490 | 0.562 |
| 9.15 | 0.520 | 0.939 | 0.486 | 0.492 |

Hop 44 takes the ion from the site of atom 19 in cell [0 0 0] to that of atom 12. At the highest image its neighbours are Tl at 3.15, Tl at 3.43, Rb at 3.70, Hg at 3.88, I at 3.96, I at 3.97 Å. The tries that converged had saddles at 1.226, 1.225 and 1.225 eV.

| Path (Å) | x | y | z | Energy (eV) |
| --- | --- | --- | --- | --- |
| 0.00 | 0.077 | 0.235 | 0.738 | 0.559 |
| 1.15 | 0.063 | 0.214 | 0.748 | 0.742 |
| 2.29 | 0.066 | 0.245 | 0.753 | 0.966 |
| 3.43 | 0.029 | 0.275 | 0.801 | 1.061 |
| 4.55 | -0.011 | 0.321 | 0.853 | 1.153 |
| 5.67 | -0.024 | 0.381 | 0.900 | 1.225 |
| 6.64 | -0.036 | 0.423 | 0.929 | 0.896 |
| 7.61 | -0.012 | 0.451 | 0.963 | 0.576 |
| 8.58 | 0.006 | 0.472 | 0.985 | 0.483 |

Hop 45 takes the ion from the site of atom 14 in cell [0 −1 0] to that of atom 8. At the highest image its neighbours are Tl at 3.16, Tl at 3.42, Rb at 3.71, Hg at 3.84, I at 3.96, I at 3.97 Å. The tries that converged had saddles at 1.202, 1.201 and 1.201 eV.

| Path (Å) | x | y | z | Energy (eV) |
| --- | --- | --- | --- | --- |
| 0.00 | 0.523 | -0.038 | 0.985 | 0.515 |
| 1.24 | 0.528 | -0.031 | 0.980 | 0.476 |
| 2.47 | 0.561 | 0.004 | 0.939 | 0.738 |
| 3.70 | 0.556 | 0.054 | 0.898 | 1.201 |
| 5.00 | 0.535 | 0.123 | 0.844 | 1.123 |
| 6.30 | 0.486 | 0.172 | 0.783 | 1.014 |
| 7.60 | 0.478 | 0.216 | 0.764 | 0.744 |
| 8.89 | 0.466 | 0.203 | 0.754 | 0.529 |
| 10.18 | 0.464 | 0.202 | 0.746 | 0.556 |

Hop 46 takes the ion from the site of atom 11 in cell [0 0 0] to that of atom 10. At the highest image its neighbours are Tl at 3.18, Tl at 3.19, Tl at 3.36, I at 3.88, I at 3.91, I at 4.30 Å. The tries that converged had saddles at 0.660, 0.660 and 0.660 eV.

| Path (Å) | x | y | z | Energy (eV) |
| --- | --- | --- | --- | --- |
| 0.00 | 0.010 | 0.498 | 0.486 | 0.494 |
| 0.98 | 0.012 | 0.557 | 0.490 | 0.557 |
| 1.97 | 0.030 | 0.642 | 0.509 | 0.660 |
| 2.94 | 0.057 | 0.728 | 0.533 | 0.536 |
| 3.91 | 0.088 | 0.805 | 0.559 | 0.327 |
| 4.89 | 0.103 | 0.842 | 0.571 | 0.294 |
| 5.89 | 0.106 | 0.859 | 0.587 | 0.333 |
| 6.89 | 0.100 | 0.865 | 0.592 | 0.162 |
| 7.90 | 0.107 | 0.852 | 0.574 | 0.049 |

Hop 47 takes the ion from the site of atom 19 in cell [1 1 0] to that of atom 15. At the highest image its neighbours are Mg at 2.62, Tl at 3.42, Tl at 3.78, Rb at 3.91, I at 4.10, I at 4.20 Å. The tries that converged had saddles at 0.840, 0.859 and 0.836 eV.

| Path (Å) | x | y | z | Energy (eV) |
| --- | --- | --- | --- | --- |
| 0.00 | 1.021 | 1.218 | 0.763 | 0.623 |
| 0.56 | 1.000 | 1.207 | 0.769 | 0.648 |
| 1.13 | 0.991 | 1.200 | 0.768 | 0.763 |
| 1.70 | 0.991 | 1.194 | 0.766 | 0.836 |
| 2.55 | 0.975 | 1.161 | 0.764 | 0.742 |
| 3.40 | 0.916 | 1.115 | 0.774 | 0.724 |
| 4.25 | 0.852 | 1.062 | 0.776 | 0.659 |
| 5.12 | 0.797 | 1.005 | 0.764 | 0.527 |
| 6.00 | 0.763 | 0.955 | 0.744 | 0.467 |

Hop 48 takes the ion from the site of atom 17 in cell [0 0 0] to that of atom 8. At the highest image its neighbours are Mg at 2.62, Tl at 3.44, Tl at 3.80, Rb at 3.96, I at 4.11, I at 4.19 Å. The tries that converged had saddles at 0.837, 0.837 and 0.843 eV.

| Path (Å) | x | y | z | Energy (eV) |
| --- | --- | --- | --- | --- |
| 0.00 | 0.769 | 0.479 | 0.748 | 0.515 |
| 1.02 | 0.727 | 0.420 | 0.769 | 0.579 |
| 2.05 | 0.657 | 0.354 | 0.777 | 0.708 |
| 3.09 | 0.579 | 0.295 | 0.769 | 0.724 |
| 4.15 | 0.540 | 0.244 | 0.767 | 0.837 |
| 4.84 | 0.540 | 0.236 | 0.770 | 0.755 |
| 5.54 | 0.525 | 0.226 | 0.768 | 0.637 |
| 6.24 | 0.498 | 0.212 | 0.758 | 0.624 |
| 6.95 | 0.504 | 0.213 | 0.759 | 0.646 |

A hop's forward barrier is its saddle less its start, and its backward one the saddle less its end. The last column is the furthest that any other atom ends from where it began, which is large when the hop rearranges its surroundings.

| Hop | Length (Å) | Start (eV) | Saddle (eV) | End (eV) | Forward (eV) | Back (eV) | Steps | Others move (Å) |
| --- | --- | --- | --- | --- | --- | --- | --- | --- |
| 1 | 4.02 | 0.627 | 0.847 | 0.618 | 0.220 | 0.230 | 100 | 1.55 |
| 2 | 4.05 | 0.494 | 1.016 | 0.676 | 0.523 | 0.341 | 102 | 1.41 |
| 3 | 4.05 | 0.659 | 1.006 | 0.493 | 0.347 | 0.513 | 113 | 1.41 |
| 4 | 4.09 | 0.823 | 0.990 | 0.787 | 0.167 | 0.203 | 84 | 1.50 |
| 5 | 4.11 | 0.567 | 1.400 | 0.791 | 0.834 | 0.609 | 80 | 1.62 |
| 6 | 4.12 | 0.562 | 1.406 | 0.807 | 0.843 | 0.599 | 80 | 1.62 |
| 7 | 4.12 | 0.045 | 0.824 | 0.626 | 0.779 | 0.199 | 79 | 1.54 |
| 8 | 4.12 | 0.689 | 1.014 | 0.669 | 0.324 | 0.345 | 112 | 1.49 |
| 9 | 4.12 | 0.049 | 0.824 | 0.624 | 0.775 | 0.200 | 83 | 1.52 |
| 10 | 4.13 | 0.561 | 0.875 | 0.690 | 0.314 | 0.185 | 94 | 1.69 |
| 11 | 4.13 | 0.682 | 0.861 | 0.555 | 0.179 | 0.306 | 101 | 1.70 |
| 12 | 4.13 | 0.515 | 0.861 | 0.483 | 0.346 | 0.378 | 94 | 1.60 |
| 13 | 4.14 | 0.818 | 1.000 | 0.043 | 0.182 | 0.956 | 72 | 1.58 |
| 14 | 4.14 | 0.049 | 0.708 | 0.485 | 0.658 | 0.222 | 83 | 1.60 |
| 15 | 4.15 | 0.515 | 0.753 | 0.000 | 0.238 | 0.753 | 67 | 1.53 |
| 16 | 4.15 | 0.049 | 0.971 | 0.799 | 0.922 | 0.172 | 64 | 1.56 |
| 17 | 4.15 | 0.049 | 0.853 | 0.669 | 0.803 | 0.184 | 49 | 1.54 |
| 18 | 4.15 | 0.566 | 1.537 | 0.733 | 0.971 | 0.804 | 150 | 1.65 |
| 19 | 4.15 | 0.683 | 1.638 | 0.539 | 0.956 | 1.099 | 76 | 1.68 |
| 20 | 4.15 | 0.819 | 0.995 | 0.669 | 0.176 | 0.326 | 75 | 2.62 |
| 21 | 4.15 | 0.043 | 0.846 | 0.659 | 0.803 | 0.187 | 56 | 1.54 |
| 22 | 4.15 | 0.690 | 0.989 | 0.808 | 0.299 | 0.181 | 88 | 2.63 |
| 23 | 4.15 | 0.558 | 1.097 | 0.790 | 0.539 | 0.307 | 129 | 1.69 |
| 24 | 4.15 | 0.562 | 1.110 | 0.806 | 0.548 | 0.304 | 130 | 1.69 |
| 25 | 4.16 | 0.808 | 1.046 | 0.493 | 0.238 | 0.554 | 101 | 2.78 |
| 26 | 4.16 | 0.494 | 1.054 | 0.791 | 0.560 | 0.263 | 111 | 2.79 |
| 27 | 4.17 | 0.819 | 1.119 | 0.564 | 0.300 | 0.555 | 140 | 1.62 |
| 28 | 4.18 | 0.682 | 1.083 | 0.779 | 0.401 | 0.304 | 111 | 1.47 |
| 29 | 4.18 | 0.806 | 1.084 | 0.716 | 0.278 | 0.368 | 120 | 1.44 |
| 30 | 4.18 | 0.560 | 1.110 | 0.801 | 0.550 | 0.309 | 128 | 1.61 |
| 31 | 4.18 | 0.049 | 0.882 | 0.664 | 0.833 | 0.218 | 89 | 1.53 |
| 32 | 4.19 | 0.049 | 0.677 | 0.493 | 0.628 | 0.184 | 63 | 1.66 |
| 33 | 4.19 | 0.043 | 0.864 | 0.657 | 0.821 | 0.207 | 81 | 1.54 |
| 34 | 4.20 | 0.494 | 0.664 | 0.043 | 0.170 | 0.621 | 78 | 1.66 |
| 35 | 4.20 | 0.564 | 0.977 | 0.626 | 0.413 | 0.351 | 77 | 1.48 |
| 36 | 4.20 | 0.046 | 0.865 | 0.664 | 0.819 | 0.200 | 95 | 1.54 |
| 37 | 4.20 | 0.564 | 1.375 | 0.658 | 0.810 | 0.716 | 108 | 1.49 |
| 38 | 4.20 | 0.559 | 1.404 | 0.670 | 0.845 | 0.734 | 89 | 1.48 |
| 39 | 4.20 | 0.560 | 0.833 | 0.624 | 0.272 | 0.208 | 148 | 1.49 |
| 40 | 4.20 | 0.682 | 1.025 | 0.688 | 0.343 | 0.337 | 81 | 2.77 |
| 41 | 4.20 | 0.050 | 0.859 | 0.666 | 0.810 | 0.193 | 110 | 1.53 |
| 42 | 4.20 | 0.660 | 1.012 | 0.717 | 0.352 | 0.295 | 60 | 2.75 |
| 43 | 4.21 | 0.041 | 0.665 | 0.492 | 0.625 | 0.173 | 265 | 1.67 |
| 44 | 4.21 | 0.559 | 1.225 | 0.483 | 0.666 | 0.742 | 179 | 1.56 |
| 45 | 4.21 | 0.515 | 1.201 | 0.556 | 0.687 | 0.645 | 148 | 1.51 |
| 46 | 4.22 | 0.494 | 0.660 | 0.049 | 0.166 | 0.611 | 232 | 1.66 |
| 47 | 4.24 | 0.623 | 0.836 | 0.467 | 0.212 | 0.369 | 59 | 2.66 |
| 48 | 4.24 | 0.515 | 0.837 | 0.646 | 0.322 | 0.191 | 109 | 2.67 |

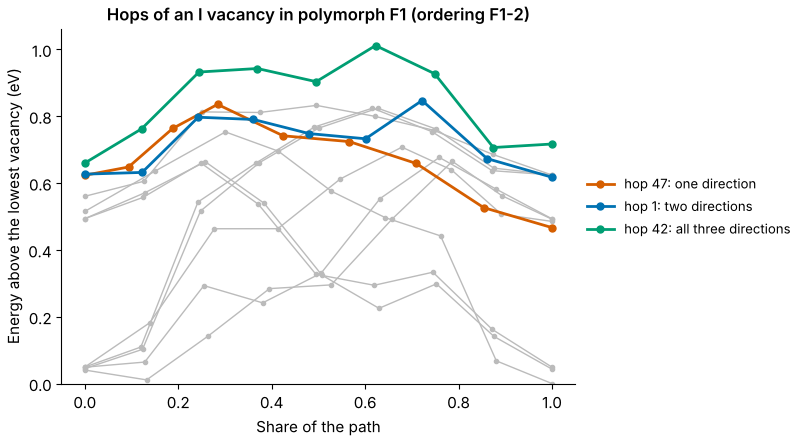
The energy along the ten lowest hops of an I vacancy in polymorph F1 (ordering F1-2), and 2 more that open a way across, with a point for each image of the band. The coloured ones are those that first open a way across the crystal.

The ends also give a vacancy's energy on each kind of site. Where the lowest and highest differ, the vacancy can relax in more than one way.

| Atoms | Lowest end (eV) | Highest end (eV) |
| --- | --- | --- |
| 13 | 0.000 | 0.046 |
| 11 | 0.049 | 0.050 |
| 19 | 0.467 | 0.485 |
| 24 | 0.492 | 0.493 |
| 10 | 0.494 | 0.494 |
| 8 | 0.515 | 0.515 |
| 12 | 0.539 | 0.562 |
| 14 | 0.555 | 0.567 |
| 17 | 0.618 | 0.646 |
| 15 | 0.623 | 0.627 |
| 20 | 0.657 | 0.666 |
| 16 | 0.658 | 0.690 |
| 26 | 0.664 | 0.688 |
| 18 | 0.669 | 0.670 |
| 7 | 0.682 | 0.683 |
| 23 | 0.690 | 0.733 |
| 25 | 0.779 | 0.791 |
| 22 | 0.787 | 0.808 |
| 21 | 0.806 | 0.808 |
| 9 | 0.818 | 0.823 |

An easy hop may only rattle a vacancy between two sites. So the hops and their copies under the symmetry were added in order of their saddles, until they joined a site to its own image in another cell. That saddle, measured from the lowest vacancy, is the barrier to crossing the crystal.

| Crosses | Barrier (eV) | Set by hop |
| --- | --- | --- |
| along [1 1 0] | 0.836 | 47 |
| within the (0 0 1) planes | 0.847 | 1 |
| in all three directions | 1.012 | 42 |

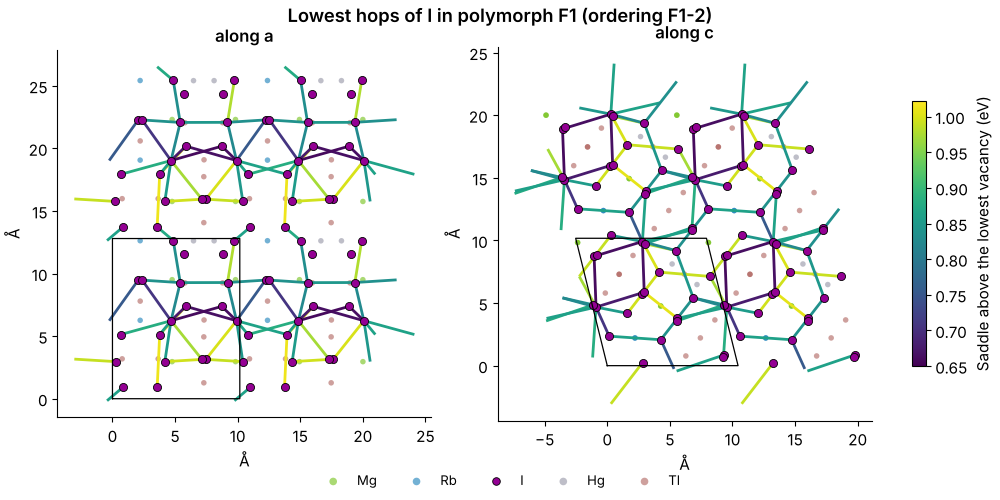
The I sites of polymorph F1 (ordering F1-2) (outlined) and the hops between them whose saddles lie at most 1.01 eV above the lowest vacancy, drawn as straight lines and coloured by that height. They cross the crystal in all three directions. The black outline is the smallest cell (a, b, c = 10.45, 10.48, 12.80 Å; α, β, γ = 90°, 90°, 104°), whose axes needn't be the conventional cell's. Hops that overlap in projection may lie at different depths.

A vacancy's strain and charge reach its images, so the limiting hops were found again in 2×2×2 cells (288 sites, 20.3 Å wide). The largest of the changes in a hop's forward barrier, its backward barrier and its saddle's height above the band's lowest point is taken as the error, or 0.01 eV if it's less.

| Hop | The band's energies in the larger box (eV) | Forward and back there (eV) | In the first box (eV) |
| --- | --- | --- | --- |
| 1 | 0.000, 0.018, 0.173, 0.158, 0.100, 0.096, 0.198, 0.076, 0.014 | 0.198, 0.184 | 0.220, 0.230 |
| 42 | 0.000, 0.150, 0.284, 0.215, 0.323, 0.261, 0.073, 0.050, 0.061 | 0.323, 0.263 | 0.352, 0.295 |
| 47 | 0.000, 0.028, 0.158, 0.198, 0.090, 0.056, -0.029, -0.140, -0.173 | 0.198, 0.371 | 0.212, 0.369 |

An I vacancy crosses the crystal along [1 1 0] over 0.84 ± 0.01 eV, within the (0 0 1) planes over 0.85 ± 0.05 eV and in all three directions over 1.01 ± 0.03 eV. The error is the change in the limiting hop's own barrier in a larger box,
  though a way in more directions may need an earlier row's hop too, and share its error. It leaves out any change in that hop's height above the lowest vacancy, and the potential's own error.

With no vacancies put in, no diffusion of I through the framework was resolved in 40 ps at up to 700 K.

#### Hops of an Rb vacancy

Taking out one Rb ion leaves a cell of charge -1, by the nominal charges, and that was given to the potential. The box was 2×2×1 cells, with 144 sites and a width of 12.8 Å. All energies are differences at one charge. Shaken and relaxed before any ion was taken out, the box fell by 0.19 meV per atom into a distortion that moves an atom by up to 0.49 Å. The hops start from that, so copies under the cell's symmetry are only nearly alike. In P1 the cell's 2 Rb sites are of 2 kinds, with 2 distinct hops of up to 6.5 Å. All were calculated. A longer hop, or a way through another element's sites, can be easier, so the barriers below are upper bounds in that respect.

For each hop both ends were relaxed, and a band of seven images between them was relaxed with its highest image climbing to the saddle, until no nudged force was over 0.03 eV/Å. Each band follows, with the moving ion's fractional coordinates. Energies are measured from the lowest point of all the bands, which is the vacancy's lowest form and can lie between two sites. A band can settle on a ridge or fail to converge, so those that failed, and those within 0.25 eV of the highest crossing, were tried twice more from other starts. The lowest is kept.

Hop 1 takes the ion from the site of atom 6 in cell [0 0 0] to that of atom 5. At the highest image its neighbours are I at 3.31, I at 3.34, I at 3.66, Mg at 3.68, Mg at 3.84, I at 3.96 Å. The tries that converged had saddles at 1.655, 1.663 and 1.648 eV.

| Path (Å) | x | y | z | Energy (eV) |
| --- | --- | --- | --- | --- |
| 0.00 | 0.264 | 0.219 | 0.986 | 0.102 |
| 1.08 | 0.273 | 0.213 | 0.975 | 0.222 |
| 2.16 | 0.284 | 0.205 | 0.927 | 0.682 |
| 3.25 | 0.289 | 0.196 | 0.859 | 1.331 |
| 4.35 | 0.291 | 0.186 | 0.779 | 1.648 |
| 5.60 | 0.294 | 0.189 | 0.688 | 1.388 |
| 6.85 | 0.296 | 0.196 | 0.607 | 0.766 |
| 8.13 | 0.288 | 0.203 | 0.537 | 0.205 |
| 9.41 | 0.275 | 0.209 | 0.488 | 0.001 |

Hop 2 takes the ion from the site of atom 6 in cell [0 0 −1] to that of atom 5. At the highest image its neighbours are I at 3.18, I at 3.34, Mg at 3.43, I at 3.43, Tl at 3.47, I at 3.63 Å. The tries that converged had saddles at 2.185, 2.183 and 2.178 eV.

| Path (Å) | x | y | z | Energy (eV) |
| --- | --- | --- | --- | --- |
| 0.00 | 0.264 | 0.219 | -0.014 | 0.102 |
| 1.17 | 0.287 | 0.200 | 0.019 | 0.296 |
| 2.34 | 0.319 | 0.187 | 0.074 | 0.967 |
| 3.51 | 0.361 | 0.185 | 0.143 | 1.834 |
| 4.69 | 0.394 | 0.187 | 0.222 | 2.178 |
| 5.95 | 0.383 | 0.191 | 0.307 | 1.838 |
| 7.22 | 0.340 | 0.194 | 0.385 | 1.028 |
| 8.48 | 0.302 | 0.198 | 0.450 | 0.241 |
| 9.75 | 0.275 | 0.208 | 0.488 | 0.000 |

A hop's forward barrier is its saddle less its start, and its backward one the saddle less its end. The last column is the furthest that any other atom ends from where it began, which is large when the hop rearranges its surroundings.

| Hop | Length (Å) | Start (eV) | Saddle (eV) | End (eV) | Forward (eV) | Back (eV) | Steps | Others move (Å) |
| --- | --- | --- | --- | --- | --- | --- | --- | --- |
| 1 | 6.36 | 0.102 | 1.648 | 0.001 | 1.546 | 1.647 | 95 | 0.17 |
| 2 | 6.44 | 0.102 | 2.178 | 0.000 | 2.076 | 2.178 | 96 | 0.17 |

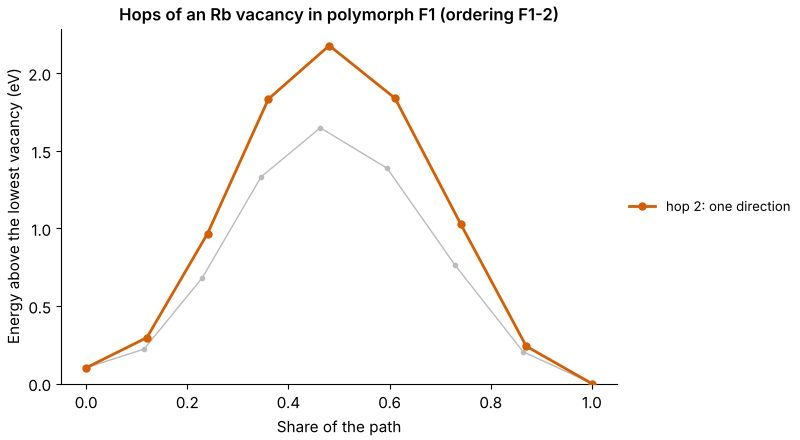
The energy along 2 hops of an Rb vacancy in polymorph F1 (ordering F1-2), with a point for each image of the band. The coloured ones are those that first open a way across the crystal.

The ends also give a vacancy's energy on each kind of site. Where the lowest and highest differ, the vacancy can relax in more than one way.

| Atoms | Lowest end (eV) | Highest end (eV) |
| --- | --- | --- |
| 6 | 0.000 | 0.001 |
| 5 | 0.102 | 0.102 |

An easy hop may only rattle a vacancy between two sites. So the hops and their copies under the symmetry were added in order of their saddles, until they joined a site to its own image in another cell. That saddle, measured from the lowest vacancy, is the barrier to crossing the crystal.

| Crosses | Barrier (eV) | Set by hop |
| --- | --- | --- |
| along [0 0 1] | 2.178 | 2 |

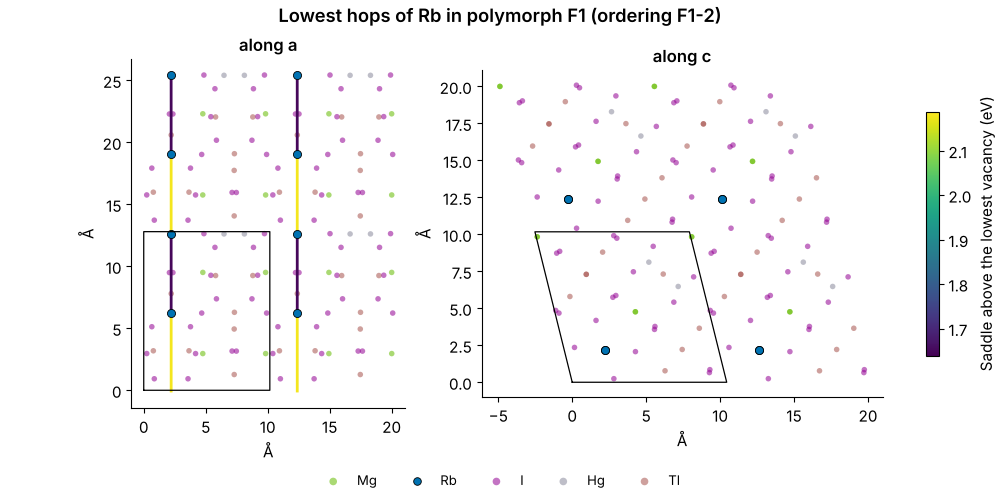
The Rb sites of polymorph F1 (ordering F1-2) (outlined) and the hops between them whose saddles lie at most 2.18 eV above the lowest vacancy, drawn as straight lines and coloured by that height. They cross the crystal along [0 0 1]. The black outline is the smallest cell (a, b, c = 10.45, 10.48, 12.80 Å; α, β, γ = 90°, 90°, 104°), whose axes needn't be the conventional cell's. Hops that overlap in projection may lie at different depths.

A vacancy's strain and charge reach its images, so the limiting hop was found again in 2×2×2 cells (288 sites, 20.3 Å wide). The largest of the changes in a hop's forward barrier, its backward barrier and its saddle's height above the band's lowest point is taken as the error, or 0.01 eV if it's less.

| Hop | The band's energies in the larger box (eV) | Forward and back there (eV) | In the first box (eV) |
| --- | --- | --- | --- |
| 2 | 0.000, 0.174, 0.778, 1.605, 1.974, 1.670, 0.871, 0.137, -0.101 | 1.974, 2.075 | 2.076, 2.178 |

An Rb vacancy crosses the crystal along [0 0 1] over 2.18 ± 0.10 eV. The error is the change in the limiting hop's own barrier in a larger box,
  though a way in more directions may need an earlier row's hop too, and share its error. It leaves out any change in that hop's height above the lowest vacancy, and the potential's own error. No chain of the hops tried crosses it in another direction.

With no vacancies put in, no diffusion of Rb through the framework was resolved in 40 ps at up to 700 K.

#### Hops of an Mg vacancy

Taking out one Mg ion leaves a cell of charge -2, by the nominal charges, and that was given to the potential. The box was 2×2×1 cells, with 144 sites and a width of 12.8 Å. All energies are differences at one charge. Shaken and relaxed before any ion was taken out, the box fell by 0.30 meV per atom into a distortion that moves an atom by up to 0.49 Å. The hops start from that, so copies under the cell's symmetry are only nearly alike. In P1 the cell's 4 Mg sites are of 4 kinds, with 4 distinct hops of up to 6.5 Å. All were calculated. A longer hop, or a way through another element's sites, can be easier, so the barriers below are upper bounds in that respect.

For each hop both ends were relaxed, and a band of seven images between them was relaxed with its highest image climbing to the saddle, until no nudged force was over 0.03 eV/Å. Each band follows, with the moving ion's fractional coordinates. Energies are measured from the lowest point of all the bands, which is the vacancy's lowest form and can lie between two sites. A band can settle on a ridge or fail to converge, so those that failed, and those within 0.25 eV of the highest crossing, were tried twice more from other starts. The lowest is kept.

Hop 1 takes the ion from the site of atom 4 in cell [0 0 −1] to that of atom 3. At the highest image its neighbours are I at 2.63, I at 2.66, Hg at 2.89, Hg at 2.97, I at 3.20, I at 3.24 Å. The tries that converged had saddles at 1.051, 1.052 and 1.051 eV.

| Path (Å) | x | y | z | Energy (eV) |
| --- | --- | --- | --- | --- |
| 0.00 | 0.518 | 0.463 | -0.258 | 0.186 |
| 1.35 | 0.549 | 0.430 | -0.186 | 0.215 |
| 2.69 | 0.580 | 0.416 | -0.133 | 0.048 |
| 4.04 | 0.614 | 0.500 | -0.083 | 0.633 |
| 5.39 | 0.610 | 0.552 | -0.017 | 1.051 |
| 6.57 | 0.575 | 0.562 | 0.049 | 0.693 |
| 7.76 | 0.504 | 0.523 | 0.101 | 0.260 |
| 8.96 | 0.512 | 0.485 | 0.170 | 0.235 |
| 10.18 | 0.521 | 0.465 | 0.232 | 0.001 |

Hop 2 takes the ion from the site of atom 2 in cell [0 0 −1] to that of atom 1. At the highest image its neighbours are I at 2.63, I at 2.66, Hg at 2.89, Hg at 2.97, I at 3.20, I at 3.23 Å. The tries that converged had saddles at 1.051, 1.051 and 1.050 eV.

| Path (Å) | x | y | z | Energy (eV) |
| --- | --- | --- | --- | --- |
| 0.00 | 0.010 | 0.971 | -0.258 | 0.187 |
| 1.36 | -0.022 | 1.005 | -0.185 | 0.212 |
| 2.72 | -0.051 | 1.020 | -0.133 | 0.045 |
| 4.09 | -0.085 | 0.937 | -0.083 | 0.632 |
| 5.45 | -0.082 | 0.883 | -0.016 | 1.050 |
| 6.63 | -0.046 | 0.874 | 0.049 | 0.695 |
| 7.82 | 0.024 | 0.913 | 0.102 | 0.263 |
| 9.02 | 0.016 | 0.951 | 0.171 | 0.236 |
| 10.22 | 0.007 | 0.970 | 0.231 | 0.000 |

Hop 3 takes the ion from the site of atom 3 in cell [−1 0 0] to that of atom 1. At the highest image its neighbours are I at 2.68, I at 2.70, I at 2.88, Hg at 2.89, Hg at 2.92, I at 3.24 Å. The tries that converged had saddles at 1.157, 1.154 and 1.158 eV.

| Path (Å) | x | y | z | Energy (eV) |
| --- | --- | --- | --- | --- |
| 0.00 | -0.481 | 0.464 | 0.233 | 0.186 |
| 1.58 | -0.399 | 0.505 | 0.242 | 0.443 |
| 3.15 | -0.316 | 0.546 | 0.224 | 0.339 |
| 4.71 | -0.273 | 0.633 | 0.150 | 0.878 |
| 6.26 | -0.224 | 0.737 | 0.143 | 1.154 |
| 7.48 | -0.189 | 0.809 | 0.152 | 0.899 |
| 8.70 | -0.158 | 0.878 | 0.211 | 0.500 |
| 9.91 | -0.062 | 0.929 | 0.224 | 0.466 |
| 11.11 | 0.009 | 0.971 | 0.231 | 0.184 |

Hop 4 takes the ion from the site of atom 4 in cell [−1 0 0] to that of atom 2. At the highest image its neighbours are I at 2.63, I at 2.66, Hg at 2.84, Hg at 2.86, I at 3.31, I at 3.32 Å. The tries that converged had saddles at 1.107, 1.109 and 1.111 eV.

| Path (Å) | x | y | z | Energy (eV) |
| --- | --- | --- | --- | --- |
| 0.00 | -0.481 | 0.466 | 0.743 | 0.001 |
| 1.24 | -0.443 | 0.538 | 0.749 | 0.299 |
| 2.50 | -0.396 | 0.639 | 0.762 | 0.319 |
| 3.77 | -0.327 | 0.668 | 0.825 | 0.708 |
| 5.05 | -0.235 | 0.712 | 0.836 | 1.107 |
| 6.42 | -0.136 | 0.761 | 0.819 | 0.638 |
| 7.80 | -0.066 | 0.800 | 0.749 | 0.128 |
| 9.18 | -0.026 | 0.901 | 0.739 | 0.227 |
| 10.56 | 0.012 | 0.971 | 0.741 | 0.012 |

A hop's forward barrier is its saddle less its start, and its backward one the saddle less its end. The last column is the furthest that any other atom ends from where it began, which is large when the hop rearranges its surroundings.

| Hop | Length (Å) | Start (eV) | Saddle (eV) | End (eV) | Forward (eV) | Back (eV) | Steps | Others move (Å) |
| --- | --- | --- | --- | --- | --- | --- | --- | --- |
| 1 | 6.25 | 0.186 | 1.051 | 0.001 | 0.865 | 1.050 | 126 | 0.55 |
| 2 | 6.25 | 0.187 | 1.050 | 0.000 | 0.863 | 1.050 | 137 | 0.54 |
| 3 | 6.33 | 0.186 | 1.154 | 0.184 | 0.968 | 0.970 | 72 | 0.75 |
| 4 | 6.34 | 0.001 | 1.107 | 0.012 | 1.106 | 1.095 | 138 | 0.63 |

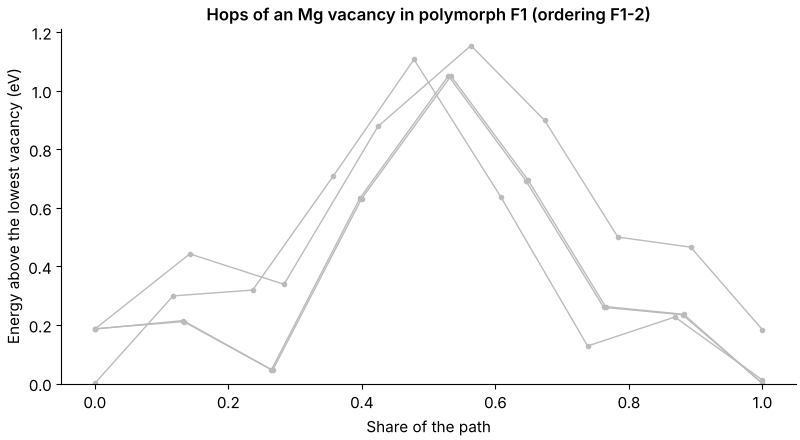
The energy along 4 hops of an Mg vacancy in polymorph F1 (ordering F1-2), with a point for each image of the band.

The ends also give a vacancy's energy on each kind of site. Where the lowest and highest differ, the vacancy can relax in more than one way.

| Atoms | Lowest end (eV) | Highest end (eV) |
| --- | --- | --- |
| 2 | 0.000 | 0.001 |
| 4 | 0.001 | 0.012 |
| 3 | 0.184 | 0.186 |
| 1 | 0.186 | 0.187 |

An easy hop may only rattle a vacancy between two sites. So the hops and their copies under the symmetry were added in order of their saddles, until they joined a site to its own image in another cell. That saddle, measured from the lowest vacancy, is the barrier to crossing the crystal.

Hops of up to 6.5 Å don't join the Mg sites into any path across the crystal. Longer ones weren't tried.

With no vacancies put in, no diffusion of Mg through the framework was resolved in 40 ps at up to 700 K.

#### Hops of a Tl vacancy

Taking out one Tl ion leaves a cell of charge -1, by the nominal charges, and that was given to the potential. The box was 2×2×1 cells, with 144 sites and a width of 12.8 Å. All energies are differences at one charge. Shaken and relaxed before any ion was taken out, the box fell by 0.19 meV per atom into a distortion that moves an atom by up to 0.49 Å. The hops start from that, so copies under the cell's symmetry are only nearly alike. In P1 the cell's 8 Tl sites are of 8 kinds, with 23 distinct hops of up to 6.5 Å. All were calculated. A longer hop, or a way through another element's sites, can be easier, so the barriers below are upper bounds in that respect.

For each hop both ends were relaxed, and a band of seven images between them was relaxed with its highest image climbing to the saddle, until no nudged force was over 0.03 eV/Å. Each band follows, with the moving ion's fractional coordinates. Energies are measured from the lowest point of all the bands, which is the vacancy's lowest form and can lie between two sites. A band can settle on a ridge or fail to converge, so those that failed, and those within 0.25 eV of the highest crossing, were tried twice more from other starts. The lowest is kept.

Hop 1 takes the ion from the site of atom 35 in cell [0 0 0] to that of atom 34. At the highest image its neighbours are I at 3.39, I at 3.41, I at 3.43, I at 3.44, Mg at 4.22, I at 4.26 Å. The tries that converged had saddles at 0.338, 0.339 and 0.342 eV.

| Path (Å) | x | y | z | Energy (eV) |
| --- | --- | --- | --- | --- |
| 0.00 | 0.259 | 0.715 | 0.121 | 0.076 |
| 0.47 | 0.258 | 0.714 | 0.146 | 0.104 |
| 0.92 | 0.256 | 0.712 | 0.177 | 0.185 |
| 1.37 | 0.255 | 0.710 | 0.211 | 0.285 |
| 1.80 | 0.255 | 0.710 | 0.244 | 0.338 |
| 2.24 | 0.256 | 0.709 | 0.277 | 0.285 |
| 2.68 | 0.257 | 0.710 | 0.309 | 0.162 |
| 3.13 | 0.257 | 0.711 | 0.341 | 0.052 |
| 3.58 | 0.257 | 0.711 | 0.365 | 0.017 |

Hop 2 takes the ion from the site of atom 33 in cell [0 0 0] to that of atom 31. At the highest image its neighbours are I at 3.38, I at 3.40, I at 3.40, I at 3.41, Mg at 4.13, Mg at 4.18 Å. The tries that converged had saddles at 0.306, 0.302 and 0.315 eV.

| Path (Å) | x | y | z | Energy (eV) |
| --- | --- | --- | --- | --- |
| 0.00 | 0.884 | 0.337 | 0.246 | 0.034 |
| 0.51 | 0.872 | 0.327 | 0.244 | 0.034 |
| 1.03 | 0.843 | 0.297 | 0.241 | 0.099 |
| 1.56 | 0.804 | 0.258 | 0.240 | 0.231 |
| 2.10 | 0.762 | 0.217 | 0.241 | 0.302 |
| 2.63 | 0.723 | 0.178 | 0.241 | 0.232 |
| 3.15 | 0.684 | 0.140 | 0.242 | 0.111 |
| 3.67 | 0.655 | 0.112 | 0.243 | 0.054 |
| 4.20 | 0.646 | 0.104 | 0.244 | 0.057 |

Hop 3 takes the ion from the site of atom 32 in cell [0 0 0] to that of atom 30. At the highest image its neighbours are I at 3.38, I at 3.39, I at 3.42, I at 3.43, Mg at 4.22, Mg at 4.26 Å. The tries that converged had saddles at 0.334, 0.332 and 0.331 eV.

| Path (Å) | x | y | z | Energy (eV) |
| --- | --- | --- | --- | --- |
| 0.00 | 0.138 | 0.590 | 0.725 | 0.025 |
| 0.53 | 0.158 | 0.611 | 0.729 | 0.042 |
| 1.05 | 0.193 | 0.647 | 0.732 | 0.147 |
| 1.55 | 0.231 | 0.685 | 0.734 | 0.280 |
| 2.04 | 0.268 | 0.722 | 0.733 | 0.331 |
| 2.53 | 0.305 | 0.759 | 0.732 | 0.263 |
| 3.00 | 0.339 | 0.793 | 0.730 | 0.145 |
| 3.46 | 0.370 | 0.825 | 0.728 | 0.067 |
| 3.91 | 0.384 | 0.841 | 0.725 | 0.058 |

Hop 4 takes the ion from the site of atom 34 in cell [0 0 0] to that of atom 32. At the highest image its neighbours are I at 3.06, I at 3.22, I at 3.22, Tl at 3.54, I at 3.88, I at 4.65 Å. The tries that converged had saddles at 0.927, 0.928 and 0.931 eV.

| Path (Å) | x | y | z | Energy (eV) |
| --- | --- | --- | --- | --- |
| 0.00 | 0.250 | 0.705 | 0.388 | 0.058 |
| 0.74 | 0.239 | 0.695 | 0.410 | 0.116 |
| 1.48 | 0.228 | 0.688 | 0.449 | 0.362 |
| 2.23 | 0.218 | 0.678 | 0.498 | 0.735 |
| 2.98 | 0.206 | 0.664 | 0.552 | 0.927 |
| 3.79 | 0.180 | 0.637 | 0.605 | 0.720 |
| 4.60 | 0.151 | 0.607 | 0.649 | 0.366 |
| 5.40 | 0.130 | 0.582 | 0.685 | 0.142 |
| 6.20 | 0.121 | 0.571 | 0.715 | 0.076 |

Hop 5 takes the ion from the site of atom 34 in cell [0 0 0] to that of atom 30. At the highest image its neighbours are I at 3.13, I at 3.19, I at 3.21, Tl at 3.46, I at 3.61, Tl at 4.78 Å. The tries that converged had saddles at 0.908, 0.915 and 0.907 eV.

| Path (Å) | x | y | z | Energy (eV) |
| --- | --- | --- | --- | --- |
| 0.00 | 0.265 | 0.718 | 0.388 | 0.025 |
| 0.73 | 0.275 | 0.729 | 0.413 | 0.083 |
| 1.45 | 0.283 | 0.738 | 0.452 | 0.340 |
| 2.17 | 0.289 | 0.744 | 0.500 | 0.716 |
| 2.90 | 0.299 | 0.753 | 0.552 | 0.907 |
| 3.71 | 0.325 | 0.781 | 0.604 | 0.756 |
| 4.54 | 0.356 | 0.816 | 0.648 | 0.421 |
| 5.37 | 0.384 | 0.846 | 0.686 | 0.160 |
| 6.22 | 0.402 | 0.861 | 0.719 | 0.076 |

Hop 6 takes the ion from the site of atom 36 in cell [−1 0 0] to that of atom 32. At the highest image its neighbours are I at 3.18, I at 3.20, I at 3.22, I at 3.55, Hg at 4.58, I at 4.70 Å. The tries that converged had saddles at 0.897, 0.896 and 0.897 eV.

| Path (Å) | x | y | z | Energy (eV) |
| --- | --- | --- | --- | --- |
| 0.00 | -0.220 | 0.236 | 0.613 | 0.058 |
| 0.71 | -0.199 | 0.256 | 0.626 | 0.088 |
| 1.44 | -0.175 | 0.283 | 0.656 | 0.227 |
| 2.18 | -0.143 | 0.319 | 0.687 | 0.441 |
| 2.94 | -0.096 | 0.368 | 0.708 | 0.718 |
| 3.71 | -0.040 | 0.423 | 0.715 | 0.896 |
| 4.63 | 0.028 | 0.487 | 0.717 | 0.649 |
| 5.54 | 0.085 | 0.538 | 0.718 | 0.354 |
| 6.44 | 0.113 | 0.562 | 0.723 | 0.289 |

Hop 7 takes the ion from the site of atom 36 in cell [0 1 0] to that of atom 30. At the highest image its neighbours are I at 3.19, I at 3.21, I at 3.22, I at 3.50, Hg at 4.50, I at 4.67 Å. The tries that converged had saddles at 0.941, 0.942 and 0.942 eV.

| Path (Å) | x | y | z | Energy (eV) |
| --- | --- | --- | --- | --- |
| 0.00 | 0.755 | 1.211 | 0.613 | 0.025 |
| 0.99 | 0.726 | 1.176 | 0.632 | 0.113 |
| 1.98 | 0.693 | 1.133 | 0.669 | 0.373 |
| 2.98 | 0.644 | 1.075 | 0.705 | 0.691 |
| 3.98 | 0.572 | 1.004 | 0.716 | 0.941 |
| 4.74 | 0.515 | 0.952 | 0.718 | 0.759 |
| 5.50 | 0.463 | 0.908 | 0.719 | 0.468 |
| 6.28 | 0.427 | 0.881 | 0.721 | 0.307 |
| 7.07 | 0.409 | 0.869 | 0.724 | 0.259 |

Hop 8 takes the ion from the site of atom 34 in cell [1 0 0] to that of atom 33. At the highest image its neighbours are I at 3.06, I at 3.18, I at 3.22, Tl at 3.51, I at 3.70, Hg at 4.78 Å. The tries that converged had saddles at 0.952, 0.952 and 0.952 eV.

| Path (Å) | x | y | z | Energy (eV) |
| --- | --- | --- | --- | --- |
| 0.00 | 1.245 | 0.699 | 0.385 | 0.059 |
| 0.83 | 1.212 | 0.670 | 0.372 | 0.110 |
| 1.67 | 1.172 | 0.634 | 0.343 | 0.349 |
| 2.52 | 1.126 | 0.589 | 0.310 | 0.720 |
| 3.38 | 1.070 | 0.533 | 0.281 | 0.952 |
| 4.09 | 1.019 | 0.481 | 0.273 | 0.777 |
| 4.82 | 0.972 | 0.431 | 0.268 | 0.402 |
| 5.54 | 0.934 | 0.390 | 0.263 | 0.146 |
| 6.27 | 0.913 | 0.366 | 0.252 | 0.086 |

Hop 9 takes the ion from the site of atom 34 in cell [0 −1 0] to that of atom 31. At the highest image its neighbours are I at 3.09, I at 3.18, I at 3.20, Tl at 3.50, I at 3.62, Tl at 4.71 Å. The tries that converged had saddles at 0.980, 0.980 and 0.980 eV.

| Path (Å) | x | y | z | Energy (eV) |
| --- | --- | --- | --- | --- |
| 0.00 | 0.277 | -0.269 | 0.385 | 0.034 |
| 0.88 | 0.313 | -0.235 | 0.372 | 0.100 |
| 1.75 | 0.353 | -0.198 | 0.342 | 0.366 |
| 2.62 | 0.400 | -0.153 | 0.307 | 0.747 |
| 3.48 | 0.457 | -0.096 | 0.279 | 0.980 |
| 4.23 | 0.509 | -0.042 | 0.270 | 0.792 |
| 4.98 | 0.557 | 0.009 | 0.265 | 0.387 |
| 5.71 | 0.595 | 0.051 | 0.259 | 0.115 |
| 6.42 | 0.618 | 0.075 | 0.248 | 0.052 |

Hop 10 takes the ion from the site of atom 36 in cell [0 0 0] to that of atom 33. At the highest image its neighbours are I at 3.07, I at 3.21, I at 3.22, Tl at 3.48, I at 3.75, I at 4.78 Å. The tries that converged had saddles at 1.111, 1.108 and 1.103 eV.

| Path (Å) | x | y | z | Energy (eV) |
| --- | --- | --- | --- | --- |
| 0.00 | 0.774 | 0.230 | 0.606 | 0.056 |
| 0.79 | 0.783 | 0.241 | 0.576 | 0.131 |
| 1.57 | 0.788 | 0.250 | 0.532 | 0.427 |
| 2.36 | 0.793 | 0.255 | 0.480 | 0.869 |
| 3.15 | 0.805 | 0.265 | 0.422 | 1.103 |
| 3.95 | 0.832 | 0.292 | 0.370 | 0.922 |
| 4.77 | 0.863 | 0.324 | 0.326 | 0.575 |
| 5.60 | 0.892 | 0.350 | 0.290 | 0.332 |
| 6.44 | 0.907 | 0.361 | 0.256 | 0.264 |

Hop 11 takes the ion from the site of atom 36 in cell [0 0 0] to that of atom 31. At the highest image its neighbours are I at 3.13, I at 3.20, I at 3.20, Tl at 3.44, I at 3.57, Tl at 4.77 Å. The tries that converged had saddles at 1.081, 1.091 and 1.075 eV.

| Path (Å) | x | y | z | Energy (eV) |
| --- | --- | --- | --- | --- |
| 0.00 | 0.766 | 0.222 | 0.606 | 0.032 |
| 0.82 | 0.753 | 0.210 | 0.577 | 0.103 |
| 1.63 | 0.743 | 0.201 | 0.531 | 0.404 |
| 2.43 | 0.738 | 0.195 | 0.478 | 0.853 |
| 3.22 | 0.729 | 0.186 | 0.420 | 1.075 |
| 4.07 | 0.698 | 0.158 | 0.366 | 0.905 |
| 4.92 | 0.663 | 0.125 | 0.322 | 0.572 |
| 5.79 | 0.634 | 0.095 | 0.284 | 0.331 |
| 6.67 | 0.622 | 0.080 | 0.251 | 0.263 |

Hop 12 takes the ion from the site of atom 35 in cell [1 0 0] to that of atom 33. At the highest image its neighbours are I at 3.18, I at 3.19, I at 3.35, I at 3.40, Tl at 3.48, Hg at 4.28 Å. The tries that converged had saddles at 0.868, 0.868 and 0.870 eV.

| Path (Å) | x | y | z | Energy (eV) |
| --- | --- | --- | --- | --- |
| 0.00 | 1.253 | 0.709 | 0.102 | 0.058 |
| 0.92 | 1.217 | 0.674 | 0.113 | 0.117 |
| 1.82 | 1.177 | 0.633 | 0.146 | 0.377 |
| 2.72 | 1.132 | 0.585 | 0.183 | 0.722 |
| 3.60 | 1.079 | 0.529 | 0.215 | 0.868 |
| 4.38 | 1.024 | 0.472 | 0.222 | 0.676 |
| 5.14 | 0.973 | 0.422 | 0.228 | 0.300 |
| 5.89 | 0.933 | 0.384 | 0.236 | 0.061 |
| 6.63 | 0.915 | 0.367 | 0.246 | 0.011 |

Hop 13 takes the ion from the site of atom 35 in cell [0 −1 0] to that of atom 31. At the highest image its neighbours are I at 3.18, I at 3.19, I at 3.33, I at 3.35, Tl at 3.45, Hg at 4.33 Å. The tries that converged had saddles at 0.920, 0.921 and 0.920 eV.

| Path (Å) | x | y | z | Energy (eV) |
| --- | --- | --- | --- | --- |
| 0.00 | 0.274 | -0.275 | 0.100 | 0.032 |
| 0.93 | 0.309 | -0.238 | 0.118 | 0.121 |
| 1.86 | 0.351 | -0.198 | 0.155 | 0.437 |
| 2.78 | 0.399 | -0.151 | 0.195 | 0.802 |
| 3.69 | 0.455 | -0.095 | 0.226 | 0.920 |
| 4.44 | 0.507 | -0.040 | 0.229 | 0.723 |
| 5.18 | 0.555 | 0.010 | 0.232 | 0.332 |
| 5.91 | 0.594 | 0.050 | 0.236 | 0.065 |
| 6.64 | 0.616 | 0.072 | 0.244 | 0.000 |

Hop 14 takes the ion from the site of atom 35 in cell [0 0 1] to that of atom 32. At the highest image its neighbours are I at 3.17, I at 3.19, I at 3.23, I at 3.50, Tl at 3.54, Hg at 4.26 Å. The tries that converged had saddles at 0.975, 0.972 and 0.972 eV.

| Path (Å) | x | y | z | Energy (eV) |
| --- | --- | --- | --- | --- |
| 0.00 | 0.259 | 0.714 | 1.098 | 0.058 |
| 0.80 | 0.251 | 0.702 | 1.072 | 0.125 |
| 1.59 | 0.246 | 0.691 | 1.028 | 0.407 |
| 2.37 | 0.242 | 0.685 | 0.976 | 0.805 |
| 3.14 | 0.238 | 0.681 | 0.921 | 0.972 |
| 4.09 | 0.209 | 0.654 | 0.859 | 0.745 |
| 5.03 | 0.170 | 0.619 | 0.809 | 0.349 |
| 5.95 | 0.136 | 0.588 | 0.765 | 0.086 |
| 6.87 | 0.121 | 0.571 | 0.728 | 0.020 |

Hop 15 takes the ion from the site of atom 35 in cell [0 0 1] to that of atom 30. At the highest image its neighbours are I at 3.17, I at 3.18, I at 3.24, I at 3.49, Tl at 3.54, Hg at 4.23 Å. The tries that converged had saddles at 0.945, 0.942 and 0.946 eV.

| Path (Å) | x | y | z | Energy (eV) |
| --- | --- | --- | --- | --- |
| 0.00 | 0.266 | 0.718 | 1.098 | 0.024 |
| 0.78 | 0.278 | 0.730 | 1.072 | 0.091 |
| 1.56 | 0.285 | 0.741 | 1.029 | 0.366 |
| 2.34 | 0.289 | 0.747 | 0.976 | 0.768 |
| 3.12 | 0.293 | 0.751 | 0.921 | 0.942 |
| 4.05 | 0.319 | 0.775 | 0.860 | 0.724 |
| 4.97 | 0.356 | 0.809 | 0.810 | 0.342 |
| 5.88 | 0.389 | 0.843 | 0.767 | 0.083 |
| 6.78 | 0.403 | 0.861 | 0.730 | 0.017 |

Hop 16 takes the ion from the site of atom 30 in cell [0 0 0] to that of atom 29. At the highest image its neighbours are I at 3.15, I at 3.21, I at 3.35, I at 3.63, Mg at 3.64, I at 4.08 Å. The tries that converged had saddles at 0.909, 0.911 and 0.908 eV.

| Path (Å) | x | y | z | Energy (eV) |
| --- | --- | --- | --- | --- |
| 0.00 | 0.409 | 0.861 | 0.720 | 0.273 |
| 0.82 | 0.430 | 0.852 | 0.713 | 0.340 |
| 1.64 | 0.471 | 0.836 | 0.701 | 0.542 |
| 2.47 | 0.524 | 0.813 | 0.682 | 0.789 |
| 3.31 | 0.580 | 0.795 | 0.648 | 0.908 |
| 4.18 | 0.629 | 0.793 | 0.599 | 0.733 |
| 5.05 | 0.671 | 0.788 | 0.553 | 0.340 |
| 5.93 | 0.701 | 0.774 | 0.517 | 0.089 |
| 6.82 | 0.725 | 0.755 | 0.496 | 0.027 |

Hop 17 takes the ion from the site of atom 32 in cell [1 0 0] to that of atom 29. At the highest image its neighbours are I at 3.16, I at 3.23, I at 3.38, I at 3.59, Mg at 3.63, I at 4.09 Å. The tries that converged had saddles at 0.825, 0.822 and 0.823 eV.

| Path (Å) | x | y | z | Energy (eV) |
| --- | --- | --- | --- | --- |
| 0.00 | 1.119 | 0.574 | 0.722 | 0.272 |
| 1.16 | 1.087 | 0.589 | 0.707 | 0.365 |
| 2.30 | 1.018 | 0.619 | 0.684 | 0.677 |
| 3.44 | 0.941 | 0.645 | 0.641 | 0.822 |
| 4.35 | 0.890 | 0.649 | 0.590 | 0.600 |
| 5.26 | 0.848 | 0.655 | 0.543 | 0.215 |
| 6.17 | 0.819 | 0.669 | 0.508 | 0.016 |
| 7.08 | 0.789 | 0.697 | 0.494 | 0.002 |
| 8.00 | 0.744 | 0.743 | 0.494 | 0.048 |

Hop 18 takes the ion from the site of atom 31 in cell [0 1 0] to that of atom 29. At the highest image its neighbours are I at 3.09, I at 3.20, I at 3.28, Mg at 3.62, I at 3.99, I at 4.09 Å. The tries that converged had saddles at 1.045, 1.044 and 1.046 eV.

| Path (Å) | x | y | z | Energy (eV) |
| --- | --- | --- | --- | --- |
| 0.00 | 0.623 | 1.073 | 0.250 | 0.272 |
| 0.79 | 0.632 | 1.052 | 0.268 | 0.325 |
| 1.57 | 0.652 | 1.019 | 0.289 | 0.544 |
| 2.37 | 0.677 | 0.976 | 0.315 | 0.869 |
| 3.18 | 0.698 | 0.927 | 0.350 | 1.044 |
| 4.02 | 0.706 | 0.877 | 0.396 | 0.811 |
| 4.88 | 0.712 | 0.831 | 0.438 | 0.380 |
| 5.74 | 0.718 | 0.791 | 0.467 | 0.114 |
| 6.61 | 0.729 | 0.761 | 0.486 | 0.034 |

Hop 19 takes the ion from the site of atom 34 in cell [0 0 0] to that of atom 29. At the highest image its neighbours are I at 3.12, I at 3.20, I at 3.21, Mg at 3.90, I at 4.15, I at 4.20 Å. The tries that converged had saddles at 1.153, 1.152 and 1.153 eV.

| Path (Å) | x | y | z | Energy (eV) |
| --- | --- | --- | --- | --- |
| 0.00 | 0.268 | 0.718 | 0.386 | 0.273 |
| 0.78 | 0.309 | 0.728 | 0.393 | 0.337 |
| 1.56 | 0.359 | 0.725 | 0.402 | 0.572 |
| 2.34 | 0.419 | 0.720 | 0.415 | 0.936 |
| 3.14 | 0.487 | 0.720 | 0.433 | 1.152 |
| 3.97 | 0.561 | 0.733 | 0.454 | 0.879 |
| 4.81 | 0.628 | 0.746 | 0.470 | 0.430 |
| 5.66 | 0.683 | 0.753 | 0.480 | 0.150 |
| 6.51 | 0.724 | 0.754 | 0.491 | 0.075 |

Hop 20 takes the ion from the site of atom 33 in cell [0 0 0] to that of atom 29. At the highest image its neighbours are I at 3.10, I at 3.19, I at 3.30, Mg at 3.55, I at 3.91, I at 4.03 Å. The tries that converged had saddles at 0.986, 0.986 and 0.988 eV.

| Path (Å) | x | y | z | Energy (eV) |
| --- | --- | --- | --- | --- |
| 0.00 | 0.906 | 0.364 | 0.250 | 0.273 |
| 1.01 | 0.885 | 0.396 | 0.278 | 0.390 |
| 2.02 | 0.852 | 0.449 | 0.308 | 0.766 |
| 3.03 | 0.823 | 0.510 | 0.349 | 0.986 |
| 3.97 | 0.813 | 0.565 | 0.401 | 0.700 |
| 4.89 | 0.807 | 0.614 | 0.445 | 0.252 |
| 5.80 | 0.803 | 0.656 | 0.475 | 0.028 |
| 6.69 | 0.781 | 0.695 | 0.489 | 0.015 |
| 7.58 | 0.742 | 0.741 | 0.489 | 0.059 |

Hop 21 takes the ion from the site of atom 34 in cell [1 0 0] to that of atom 29. At the highest image its neighbours are I at 3.13, I at 3.19, I at 3.21, Mg at 3.82, I at 4.04, I at 4.05 Å. The tries that converged had saddles at 1.105, 1.109 and 1.105 eV.

| Path (Å) | x | y | z | Energy (eV) |
| --- | --- | --- | --- | --- |
| 0.00 | 1.254 | 0.712 | 0.385 | 0.272 |
| 0.99 | 1.200 | 0.712 | 0.396 | 0.403 |
| 1.98 | 1.129 | 0.721 | 0.410 | 0.810 |
| 2.97 | 1.046 | 0.725 | 0.431 | 1.105 |
| 3.89 | 0.965 | 0.712 | 0.456 | 0.799 |
| 4.80 | 0.892 | 0.698 | 0.473 | 0.323 |
| 5.70 | 0.833 | 0.687 | 0.484 | 0.072 |
| 6.58 | 0.783 | 0.699 | 0.494 | 0.054 |
| 7.44 | 0.747 | 0.746 | 0.491 | 0.088 |

Hop 22 takes the ion from the site of atom 36 in cell [0 1 0] to that of atom 29. At the highest image its neighbours are I at 3.13, I at 3.18, I at 3.21, Mg at 3.75, I at 4.02, I at 4.18 Å.

| Path (Å) | x | y | z | Energy (eV) |
| --- | --- | --- | --- | --- |
| 0.00 | 0.764 | 1.213 | 0.612 | 0.273 |
| 0.85 | 0.753 | 1.173 | 0.601 | 0.344 |
| 1.69 | 0.756 | 1.122 | 0.583 | 0.619 |
| 2.52 | 0.763 | 1.061 | 0.564 | 1.030 |
| 3.34 | 0.764 | 0.991 | 0.542 | 1.265 |
| 4.16 | 0.751 | 0.921 | 0.520 | 1.027 |
| 4.98 | 0.739 | 0.855 | 0.505 | 0.599 |
| 5.82 | 0.732 | 0.801 | 0.498 | 0.330 |
| 6.66 | 0.735 | 0.757 | 0.493 | 0.259 |

Hop 23 takes the ion from the site of atom 36 in cell [0 0 0] to that of atom 29. At the highest image its neighbours are I at 3.14, I at 3.19, I at 3.21, Mg at 3.69, I at 3.93, I at 4.02 Å.

| Path (Å) | x | y | z | Energy (eV) |
| --- | --- | --- | --- | --- |
| 0.00 | 0.772 | 0.232 | 0.612 | 0.274 |
| 1.02 | 0.774 | 0.281 | 0.594 | 0.420 |
| 2.06 | 0.763 | 0.351 | 0.570 | 0.886 |
| 3.11 | 0.756 | 0.437 | 0.545 | 1.229 |
| 4.00 | 0.770 | 0.514 | 0.519 | 0.981 |
| 4.91 | 0.784 | 0.584 | 0.503 | 0.523 |
| 5.82 | 0.794 | 0.643 | 0.499 | 0.262 |
| 6.74 | 0.782 | 0.694 | 0.494 | 0.232 |
| 7.65 | 0.739 | 0.741 | 0.495 | 0.262 |

A hop's forward barrier is its saddle less its start, and its backward one the saddle less its end. The last column is the furthest that any other atom ends from where it began, which is large when the hop rearranges its surroundings.

| Hop | Length (Å) | Start (eV) | Saddle (eV) | End (eV) | Forward (eV) | Back (eV) | Steps | Others move (Å) |
| --- | --- | --- | --- | --- | --- | --- | --- | --- |
| 1 | 3.67 | 0.076 | 0.338 | 0.017 | 0.262 | 0.321 | 31 | 0.16 |
| 2 | 3.69 | 0.034 | 0.302 | 0.057 | 0.268 | 0.245 | 51 | 0.14 |
| 3 | 3.73 | 0.025 | 0.331 | 0.058 | 0.307 | 0.273 | 53 | 0.17 |
| 4 | 4.70 | 0.058 | 0.927 | 0.076 | 0.869 | 0.851 | 58 | 0.28 |
| 5 | 4.70 | 0.025 | 0.907 | 0.076 | 0.883 | 0.831 | 64 | 0.29 |
| 6 | 4.81 | 0.058 | 0.896 | 0.289 | 0.838 | 0.607 | 65 | 0.22 |
| 7 | 4.81 | 0.025 | 0.941 | 0.259 | 0.916 | 0.683 | 83 | 0.26 |
| 8 | 4.92 | 0.059 | 0.952 | 0.086 | 0.893 | 0.867 | 61 | 0.28 |
| 9 | 4.93 | 0.034 | 0.980 | 0.052 | 0.946 | 0.928 | 61 | 0.30 |
| 10 | 4.97 | 0.056 | 1.103 | 0.264 | 1.047 | 0.839 | 60 | 0.33 |
| 11 | 4.97 | 0.032 | 1.075 | 0.263 | 1.043 | 0.812 | 55 | 0.36 |
| 12 | 4.98 | 0.058 | 0.868 | 0.011 | 0.810 | 0.856 | 67 | 0.31 |
| 13 | 4.98 | 0.032 | 0.920 | 0.000 | 0.887 | 0.920 | 61 | 0.29 |
| 14 | 5.16 | 0.058 | 0.972 | 0.020 | 0.914 | 0.952 | 87 | 0.30 |
| 15 | 5.16 | 0.024 | 0.942 | 0.017 | 0.917 | 0.924 | 83 | 0.29 |
| 16 | 5.27 | 0.273 | 0.908 | 0.027 | 0.635 | 0.881 | 77 | 0.24 |
| 17 | 5.31 | 0.272 | 0.822 | 0.048 | 0.550 | 0.774 | 73 | 0.27 |
| 18 | 5.35 | 0.272 | 1.044 | 0.034 | 0.771 | 1.010 | 75 | 0.32 |
| 19 | 5.38 | 0.273 | 1.152 | 0.075 | 0.879 | 1.077 | 69 | 0.28 |
| 20 | 5.39 | 0.273 | 0.986 | 0.059 | 0.713 | 0.927 | 77 | 0.31 |
| 21 | 5.41 | 0.272 | 1.105 | 0.088 | 0.833 | 1.017 | 59 | 0.29 |
| 22 | 5.44 | 0.273 | 1.265 | 0.259 | 0.993 | 1.007 | 64 | 0.28 |
| 23 | 5.47 | 0.274 | 1.229 | 0.262 | 0.955 | 0.967 | 74 | 0.22 |

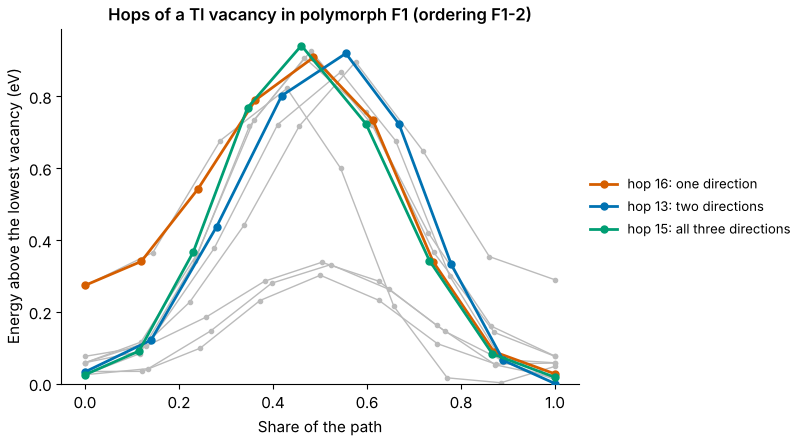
The energy along the ten lowest hops of a Tl vacancy in polymorph F1 (ordering F1-2), and 1 more that opens a way across, with a point for each image of the band. The coloured ones are those that first open a way across the crystal.

The ends also give a vacancy's energy on each kind of site. Where the lowest and highest differ, the vacancy can relax in more than one way.

| Atoms | Lowest end (eV) | Highest end (eV) |
| --- | --- | --- |
| 35 | 0.000 | 0.020 |
| 30 | 0.024 | 0.027 |
| 31 | 0.032 | 0.034 |
| 32 | 0.048 | 0.058 |
| 34 | 0.052 | 0.088 |
| 33 | 0.056 | 0.059 |
| 36 | 0.259 | 0.289 |
| 29 | 0.272 | 0.274 |

An easy hop may only rattle a vacancy between two sites. So the hops and their copies under the symmetry were added in order of their saddles, until they joined a site to its own image in another cell. That saddle, measured from the lowest vacancy, is the barrier to crossing the crystal.

| Crosses | Barrier (eV) | Set by hop |
| --- | --- | --- |
| along [1 0 0] | 0.908 | 16 |
| within the (0 0 1) planes | 0.920 | 13 |
| in all three directions | 0.942 | 15 |

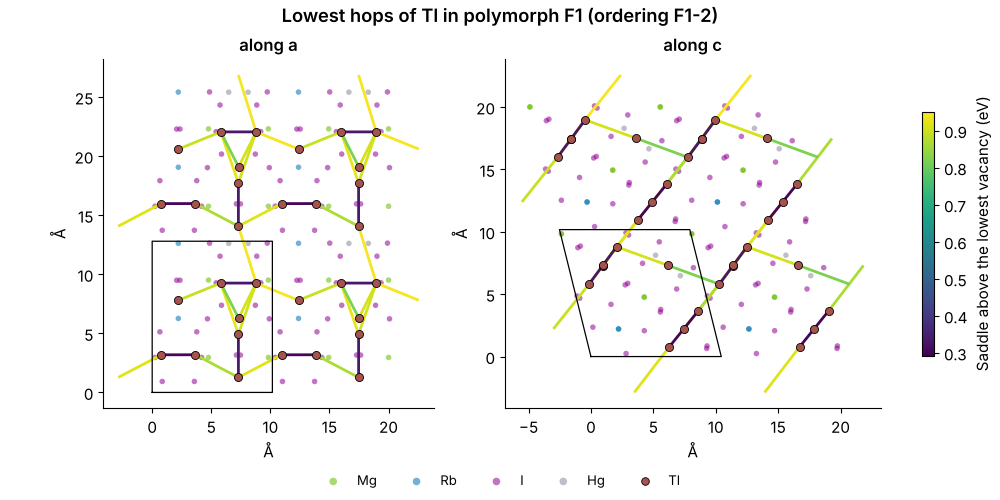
The Tl sites of polymorph F1 (ordering F1-2) (outlined) and the hops between them whose saddles lie at most 0.94 eV above the lowest vacancy, drawn as straight lines and coloured by that height. They cross the crystal in all three directions. The black outline is the smallest cell (a, b, c = 10.45, 10.48, 12.80 Å; α, β, γ = 90°, 90°, 104°), whose axes needn't be the conventional cell's. Hops that overlap in projection may lie at different depths.

A vacancy's strain and charge reach its images, so the limiting hops were found again in 2×2×2 cells (288 sites, 20.3 Å wide). The largest of the changes in a hop's forward barrier, its backward barrier and its saddle's height above the band's lowest point is taken as the error, or 0.01 eV if it's less.

| Hop | The band's energies in the larger box (eV) | Forward and back there (eV) | In the first box (eV) |
| --- | --- | --- | --- |
| 13 | 0.000, 0.073, 0.359, 0.728, 0.904, 0.741, 0.329, 0.042, -0.028 | 0.904, 0.932 | 0.887, 0.920 |
| 15 | 0.000, 0.071, 0.349, 0.743, 0.921, 0.704, 0.319, 0.030, -0.053 | 0.921, 0.974 | 0.917, 0.924 |
| 16 | 0.000, 0.106, 0.443, 0.640, 0.447, 0.034, -0.215, -0.256, -0.236 | 0.640, 0.876 | 0.635, 0.881 |

A Tl vacancy crosses the crystal along [1 0 0] over 0.91 ± 0.01 eV, within the (0 0 1) planes over 0.92 ± 0.02 eV and in all three directions over 0.94 ± 0.05 eV. The error is the change in the limiting hop's own barrier in a larger box,
  though a way in more directions may need an earlier row's hop too, and share its error. It leaves out any change in that hop's height above the lowest vacancy, and the potential's own error.

With no vacancies put in, no diffusion of Tl through the framework was resolved in 40 ps at up to 700 K.

#### Hops of an Hg vacancy

Taking out one Hg ion leaves a cell of charge -1, by the nominal charges, and that was given to the potential. The box was 2×2×1 cells, with 144 sites and a width of 12.8 Å. All energies are differences at one charge. Shaken and relaxed before any ion was taken out, the box fell by 0.30 meV per atom into a distortion that moves an atom by up to 0.49 Å. The hops start from that, so copies under the cell's symmetry are only nearly alike. In P1 the cell's 2 Hg sites are of 2 kinds, with 1 distinct hop of up to 6.5 Å. All were calculated. A longer hop, or a way through another element's sites, can be easier, so the barriers below are upper bounds in that respect.

For each hop both ends were relaxed, and a band of seven images between them was relaxed with its highest image climbing to the saddle, until no nudged force was over 0.03 eV/Å. Each band follows, with the moving ion's fractional coordinates. Energies are measured from the lowest point of all the bands, which is the vacancy's lowest form and can lie between two sites. A band can settle on a ridge or fail to converge, so those that failed, and those within 0.25 eV of the highest crossing, were tried twice more from other starts. The lowest is kept.

Hop 1 takes the ion from the site of atom 28 in cell [0 0 0] to that of atom 27. At the highest image its neighbours are I at 3.06, I at 3.26, I at 3.30, I at 3.74, Mg at 3.93, I at 4.05 Å. The tries that converged had saddles at 0.275, 0.265 and 0.315 eV.

| Path (Å) | x | y | z | Energy (eV) |
| --- | --- | --- | --- | --- |
| 0.00 | 0.821 | 0.623 | 0.976 | 0.000 |
| 0.49 | 0.813 | 0.638 | 0.957 | 0.018 |
| 0.99 | 0.812 | 0.670 | 0.943 | 0.086 |
| 1.50 | 0.788 | 0.691 | 0.932 | 0.224 |
| 2.02 | 0.753 | 0.708 | 0.930 | 0.263 |
| 2.52 | 0.722 | 0.731 | 0.934 | 0.265 |
| 3.06 | 0.701 | 0.762 | 0.949 | 0.189 |
| 3.58 | 0.695 | 0.792 | 0.968 | 0.091 |
| 4.09 | 0.698 | 0.814 | 0.985 | 0.068 |

A hop's forward barrier is its saddle less its start, and its backward one the saddle less its end. The last column is the furthest that any other atom ends from where it began, which is large when the hop rearranges its surroundings.

| Hop | Length (Å) | Start (eV) | Saddle (eV) | End (eV) | Forward (eV) | Back (eV) | Steps | Others move (Å) |
| --- | --- | --- | --- | --- | --- | --- | --- | --- |
| 1 | 2.58 | 0.000 | 0.265 | 0.068 | 0.265 | 0.197 | 50 | 0.28 |

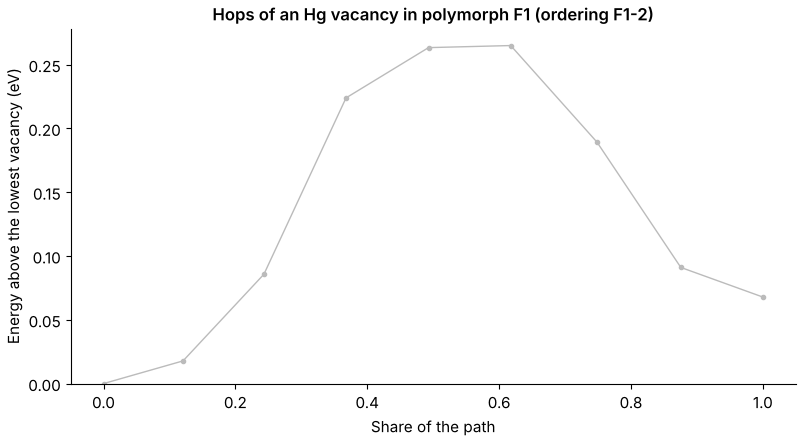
The energy along 1 hop of an Hg vacancy in polymorph F1 (ordering F1-2), with a point for each image of the band.

The ends also give a vacancy's energy on each kind of site. Where the lowest and highest differ, the vacancy can relax in more than one way.

| Atoms | Lowest end (eV) | Highest end (eV) |
| --- | --- | --- |
| 27 | 0.000 | 0.000 |
| 28 | 0.068 | 0.068 |

An easy hop may only rattle a vacancy between two sites. So the hops and their copies under the symmetry were added in order of their saddles, until they joined a site to its own image in another cell. That saddle, measured from the lowest vacancy, is the barrier to crossing the crystal.

Hops of up to 6.5 Å don't join the Hg sites into any path across the crystal. Longer ones weren't tried.

With no vacancies put in, no diffusion of Hg through the framework was resolved in 40 ps at up to 700 K.

#### Diffusion of I with vacancies

A perfect crystal this small has no vacancies, so 3 of its 160 I ions were taken out, the first at random and the rest far from it, and the cell was given a charge of +3. That stands for a doped sample whose dopants don't trap the vacancies. Each run had the lattice of the perfect crystal at its temperature, settled for 10 ps and was followed for 120 ps. D is a sixth of the slope of the mean squared displacement, between a tenth and four tenths of the run, with an error from resampling the ions. A hop is a move of over 1.8 Å in 2 ps. A run counts if under a tenth of the other atoms ended over 2 Å from where they began, and either D is over three times its error with ten ions beyond 2 Å, or over twice its error with five beyond 6 Å.

| Time (ps) | 500 K (Å²) | 550 K (Å²) | 600 K (Å²) | 650 K (Å²) | 700 K (Å²) |
| --- | --- | --- | --- | --- | --- |
| 0.1 | 0.088 | 0.096 | 0.105 | 0.114 | 0.122 |
| 0.2 | 0.260 | 0.284 | 0.311 | 0.338 | 0.361 |
| 0.3 | 0.402 | 0.441 | 0.485 | 0.532 | 0.568 |
| 0.6 | 0.527 | 0.597 | 0.670 | 0.760 | 0.822 |
| 1.1 | 0.526 | 0.593 | 0.698 | 0.816 | 0.885 |
| 2.0 | 0.475 | 0.540 | 0.637 | 0.772 | 0.829 |
| 3.7 | 0.495 | 0.545 | 0.624 | 0.765 | 0.809 |
| 6.6 | 0.511 | 0.551 | 0.630 | 0.795 | 0.823 |
| 12.0 | 0.553 | 0.558 | 0.663 | 0.861 | 0.855 |
| 18.0 | 0.601 | 0.565 | 0.706 | 0.922 | 0.849 |
| 24.0 | 0.614 | 0.552 | 0.708 | 0.992 | 0.863 |
| 30.0 | 0.627 | 0.567 | 0.677 | 1.028 | 0.864 |
| 36.0 | 0.631 | 0.572 | 0.724 | 1.043 | 0.888 |
| 42.0 | 0.587 | 0.583 | 0.742 | 1.123 | 0.874 |
| 48.0 | 0.585 | 0.579 | 0.748 | 1.226 | 0.855 |

| T (K) | Hops | Ions beyond 2 Å | Beyond 6 Å | Other atoms moved (%) | D (cm²/s) |
| --- | --- | --- | --- | --- | --- |
| 500 | 12 | 1 | 0 | 0 | not resolved |
| 550 | 6 | 4 | 0 | 0 | not resolved |
| 600 | 5 | 4 | 0 | 1 | not resolved |
| 650 | 37 | 9 | 0 | 5 | not resolved |
| 700 | 15 | 5 | 0 | 2 | not resolved |

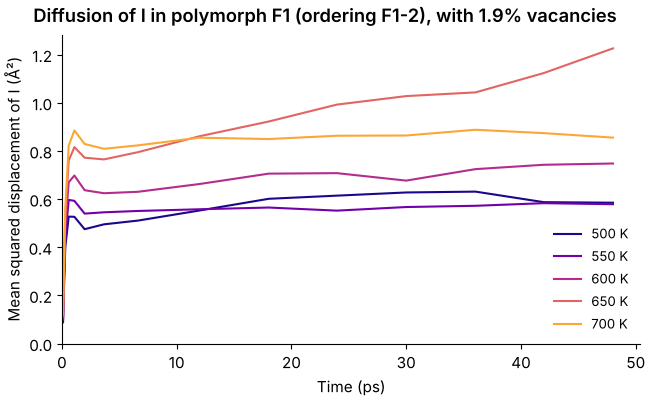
The mean squared displacement of I in polymorph F1 (ordering F1-2) with 1.9% of its sites empty.

With 3 vacancies on 160 I sites (1.9%), no run gave a diffusion coefficient. At 500, 550, 600, 650 and 700 K too little motion was seen in 120 ps. The number of vacancies was chosen and not calculated, and an undoped crystal would usually have far fewer and conduct less.

### Over the orderings

Averaged over these orderings, with their spread and their mean error in quadrature, the easiest crossing takes 0.78 ± 0.04 eV for I, 1.86 ± 0.20 eV for Rb and 0.85 ± 0.04 eV for Tl.

## NMR shieldings of RbMg2Tl4HgI10, polymorph F1

A magnetic field drives currents in the electrons, whose own field at a nucleus is −σB. The shielding tensor σ has principal values σ₁₁ ≤ σ₂₂ ≤ σ₃₃. Their mean is the isotropic shielding, which places a line under fast spinning. The span σ₃₃ − σ₁₁ and the skew, 3(mean − σ₂₂)/span, give the shape of a powder's line at rest. A spectrum shows shifts and not shieldings, δ = σ(reference) − σ, so each reference here is calculated too.

VASP finds the currents by linear response with gauge-including projectors (GIPAW), at a cutoff of 600 eV and with scalar relativity. It has that response neither for hybrids nor with the kinetic-energy density, so the functional is r²SCAN-L, the form of r²SCAN that takes the density's Laplacian in its place, on the structures as r²SCAN+rVV10 relaxed them. Its gaps are too narrow, which tends to stretch the differences between sites. The k-meshes are moved off Γ, which makes them converge faster, and each crystal is run on two. Their difference is the error bar, which leaves out the functional's error, vibrations and spin–orbit coupling. That last omission matters at and beside I, Hg, Tl.

VASP lists each atom's tensor without and with the field of the sample's own magnetisation. The first is used here, and that field is added for a sphere from the valence electrons' susceptibility, since spherical cores add nothing to another nucleus's isotropic shielding. VASP has two approximations to that susceptibility, and this is the one called vGv, whereas its own second column takes pGv. The tensors are then averaged over the crystal's symmetry, of which VASP may use only a part.

Orderings of polymorph F1: F1-1, P2, 36 atoms, standing for orderings with 72% of the polymorph's weight at 300 K; F1-2, P1, 36 atoms, standing for orderings with 27% of the polymorph's weight at 300 K. Taken as metals: Hg. Within 0.1 Å F1-2 has the symmetry P2, so small splittings between sites which that makes alike may be left over from the relaxation. Rb has a softer PAW file than is usual for shieldings, and ± leaves out any error from that.

For reference, Tl4HgI6, MgTl4I6, RbMgI3, MgI2 and Hg are relaxed in the same way and put through the same calculation. They made up the lowest mixture of competing phases at 0 K in the learned potential of the structure search. DFT may favour another mixture, so a sample that split could hold other phases, with other spectra.

### RbMg2Tl4HgI10, polymorph F1, ordering F1-1

Within 0.02 Å its space group is P2, and its cell of 36 atoms has these vectors in Å, which fix x, y and z: a₁ = (-10.5151, 0.0000, 0.0000); a₂ = (-2.4995, 10.2310, 0.0000); a₃ = (0.0001, 0.0011, -13.0566). Each atom's number in VASP's tables for this cell (a supercell has its own), its site and its fractional coordinates are:

```
  1 Mg1   0.01386 0.02618 0.77274
  2 Mg2   0.01300 0.02708 0.25412
  3 Mg1   0.51528 0.53816 0.77273
  4 Mg2   0.51635 0.53723 0.25412
  5 Rb1   0.26449 0.78215 0.51057
  6 Rb2   0.76479 0.28245 0.51225
  7 I1    0.91660 0.91190 0.92974
  8 I2    0.45413 0.80239 0.25439
  9 I3    0.56948 0.27150 0.75853
 10 I4    0.11440 0.13205 0.41945
 11 I5    0.01917 0.53488 0.51300
 12 I6    0.00942 0.52274 0.01254
 13 I5    0.51009 0.02949 0.51307
 14 I6    0.51979 0.04133 0.01261
 15 I7    0.74844 0.09090 0.26768
 16 I8    0.28200 0.97184 0.77210
 17 I7    0.78091 0.47384 0.26742
 18 I8    0.24716 0.59248 0.77207
 19 I2    0.07467 0.76194 0.25416
 20 I9    0.61677 0.63586 0.60476
 21 I10   0.39686 0.44073 0.09762
 22 I3    0.95988 0.29281 0.75847
 23 I1    0.61278 0.65216 0.92975
 24 I4    0.41504 0.43224 0.41951
 25 I10   0.13262 0.12335 0.09756
 26 I9    0.91235 0.92859 0.60475
 27 Hg1   0.68883 0.20116 0.01470
 28 Hg1   0.84087 0.36235 0.01469
 29 Tl1   0.40716 0.13880 0.27609
 30 Tl2   0.62387 0.92352 0.75387
 31 Tl1   0.12229 0.42552 0.27611
 32 Tl2   0.90526 0.64077 0.75396
 33 Tl3   0.26461 0.78204 0.01673
 34 Tl4   0.26467 0.28218 0.61271
 35 Tl5   0.26468 0.28216 0.90249
 36 Tl6   0.76451 0.78228 0.39118
```

| Site | Atoms in the cell | Neighbours (within 1.2 times either atom's nearest, as they are or scaled by covalent radii, with no atom but hydrogen between; a cation among anions lists only those) |
| --- | --- | --- |
| Mg1 | 2 | 4 I at 2.70–2.74 Å |
| Mg2 | 2 | 4 I at 2.71–2.75 Å |
| Rb1 | 1 | 10 I at 3.84–4.08 Å |
| Rb2 | 1 | 10 I at 3.80–4.20 Å |
| I1 | 2 | 1 Mg at 2.70 Å; 3 Tl at 3.69–3.82 Å |
| I2 | 2 | 1 Mg at 2.71 Å; 3 Tl at 3.47–3.72 Å; 1 Rb at 3.93 Å |
| I3 | 2 | 1 Mg at 2.74 Å; 3 Tl at 3.57–3.71 Å; 1 Rb at 3.83 Å |
| I4 | 2 | 1 Mg at 2.75 Å; 3 Tl at 3.54–3.63 Å; 2 Rb at 3.84 Å |
| I5 | 2 | 4 Tl at 3.39–3.63 Å; 2 Rb at 4.08–4.19 Å |
| I6 | 2 | 1 Hg at 2.72 Å; 3 Tl at 3.53–3.70 Å; 1 Tl at 4.26 Å |
| I7 | 2 | 1 Mg at 2.71 Å; 2 Tl at 3.51–3.60 Å; 1 Rb at 3.80 Å |
| I8 | 2 | 1 Mg at 2.74 Å; 4 Tl at 3.52–3.84 Å; 1 Rb at 3.98 Å |
| I9 | 2 | 1 Mg at 2.74 Å; 3 Tl at 3.62–3.70 Å; 2 Rb at 3.86–3.87 Å |
| I10 | 2 | 1 Mg at 2.72 Å; 4 Tl at 3.51–3.92 Å |
| Hg1 | 2 | 1 I at 2.72 Å |
| Tl1 | 2 | 8 I at 3.39–3.92 Å |
| Tl2 | 2 | 8 I at 3.45–3.82 Å |
| Tl3 | 1 | 8 I at 3.69–3.80 Å; 2 I at 4.26 Å |
| Tl4 | 1 | 8 I at 3.49–3.84 Å |
| Tl5 | 1 | 8 I at 3.51–3.69 Å |
| Tl6 | 1 | 8 I at 3.60–3.70 Å |

The main mesh makes the crystal repeat after at least 13.1 Å, with 4 k-points. On it r²SCAN-L's least direct gap is 2.61 eV. VASP's susceptibility, in 10⁻⁶ cm³ per mole of cells, and its tensors, in ppm, are:

```
Approximate magnetic susceptibility, vGv (10^-6 cm^3/mole)
     1       -863.555395         60.898305         -0.048426
     2         60.251367       -849.160132         -0.032000
     3         -0.019058         -0.073595       -865.459130

CSA tensor (J. Mason, Solid State Nucl. Magn. Reson. 2, 285 (1993))
  for chemical shielding  (including the isotropic core contribution)
  BDIR labels direction of applied magnetic field (i.e. B0)
  For BDIR==1, B0 along x-axis, etc.
  Induced field listed along cartesian directions for each BDIR
 ------------------------------------------------------------------------------------------
                 EXCLUDING G=0 CONTRIBUTION              INCLUDING G=0 CONTRIBUTION
 ------------------------------------------------------------------------------------------
  ion  BDIR            X           Y           Z                X           Y           Z
          (   iso_shield        span        skew ) (   iso_shield        span        skew )
 ------------------------------------------------------------------------------------------
    1     1     497.4862     -3.4846     -7.2311         510.1579     -3.9536     -7.2311
          2      -3.4783    498.6707      6.8661          -3.9437    511.2268      6.8663
          3      -7.1878      5.7325    502.4599          -7.1887      5.7355    515.0923
          (     499.5389     19.4353      0.7151 ) (     512.1590     19.4940      0.7748 )
    2     1     513.8016     11.9466     -5.4380         526.4732     11.4775     -5.4379
          2      10.4763    516.6278      3.8826          10.0109    529.1839      3.8828
          3      -6.0758      4.3284    492.5055          -6.0766      4.3314    505.1379
          (     507.6450     37.3889      0.0308 ) (     520.2650     36.8192      0.0000 )
    3     1     497.5201     -3.4617      7.2662         510.1917     -3.9308      7.2662
          2      -3.4647    498.6253     -6.8639          -3.9301    511.1814     -6.8637
          3       7.2235     -5.7215    502.4744           7.2227     -5.7184    515.1067
          (     499.5399     19.4690      0.7136 ) (     512.1599     19.5197      0.7738 )
    4     1     513.9399     11.9636      5.4480         526.6115     11.4945      5.4481
          2      10.5593    516.5888     -3.9180          10.0939    529.1449     -3.9177
          3       6.1085     -4.3627    492.5457           6.1077     -4.3597    505.1780
          (     507.6914     37.4721      0.0310 ) (     520.3115     36.8997      0.0005 )
    5     1    3209.5028     24.7047     -0.1278        3222.1745     24.2356     -0.1277
          2      23.7516   3223.4658      0.0555          23.2862   3236.0219      0.0557
          3      -0.1111      0.0325   3208.5152          -0.1119      0.0355   3221.1476
          (    3213.8279     50.4288      0.3160 ) (    3226.4480     49.4992      0.3212 )
    6     1    3177.3238     15.1660      0.0860        3189.9954     14.6970      0.0861
          2      16.9534   3177.2504     -0.1713          16.4880   3189.8065     -0.1710
          3       0.0907     -0.0949   3206.3069           0.0898     -0.0919   3218.9393
          (    3186.9604     45.0807     -0.4250 ) (    3199.5804     44.6322     -0.3975 )
    7     1    4501.9553    -69.5627     69.6287        4514.6269    -70.0318     69.6288
          2     -57.4932   4456.3735    -90.8940         -57.9586   4468.9296    -90.8937
          3      50.1902   -120.1532   4480.2650          50.1894   -120.1501   4492.8973
          (    4479.5312    270.9729      0.3885 ) (    4492.1513    271.3473      0.3903 )
    8     1    4952.4217    -22.7698     27.1639        4965.0933    -23.2388     27.1639
          2      44.9906   4661.8801    -28.4051          44.5252   4674.4362    -28.4048
          3      24.1321     37.5539   4531.8237          24.1313     37.5570   4544.4560
          (    4715.3751    424.2715      0.3806 ) (    4727.9952    424.2766      0.3808 )
    9     1    4623.8600   -103.0687     35.9012        4636.5316   -103.5378     35.9012
          2    -111.1175   4771.1915     51.6257        -111.5830   4783.7476     51.6260
          3      41.7376     67.8187   4478.2273          41.7367     67.8217   4490.8597
          (    4624.4263    387.2460      0.2020 ) (    4637.0463    387.6571      0.2037 )
   10     1    4680.0999    -58.9615    -24.4442        4692.7716    -59.4305    -24.4442
          2     -70.2687   4692.2412     64.0135         -70.7341   4704.7973     64.0137
          3     -50.4027     61.4304   4557.4845         -50.4035     61.4334   4570.1168
          (    4643.2752    243.0345      0.2469 ) (    4655.8952    243.4071      0.2519 )
   11     1    4225.1659   -208.2814    114.1668        4237.8376   -208.7505    114.1668
          2    -219.3530   4112.3730    156.7905        -219.8184   4124.9291    156.7907
          3     -44.9764    -70.7945   4383.3799         -44.9772    -70.7914   4396.0122
          (    4240.3063    450.4845     -0.9896 ) (    4252.9263    451.1609     -0.9898 )
   12     1    4238.7336   -522.3838    -37.1711        4251.4052   -522.8529    -37.1710
          2    -512.4639   3904.9713    -49.5872        -512.9293   3917.5274    -49.5870
          3     -97.5783   -111.4425   3838.0849         -97.5791   -111.4394   3850.7173
          (    3993.9300   1119.4917      0.3318 ) (    4006.5500   1120.3748      0.3316 )
   13     1    4224.4870   -208.8058   -113.5504        4237.1586   -209.2748   -113.5504
          2    -220.5983   4112.4844   -156.9026        -221.0637   4125.0405   -156.9023
          3      44.8646     70.9659   4382.1631          44.8638     70.9689   4394.7954
          (    4239.7115    451.0532     -0.9900 ) (    4252.3315    451.8977     -0.9887 )
   14     1    4243.7811   -520.4219     35.4931        4256.4527   -520.8910     35.4932
          2    -510.4949   3904.4084     49.9156        -510.9603   3916.9645     49.9159
          3      96.7998    111.1020   3839.9665          96.7990    111.1050   3852.5989
          (    3996.0520   1117.1785      0.3339 ) (    4008.6720   1118.0620      0.3337 )
   15     1    4636.7206    -96.0185     31.8417        4649.3922    -96.4875     31.8417
          2    -156.5967   4703.4875     77.3659        -157.0621   4716.0436     77.3662
          3     112.5091     95.0922   4479.1147         112.5083     95.0952   4491.7471
          (    4606.4409    408.3692     -0.1139 ) (    4619.0609    408.9470     -0.1119 )
   16     1    4852.3443      8.4532    -42.3314        4865.0159      7.9842    -42.3314
          2     -37.5782   4774.7880     -1.7365         -38.0436   4787.3441     -1.7362
          3     -16.0108     20.2220   4500.0483         -16.0117     20.2250   4512.6806
          (    4709.0602    360.1499     -0.5259 ) (    4721.6802    360.3514     -0.5237 )
   17     1    4635.8897    -96.4250    -32.2798        4648.5613    -96.8940    -32.2797
          2    -156.6302   4704.1542    -78.5424        -157.0956   4716.7103    -78.5421
          3    -113.5067    -95.3669   4478.9818        -113.5075    -95.3638   4491.6142
          (    4606.3419    409.9725     -0.1179 ) (    4618.9620    410.5473     -0.1160 )
   18     1    4852.3543      7.8625     42.3479        4865.0259      7.3934     42.3480
          2     -37.8111   4775.0876      1.7369         -38.2765   4787.6437      1.7372
          3      16.2046    -19.7673   4500.9309          16.2038    -19.7642   4513.5633
          (    4709.4576    359.4606     -0.5247 ) (    4722.0776    359.6656     -0.5225 )
   19     1    4952.3080    -21.9056    -27.7337        4964.9797    -22.3747    -27.7336
          2      45.7406   4661.8782     28.6011          45.2752   4674.4343     28.6013
          3     -23.9517    -37.9565   4530.6290         -23.9525    -37.9534   4543.2614
          (    4714.9384    425.4592      0.3769 ) (    4727.5585    425.4617      0.3771 )
   20     1    4599.8672   -163.3263     63.3410        4612.5389   -163.7954     63.3410
          2    -167.5689   4509.1237    -24.6891        -168.0343   4521.6798    -24.6888
          3     122.5880    -70.7694   4570.6103         122.5872    -70.7664   4583.2427
          (    4559.8671    396.6205      0.2912 ) (    4572.4871    397.4565      0.2898 )
   21     1    4675.8921     24.3033   -110.9568        4688.5637     23.8342   -110.9568
          2      43.0946   4648.5318     42.4418          42.6292   4661.0879     42.4421
          3     -95.0178     12.2417   4537.6081         -95.0187     12.2448   4550.2405
          (    4620.6774    260.8621     -0.3848 ) (    4633.2974    260.6184     -0.3854 )
   22     1    4622.0062   -103.0666    -35.8428        4634.6779   -103.5357    -35.8427
          2    -111.1518   4770.5327    -51.2802        -111.6172   4783.0888    -51.2799
          3     -41.2380    -67.8990   4477.5508         -41.2389    -67.8960   4490.1831
          (    4623.3633    386.9542      0.2073 ) (    4635.9833    387.3626      0.2090 )
   23     1    4503.4626    -70.2233    -69.9660        4516.1343    -70.6924    -69.9659
          2     -58.5444   4455.6539     91.3336         -59.0098   4468.2100     91.3339
          3     -51.4820    120.2285   4479.1365         -51.4828    120.2315   4491.7688
          (    4479.4177    273.2133      0.3872 ) (    4492.0377    273.5954      0.3890 )
   24     1    4679.6555    -58.7793     24.9574        4692.3272    -59.2484     24.9574
          2     -70.4081   4692.5085    -63.7827         -70.8735   4705.0646    -63.7825
          3      51.1190    -60.4526   4557.7752          51.1182    -60.4495   4570.4075
          (    4643.3131    242.4396      0.2526 ) (    4655.9331    242.8060      0.2576 )
   25     1    4675.3658     24.6342    109.7998        4688.0374     24.1651    109.7998
          2      43.5811   4648.5123    -41.6458          43.1156   4661.0684    -41.6455
          3      94.5846    -11.5535   4537.2352          94.5838    -11.5505   4549.8675
          (    4620.3711    259.6298     -0.3835 ) (    4632.9911    259.3761     -0.3841 )
   26     1    4601.1351   -163.0904    -63.2930        4613.8067   -163.5595    -63.2930
          2    -167.1824   4509.8936     24.6385        -167.6478   4522.4497     24.6388
          3    -122.2248     70.5992   4571.0834        -122.2256     70.6022   4583.7157
          (    4560.7040    395.8967      0.2929 ) (    4573.3240    396.7345      0.2915 )
   27     1    8794.6163  -1050.1086     -9.3492        8807.2879  -1050.5776     -9.3492
          2   -1025.4010   8276.7853    -32.6337       -1025.8664   8289.3414    -32.6334
          3      31.7157     27.2271   7435.2119          31.7149     27.2301   7447.8443
          (    8168.8712   2170.8697      0.9702 ) (    8181.4912   2171.3297      0.9706 )
   28     1    8794.1099  -1050.0471      9.2304        8806.7815  -1050.5161      9.2305
          2   -1026.1600   8280.8476     33.1309       -1026.6254   8293.4037     33.1311
          3     -32.1583    -27.0416   7437.3447         -32.1591    -27.0385   7449.9771
          (    8170.7674   2170.2895      0.9703 ) (    8183.3874   2170.7488      0.9707 )
   29     1    9286.7237    136.4518     49.5146        9299.3953    135.9827     49.5146
          2     115.2619   9428.8909     73.4345         114.7965   9441.4470     73.4347
          3      52.7512     47.7713   9447.3675          52.7503     47.7744   9459.9999
          (    9387.6607    345.4533     -0.0441 ) (    9400.2807    344.7382     -0.0430 )
   30     1    9423.7409    115.4899     36.5642        9436.4126    115.0208     36.5642
          2     141.1182   9432.6117     54.5666         140.6528   9445.1678     54.5669
          3      14.7370     52.9940   9440.7156          14.7362     52.9970   9453.3480
          (    9432.3561    282.6631      0.1283 ) (    9444.9761    281.8080      0.1292 )
   31     1    9285.9743    136.1739    -49.7602        9298.6459    135.7048    -49.7601
          2     115.0528   9428.9149    -73.0617         114.5874   9441.4710    -73.0614
          3     -53.0370    -47.4996   9447.1214         -53.0378    -47.4966   9459.7538
          (    9387.3369    345.3795     -0.0462 ) (    9399.9569    344.6637     -0.0452 )
   32     1    9425.2389    115.0956    -36.4243        9437.9105    114.6266    -36.4243
          2     140.9549   9434.4784    -54.4920         140.4894   9447.0345    -54.4918
          3     -14.4380    -53.0153   9441.2160         -14.4388    -53.0122   9453.8484
          (    9433.6444    281.9375      0.1339 ) (    9446.2645    281.0795      0.1348 )
   33     1    9764.9403     81.3620     -0.0561        9777.6119     80.8930     -0.0561
          2      86.5196   9801.7057     -0.0370          86.0542   9814.2618     -0.0367
          3      -0.1285     -0.0757   9806.9514          -0.1294     -0.0727   9819.5837
          (    9791.1991    171.8604     -0.2750 ) (    9803.8191    170.9229     -0.2767 )
   34     1    9412.2568    117.9701     -0.0937        9424.9284    117.5011     -0.0937
          2     122.2538   9466.6265     -0.2045         121.7884   9479.1826     -0.2043
          3      -0.2158     -0.2172   9474.9080          -0.2167     -0.2142   9487.5403
          (    9451.2638    246.3006     -0.2880 ) (    9463.8838    245.3637     -0.2892 )
   35     1    9498.3618     -2.6660     -0.0717        9511.0334     -3.1351     -0.0717
          2      -1.3923   9513.1602     -0.2628          -1.8577   9525.7163     -0.2625
          3      -0.0720     -0.3508   9593.6382          -0.0728     -0.3477   9606.2706
          (    9535.0534     95.5510      0.6788 ) (    9547.6734     95.6513      0.6757 )
   36     1    9520.7616    -13.2503      0.0604        9533.4332    -13.7193      0.0604
          2     -12.3220   9542.7642     -0.1500         -12.7874   9555.3203     -0.1498
          3      -0.0552     -0.1553   9616.2795          -0.0560     -0.1522   9628.9119
          (    9559.9351    101.3845      0.3345 ) (    9572.5551    101.7231      0.3241 )
```

The susceptibility's mean is -859.4. For a cell of 1404.6 Å³ that is -1.016×10⁻⁶ by volume, so the sample's own field adds −(8π/3) × (-1.016) = 8.51 ppm. Atom 1's tensor without that term has the diagonal 497.49, 498.67, 502.46, whose mean is 499.54. With the term, and averaged over like atoms, Mg1 has 508.05 ppm. Like atoms differ by at most 2.12 ppm before they are averaged.

| Site | σ₁₁ | σ₂₂ | σ₃₃ | Isotropic |
| --- | --- | --- | --- | --- |
| Mg1 | 500.9 | 502.9 | 520.4 | 508.1 |
| Mg2 | 497.8 | 516.3 | 534.5 | 516.2 |
| Rb1 | 3200.3 | 3217.1 | 3249.6 | 3222.3 |
| Rb2 | 3170.3 | 3201.2 | 3214.9 | 3195.5 |
| I1 | 4369.4 | 4452.5 | 4642.0 | 4488.0 |
| I2 | 4538.1 | 4670.0 | 4962.9 | 4723.7 |
| I3 | 4452.0 | 4605.7 | 4839.6 | 4632.4 |
| I4 | 4540.6 | 4631.0 | 4783.8 | 4651.8 |
| I5 | 3948.2 | 4397.5 | 4399.9 | 4248.5 |
| I6 | 3505.8 | 3879.4 | 4625.3 | 4003.5 |
| I7 | 4402.2 | 4630.4 | 4812.1 | 4614.9 |
| I8 | 4506.4 | 4780.5 | 4866.4 | 4717.8 |
| I9 | 4389.3 | 4530.4 | 4786.7 | 4568.8 |
| I10 | 4482.4 | 4662.4 | 4742.3 | 4629.0 |
| Hg1 | 7444.1 | 7475.7 | 9615.2 | 8178.3 |
| Tl1 | 9221.2 | 9401.1 | 9565.7 | 9396.0 |
| Tl2 | 9307.1 | 9429.1 | 9588.3 | 9441.5 |
| Tl3 | 9706.5 | 9815.5 | 9877.1 | 9799.7 |
| Tl4 | 9325.4 | 9483.5 | 9570.5 | 9459.8 |
| Tl5 | 9506.5 | 9522.0 | 9602.2 | 9543.6 |
| Tl6 | 9523.0 | 9557.5 | 9624.9 | 9568.4 |

The coarser mesh makes the crystal repeat after at least 10.5 Å, with 1 k-points. On it r²SCAN-L's least direct gap is 2.34 eV. VASP's susceptibility, in 10⁻⁶ cm³ per mole of cells, and its tensors, in ppm, are:

```
Approximate magnetic susceptibility, vGv (10^-6 cm^3/mole)
     1      -1129.573036        135.212079         -0.395244
     2        134.024493      -1069.085806         -0.795128
     3         -0.120204         -0.108839      -1443.186838

CSA tensor (J. Mason, Solid State Nucl. Magn. Reson. 2, 285 (1993))
  for chemical shielding  (including the isotropic core contribution)
  BDIR labels direction of applied magnetic field (i.e. B0)
  For BDIR==1, B0 along x-axis, etc.
  Induced field listed along cartesian directions for each BDIR
 ------------------------------------------------------------------------------------------
                 EXCLUDING G=0 CONTRIBUTION              INCLUDING G=0 CONTRIBUTION
 ------------------------------------------------------------------------------------------
  ion  BDIR            X           Y           Z                X           Y           Z
          (   iso_shield        span        skew ) (   iso_shield        span        skew )
 ------------------------------------------------------------------------------------------
    1     1     518.7270      1.3001    -10.1175         534.0856      0.2466    -10.1071
          2      -1.2918    523.5924      4.7610          -2.3426    538.4225      4.7764
          3     -11.6217      8.3146    496.8659         -11.6210      8.3154    515.0732
          (     513.0617     35.2854     -0.7098 ) (     529.1937     33.7634     -0.5733 )
    2     1     530.1834     13.9005     -8.1799         545.5420     12.8471     -8.1695
          2      14.6209    532.7596     10.6106          13.5700    547.5896     10.6260
          3      -4.9373      4.7462    484.6925          -4.9366      4.7470    502.8998
          (     515.8785     63.9915     -0.1929 ) (     532.0105     59.9723     -0.2157 )
    3     1     518.8303      1.3179     10.1325         534.1889      0.2645     10.1429
          2      -1.2306    523.5293     -4.7393          -2.2814    538.3593     -4.7239
          3      11.6377     -8.3475    496.9301          11.6384     -8.3467    515.1374
          (     513.0965     35.2104     -0.7155 ) (     529.2285     33.7045     -0.5778 )
    4     1     530.2641     13.9261      8.2350         545.6227     12.8727      8.2454
          2      14.6919    532.7252    -10.5868          13.6411    547.5553    -10.5714
          3       5.0540     -4.8255    484.7921           5.0547     -4.8247    502.9994
          (     515.9272     64.0073     -0.1922 ) (     532.0591     59.9886     -0.2150 )
    5     1    3215.5251     19.9425     -0.2649        3230.8837     18.8891     -0.2544
          2      32.1771   3275.7585      0.0494          31.1263   3290.5886      0.0648
          3      -0.2240      0.1554   3397.4862          -0.2233      0.1563   3415.6935
          (    3296.2566    191.6715      0.1689 ) (    3312.3886    193.9011      0.1966 )
    6     1    3224.3761     23.7000      0.0380        3239.7347     22.6466      0.0484
          2      12.3679   3166.0621     -0.3015          11.3171   3180.8922     -0.2861
          3       0.1617     -0.1638   3357.9643           0.1624     -0.1630   3376.1715
          (    3249.4675    197.0292      0.3040 ) (    3265.5995    199.8292      0.3200 )
    7     1    2065.0668   -120.5717    762.9044        2080.4254   -121.6252    762.9148
          2    -341.0441   1988.3314   -177.9715        -342.0949   2003.1615   -177.9561
          3     432.1641   -121.8962   2698.1106         432.1648   -121.8954   2716.3179
          (    2250.5029   1457.4732      0.5496 ) (    2266.6349   1459.8938      0.5495 )
    8     1    4627.4689    216.9334    151.2212        4642.8275    215.8800    151.2316
          2     -76.6840   3949.8669    231.3866         -77.7348   3964.6970    231.4020
          3     301.0680    255.8965   4275.6898         301.0687    255.8974   4293.8971
          (    4284.3419    958.8165      0.0749 ) (    4300.4739    958.9294      0.0715 )
    9     1    4644.2194     86.4930     46.0044        4659.5780     85.4395     46.0149
          2    -119.4041   4007.8543    114.2725        -120.4549   4022.6843    114.2879
          3      64.3145     63.6244   4314.9676          64.3152     63.6252   4333.1749
          (    4322.3471    670.6611     -0.0399 ) (    4338.4791    671.1348     -0.0481 )
   10     1    2893.3975   -468.1582    -22.1888        2908.7561   -469.2117    -22.1784
          2    -588.5440   2569.4367    104.0984        -589.5948   2584.2668    104.1139
          3    -243.9024    173.6255   3855.4480        -243.9017    173.6263   3873.6553
          (    3106.0941   1735.0114     -0.2090 ) (    3122.2261   1739.0375     -0.2089 )
   11     1    2813.3457    745.5045    222.5464        2828.7043    744.4510    222.5569
          2     750.8022   3174.2145    271.1304         749.7514   3189.0446    271.1458
          3    -184.4396   -272.7394   3978.8404        -184.4389   -272.7386   3997.0477
          (    3322.1335   1755.5124     -0.7531 ) (    3338.2655   1757.5303     -0.7486 )
   12     1    3879.6696   -126.9222    422.4100        3895.0282   -127.9756    422.4204
          2    -313.3293   3618.3215    491.6140        -314.3801   3633.1515    491.6295
          3    1112.7145   1747.6640  -1540.7399        1112.7152   1747.6648  -1522.5326
          (    1985.7504   5894.6018     -0.9382 ) (    2001.8824   5892.6606     -0.9377 )
   13     1    2811.3713    745.4916   -224.1932        2826.7299    744.4381   -224.1828
          2     749.1336   3178.7693   -273.3384         748.0828   3193.5994   -273.3230
          3     183.6676    272.5084   3972.2277         183.6683    272.5092   3990.4350
          (    3320.7894   1747.7876     -0.7605 ) (    3336.9214   1749.7988     -0.7560 )
   14     1    3884.6458   -126.4276   -420.9507        3900.0044   -127.4810   -420.9403
          2    -313.9210   3616.8812   -492.4934        -314.9718   3631.7113   -492.4780
          3   -1112.1719  -1747.9724  -1540.3436       -1112.1712  -1747.9716  -1522.1363
          (    1987.0611   5898.2045     -0.9367 ) (    2003.1931   5896.2428     -0.9362 )
   15     1    4051.2884   -245.7965    191.7466        4066.6470   -246.8499    191.7570
          2     -94.0272   4697.2247    117.3975         -95.0780   4712.0547    117.4129
          3     160.5694    315.0487   4265.4447         160.5701    315.0495   4283.6520
          (    4337.9859    927.1219     -0.0169 ) (    4354.1179    927.0363     -0.0208 )
   16     1    4145.0926   -275.0347     25.9464        4160.4512   -276.0881     25.9568
          2     -21.6598   4465.8527    123.3295         -22.7106   4480.6828    123.3449
          3     158.8785    169.3653   4214.1147         158.8792    169.3661   4232.3220
          (    4275.0200    567.3389     -0.0006 ) (    4291.1520    567.4964     -0.0059 )
   17     1    4047.8929   -247.8651   -191.5642        4063.2515   -248.9185   -191.5538
          2     -92.0229   4696.3489   -119.5546         -93.0737   4711.1790   -119.5391
          3    -162.2202   -317.2516   4269.9154        -162.2195   -317.2507   4288.1227
          (    4338.0524    930.4704     -0.0216 ) (    4354.1844    930.3839     -0.0255 )
   18     1    4144.6046   -276.2708    -26.8960        4159.9632   -277.3242    -26.8856
          2     -22.8421   4463.5781   -123.5240         -23.8929   4478.4082   -123.5086
          3    -162.8937   -168.7876   4214.0428        -162.8930   -168.7868   4232.2501
          (    4274.0752    568.7320     -0.0179 ) (    4290.2072    568.8681     -0.0231 )
   19     1    4628.2284    220.3277   -151.5171        4643.5870    219.2743   -151.5067
          2     -74.6581   3949.2369   -230.0595         -75.7089   3964.0669   -230.0441
          3    -301.5688   -253.7146   4279.7354        -301.5681   -253.7138   4297.9426
          (    4285.7335    958.9988      0.0808 ) (    4301.8655    959.0979      0.0773 )
   20     1    2844.4887   -810.2297     -7.1675        2859.8473   -811.2831     -7.1571
          2    -680.4929   2492.1852     66.7491        -681.5437   2507.0152     66.7645
          3     245.0008   -193.2504   3995.0314         245.0015   -193.2495   4013.2387
          (    3110.5684   2122.8621     -0.4154 ) (    3126.7004   2126.9620     -0.4148 )
   21     1    2341.2731   -245.1969   -290.2210        2356.6317   -246.2503   -290.2106
          2     -28.8333   2126.0023    509.5451         -29.8841   2140.8324    509.5605
          3    -121.9887    285.9071   2613.4273        -121.9880    285.9079   2631.6346
          (    2360.2343   1035.9325      0.3478 ) (    2376.3662   1037.8973      0.3491 )
   22     1    4642.2806     87.2253    -45.3474        4657.6392     86.1719    -45.3370
          2    -118.6153   4009.0392   -114.2450        -119.6661   4023.8693   -114.2295
          3     -62.1881    -65.7677   4316.0893         -62.1874    -65.7669   4334.2966
          (    4322.4697    667.6265     -0.0482 ) (    4338.6017    668.0774     -0.0565 )
   23     1    2072.5497   -123.3482   -760.8990        2087.9083   -124.4016   -760.8886
          2    -340.4375   1980.4121    182.7947        -341.4883   1995.2421    182.8101
          3    -433.2828    123.9670   2704.5876        -433.2821    123.9678   2722.7949
          (    2252.5164   1458.9647      0.5672 ) (    2268.6484   1461.4124      0.5669 )
   24     1    2885.9200   -469.8783     23.9687        2901.2786   -470.9317     23.9791
          2    -591.6134   2577.0931   -102.1910        -592.6642   2591.9231   -102.1756
          3     245.5724   -170.4780   3857.6079         245.5731   -170.4772   3875.8152
          (    3106.8737   1736.7937     -0.2080 ) (    3123.0057   1740.8201     -0.2079 )
   25     1    2348.0098   -245.1557    287.3094        2363.3684   -246.2091    287.3199
          2     -22.8886   2122.0129   -513.1789         -23.9394   2136.8429   -513.1635
          3     120.8228   -286.4634   2609.3628         120.8235   -286.4626   2627.5701
          (    2359.7951   1038.2886      0.3240 ) (    2375.9271   1040.2105      0.3255 )
   26     1    2846.4432   -809.1910      7.2588        2861.8018   -810.2444      7.2692
          2    -679.6353   2494.6310    -65.2075        -680.6861   2509.4610    -65.1921
          3    -244.4242    193.5542   3994.3890        -244.4235    193.5550   4012.5962
          (    3111.8210   2119.2227     -0.4158 ) (    3127.9530   2123.3215     -0.4152 )
   27     1    8499.7889  -1129.3603     69.9924        8515.1476  -1130.4138     70.0028
          2   -1089.6763   7993.6353     55.8812       -1090.7271   8008.4654     55.8966
          3    -310.9986   -448.7435   5910.2885        -310.9979   -448.7427   5928.4958
          (    7467.9043   3517.0538      0.2704 ) (    7484.0363   3515.1605      0.2723 )
   28     1    8500.5239  -1130.1341    -71.3574        8515.8826  -1131.1875    -71.3470
          2   -1088.4996   7995.7812    -54.0077       -1089.5504   8010.6112    -53.9923
          3     312.3671    449.4846   5910.7089         312.3678    449.4854   5928.9162
          (    7469.0047   3518.0661      0.2695 ) (    7485.1367   3516.1807      0.2713 )
   29     1    9232.7499    256.9344     52.5125        9248.1085    255.8810     52.5229
          2     230.3270   9450.0129     49.7370         229.2762   9464.8429     49.7524
          3      57.5653     28.7427   9439.4215          57.5660     28.7435   9457.6288
          (    9374.0614    556.1848     -0.2487 ) (    9390.1934    554.4686     -0.2583 )
   30     1    9391.7369    244.9055     14.8718        9407.0955    243.8520     14.8822
          2     265.2499   9445.1083     73.2390         264.1991   9459.9384     73.2544
          3      -6.9094     57.0906   9405.4605          -6.9086     57.0914   9423.6678
          (    9414.1019    529.1435      0.0644 ) (    9430.2339    527.0881      0.0539 )
   31     1    9232.0237    256.7966    -52.5868        9247.3823    255.7431    -52.5763
          2     230.2654   9449.9352    -49.0076         229.2146   9464.7652    -48.9922
          3     -57.9042    -28.2189   9439.4916         -57.9035    -28.2181   9457.6989
          (    9373.8168    556.1319     -0.2519 ) (    9389.9488    554.4013     -0.2617 )
   32     1    9392.6729    244.4947    -14.9602        9408.0315    243.4413    -14.9498
          2     264.6962   9446.5688    -73.7642         263.6454   9461.3988    -73.7488
          3       6.9202    -57.3324   9405.4545           6.9209    -57.3316   9423.6618
          (    9414.8987    528.4464      0.0690 ) (    9431.0307    526.3824      0.0585 )
   33     1    9739.0513     -1.9372      0.4369        9754.4099     -2.9906      0.4473
          2     -21.2654   9634.6809     -0.2327         -22.3162   9649.5109     -0.2173
          3       0.1275     -0.2276   9760.1400           0.1282     -0.2268   9778.3473
          (    9711.2907    126.7385     -0.6872 ) (    9727.4227    130.3460     -0.6557 )
   34     1    9553.3096    124.2085     -0.0280        9568.6683    123.1551     -0.0176
          2      96.8277   9640.7543      0.0329          95.7769   9655.5844      0.0483
          3      -0.2401     -0.2555   9312.9203          -0.2394     -0.2547   9331.1276
          (    9502.3281    402.9642      0.1798 ) (    9518.4601    398.7757      0.1814 )
   35     1    9616.9996     88.7156     -0.0621        9632.3582     87.6622     -0.0516
          2      93.1176   9618.7010     -0.0529          92.0668   9633.5310     -0.0375
          3      -0.1281     -0.2599   9557.5538          -0.1274     -0.2591   9575.7611
          (    9597.7514    181.8415      0.6632 ) (    9613.8834    179.7331      0.6363 )
   36     1    9669.0518    -15.1446     -0.4848        9684.4104    -16.1980     -0.4744
          2      23.6602   9682.3863     -0.4064          22.6094   9697.2164     -0.3910
          3       0.1880     -0.1439   9426.7493           0.1887     -0.1431   9444.9566
          (    9592.7291    256.8813     -0.8768 ) (    9608.8611    253.0181     -0.8868 )
```

The susceptibility's mean is -1213.9. For a cell of 1404.6 Å³ that is -1.435×10⁻⁶ by volume, so the sample's own field adds −(8π/3) × (-1.435) = 12.02 ppm. Atom 1's tensor without that term has the diagonal 518.73, 523.59, 496.87, whose mean is 513.06. With the term, and averaged over like atoms, Mg1 has 525.10 ppm. Like atoms differ by at most 2.01 ppm before they are averaged.

| Site | σ₁₁ | σ₂₂ | σ₃₃ | Isotropic |
| --- | --- | --- | --- | --- |
| Mg1 | 505.2 | 531.2 | 538.9 | 525.1 |
| Mg2 | 496.0 | 532.4 | 555.4 | 527.9 |
| Rb1 | 3217.8 | 3295.3 | 3411.8 | 3308.3 |
| Rb2 | 3172.2 | 3240.0 | 3372.3 | 3261.5 |
| I1 | 1668.9 | 1991.8 | 3129.9 | 2263.5 |
| I2 | 3829.4 | 4273.5 | 4788.4 | 4297.1 |
| I3 | 3993.7 | 4346.3 | 4663.3 | 4334.4 |
| I4 | 2187.7 | 3239.5 | 3928.2 | 3118.5 |
| I5 | 2237.0 | 3772.9 | 3990.6 | 3333.5 |
| I6 | -1869.1 | 3839.0 | 4025.3 | 1998.4 |
| I7 | 3882.0 | 4357.4 | 4810.8 | 4350.0 |
| I8 | 4000.9 | 4289.4 | 4569.3 | 4286.6 |
| I9 | 1913.3 | 3417.4 | 4039.0 | 3123.2 |
| I10 | 1910.8 | 2255.1 | 2950.2 | 2372.0 |
| Hg1 | 5882.1 | 7161.6 | 9397.8 | 7480.5 |
| Tl1 | 9084.9 | 9434.2 | 9638.8 | 9386.0 |
| Tl2 | 9168.3 | 9416.8 | 9694.5 | 9426.5 |
| Tl3 | 9643.7 | 9751.8 | 9774.4 | 9723.3 |
| Tl4 | 9327.2 | 9490.4 | 9725.4 | 9514.4 |
| Tl5 | 9539.2 | 9571.8 | 9718.3 | 9609.8 |
| Tl6 | 9441.0 | 9679.6 | 9693.6 | 9604.8 |

| Site | Atoms | Isotropic shielding (ppm) | Span (ppm) | Skew |
| --- | --- | --- | --- | --- |
| Mg1 | 2 | 508.1 ± 17.1 | 19.5 ± 14.2 | +0.79 |
| Mg2 | 2 | 516.2 ± 11.7 | 36.6 ± 22.8 | -0.01 |
| Rb1 | 1 | 3222.3 ± 85.9 | 49.2 ± 144.7 | +0.32 |
| Rb2 | 1 | 3195.5 ± 66.0 | 44.6 ± 155.4 | -0.39 |
| I1 | 2 | 4488.0 ± 2224.5 | 272.6 ± 1188.5 | +0.39 |
| I2 | 2 | 4723.7 ± 426.6 | 424.8 ± 534.2 | +0.38 |
| I3 | 2 | 4632.4 ± 298.0 | 387.6 ± 282.1 | +0.21 |
| I4 | 2 | 4651.8 ± 1533.3 | 243.2 ± 1497.3 | +0.26 |
| I5 | 2 | 4248.5 ± 915.0 | 451.8 ± 1301.9 | -0.99 |
| I6 | 2 | 4003.5 ± 2005.1 | 1119.5 ± 4774.9 | +0.33 |
| I7 | 2 | 4614.9 ± 264.9 | 409.9 ± 519.0 | -0.11 |
| I8 | 2 | 4717.8 ± 431.2 | 360.0 ± 208.4 | -0.52 |
| I9 | 2 | 4568.8 ± 1445.6 | 397.3 ± 1728.4 | +0.29 |
| I10 | 2 | 4629.0 ± 2257.0 | 259.9 ± 779.4 | -0.38 |
| Hg1 | 2 | 8178.3 ± 697.9 | 2171.1 ± 1344.6 | +0.97 |
| Tl1 | 2 | 9396.0 ± 10.0 | 344.5 ± 209.4 | -0.04 |
| Tl2 | 2 | 9441.5 ± 15.0 | 281.2 ± 245.0 | +0.13 |
| Tl3 | 1 | 9799.7 ± 76.4 | 170.7 ± 39.9 | -0.28 |
| Tl4 | 1 | 9459.8 ± 54.6 | 245.1 ± 153.1 | -0.29 |
| Tl5 | 1 | 9543.6 ± 66.2 | 95.8 ± 83.4 | +0.67 |
| Tl6 | 1 | 9568.4 ± 36.3 | 101.9 ± 150.7 | +0.32 |

### RbMg2Tl4HgI10, polymorph F1, ordering F1-2

Within 0.02 Å its space group is P1, and its cell of 36 atoms has these vectors in Å, which fix x, y and z: a₁ = (10.4910, 0.0000, 0.0000); a₂ = (-2.4757, 10.2272, 0.0000); a₃ = (0.0000, -0.0011, 13.0450). Each atom's number in VASP's tables for this cell (a supercell has its own), its site and its fractional coordinates are:

```
  1 Mg1   0.00668 0.96551 0.23248
  2 Mg2   0.00728 0.96721 0.74184
  3 Mg3   0.52204 0.46944 0.23246
  4 Mg4   0.52144 0.46780 0.74186
  5 Rb1   0.26433 0.21748 0.48961
  6 Rb2   0.26429 0.21749 0.98646
  7 I1    0.91035 0.08096 0.07515
  8 I2    0.45807 0.20278 0.74149
  9 I3    0.57226 0.73554 0.24542
 10 I4    0.10584 0.85989 0.57643
 11 I5    0.02409 0.46037 0.48697
 12 I6    0.00936 0.47519 0.98670
 13 I7    0.50515 0.97403 0.48701
 14 I8    0.51921 0.95975 0.98683
 15 I9    0.74215 0.90501 0.72754
 16 I10   0.27572 0.02336 0.23213
 17 I11   0.78649 0.53054 0.72708
 18 I12   0.25296 0.41168 0.23196
 19 I13   0.07066 0.23224 0.74160
 20 I14   0.62381 0.37171 0.40005
 21 I15   0.40253 0.56558 0.89872
 22 I16   0.95622 0.69940 0.24563
 23 I17   0.61820 0.35385 0.07510
 24 I18   0.42257 0.57501 0.57652
 25 I19   0.12608 0.86943 0.89874
 26 I20   0.90487 0.06344 0.39999
 27 Hg1   0.68814 0.79837 0.98662
 28 Hg2   0.84035 0.63646 0.98668
 29 Tl1   0.76311 0.71870 0.49354
 30 Tl2   0.40290 0.86265 0.72171
 31 Tl3   0.62163 0.07959 0.25009
 32 Tl4   0.12542 0.57233 0.72178
 33 Tl5   0.90705 0.35554 0.25024
 34 Tl6   0.26406 0.71729 0.38650
 35 Tl7   0.26421 0.71747 0.09661
 36 Tl8   0.76444 0.21772 0.60771
```

| Site | Atoms in the cell | Neighbours (within 1.2 times either atom's nearest, as they are or scaled by covalent radii, with no atom but hydrogen between; a cation among anions lists only those) |
| --- | --- | --- |
| Mg1 | 1 | 4 I at 2.70–2.74 Å |
| Mg2 | 1 | 4 I at 2.71–2.75 Å |
| Mg3 | 1 | 4 I at 2.70–2.74 Å |
| Mg4 | 1 | 4 I at 2.71–2.75 Å |
| Rb1 | 1 | 10 I at 3.89–4.00 Å |
| Rb2 | 1 | 8 I at 3.78–3.83 Å; 2 I at 4.23 Å |
| I1 | 1 | 1 Mg at 2.70 Å; 2 Tl at 3.69–3.79 Å; 1 Rb at 3.83 Å |
| I2 | 1 | 1 Mg at 2.71 Å; 2 Tl at 3.50–3.63 Å; 2 Rb at 3.81–3.89 Å |
| I3 | 1 | 1 Mg at 2.73 Å; 4 Tl at 3.53–3.83 Å |
| I4 | 1 | 1 Mg at 2.75 Å; 4 Tl at 3.51–3.71 Å; 1 Rb at 3.91 Å |
| I5 | 1 | 4 Tl at 3.36–3.63 Å; 1 Rb at 3.99 Å; 1 Tl at 4.29 Å |
| I6 | 1 | 1 Hg at 2.73 Å; 3 Tl at 3.53–3.73 Å; 1 Rb at 4.23 Å |
| I7 | 1 | 4 Tl at 3.36–3.63 Å; 1 Rb at 4.00 Å; 1 Tl at 4.24 Å |
| I8 | 1 | 1 Hg at 2.73 Å; 3 Tl at 3.54–3.73 Å; 1 Rb at 4.23 Å |
| I9 | 1 | 1 Mg at 2.71 Å; 3 Tl at 3.48–3.66 Å |
| I10 | 1 | 1 Mg at 2.74 Å; 3 Tl at 3.54–3.78 Å; 2 Rb at 3.82–3.95 Å |
| I11 | 1 | 1 Mg at 2.71 Å; 3 Tl at 3.48–3.67 Å |
| I12 | 1 | 1 Mg at 2.74 Å; 3 Tl at 3.54–3.77 Å; 2 Rb at 3.82–3.95 Å |
| I13 | 1 | 1 Mg at 2.71 Å; 2 Tl at 3.50–3.63 Å; 2 Rb at 3.81–3.89 Å |
| I14 | 1 | 1 Mg at 2.74 Å; 4 Tl at 3.59–3.80 Å; 1 Rb at 3.92 Å |
| I15 | 1 | 1 Mg at 2.72 Å; 3 Tl at 3.52–3.89 Å; 1 Rb at 3.79 Å |
| I16 | 1 | 1 Mg at 2.73 Å; 4 Tl at 3.53–3.85 Å |
| I17 | 1 | 1 Mg at 2.70 Å; 2 Tl at 3.69–3.79 Å; 1 Rb at 3.83 Å |
| I18 | 1 | 1 Mg at 2.75 Å; 4 Tl at 3.51–3.70 Å; 1 Rb at 3.91 Å |
| I19 | 1 | 1 Mg at 2.72 Å; 3 Tl at 3.52–3.88 Å; 1 Rb at 3.78 Å |
| I20 | 1 | 1 Mg at 2.74 Å; 4 Tl at 3.59–3.78 Å; 1 Rb at 3.92 Å |
| Hg1 | 1 | 1 I at 2.73 Å |
| Hg2 | 1 | 1 I at 2.73 Å |
| Tl1 | 1 | 8 I at 3.66–3.85 Å; 2 I at 4.24–4.29 Å |
| Tl2 | 1 | 8 I at 3.36–3.89 Å |
| Tl3 | 1 | 8 I at 3.41–3.79 Å |
| Tl4 | 1 | 8 I at 3.36–3.88 Å |
| Tl5 | 1 | 8 I at 3.41–3.79 Å |
| Tl6 | 1 | 8 I at 3.49–3.78 Å |
| Tl7 | 1 | 8 I at 3.52–3.74 Å |
| Tl8 | 1 | 8 I at 3.60–3.64 Å |

The main mesh makes the crystal repeat after at least 13 Å, with 4 k-points. On it r²SCAN-L's least direct gap is 2.58 eV. VASP's susceptibility, in 10⁻⁶ cm³ per mole of cells, and its tensors, in ppm, are:

```
Approximate magnetic susceptibility, vGv (10^-6 cm^3/mole)
     1       -860.984892         62.036949         -0.308066
     2         62.062731       -842.941924         -0.102174
     3         -0.225764         -0.053251       -865.103495

CSA tensor (J. Mason, Solid State Nucl. Magn. Reson. 2, 285 (1993))
  for chemical shielding  (including the isotropic core contribution)
  BDIR labels direction of applied magnetic field (i.e. B0)
  For BDIR==1, B0 along x-axis, etc.
  Induced field listed along cartesian directions for each BDIR
 ------------------------------------------------------------------------------------------
                 EXCLUDING G=0 CONTRIBUTION              INCLUDING G=0 CONTRIBUTION
 ------------------------------------------------------------------------------------------
  ion  BDIR            X           Y           Z                X           Y           Z
          (   iso_shield        span        skew ) (   iso_shield        span        skew )
 ------------------------------------------------------------------------------------------
    1     1     496.6306     -4.6691      6.5544         509.3068     -5.1717      6.5580
          2      -3.2981    500.2781     -6.5632          -3.7989    512.7972     -6.5615
          3       6.6510     -5.6144    501.8486           6.6535     -5.6134    514.5150
          (     499.5858     19.0535      0.6541 ) (     512.2064     19.2853      0.6928 )
    2     1     512.2377     10.8195      4.7755         524.9140     10.3168      4.7792
          2       8.9798    519.4922     -3.5190           8.4789    532.0114     -3.5173
          3       6.0375     -4.5129    493.0525           6.0401     -4.5119    505.7188
          (     508.2608     36.3311     -0.0028 ) (     520.8814     35.6974     -0.0370 )
    3     1     496.6970     -4.7181     -6.5171         509.3732     -5.2208     -6.5135
          2      -3.3703    500.2953      6.5063          -3.8712    512.8144      6.5080
          3      -6.5846      5.5325    502.1311          -6.5820      5.5335    514.7974
          (     499.7078     18.9674      0.6636 ) (     512.3284     19.2223      0.6967 )
    4     1     512.2744     10.9390     -4.9184         524.9506     10.4363     -4.9148
          2       9.0374    519.4273      3.6014           8.5366    531.9464      3.6031
          3      -6.1493      4.6316    492.8730          -6.1467      4.6326    505.5393
          (     508.1915     36.6664     -0.0104 ) (     520.8121     36.0281     -0.0442 )
    5     1    3219.4676     19.6309     -0.0308        3232.1438     19.1282     -0.0271
          2      19.3265   3231.4947      0.0213          18.8256   3244.0139      0.0229
          3       0.0447      0.1145   3206.5740           0.0473      0.1155   3219.2404
          (    3219.1788     40.7726      0.9274 ) (    3231.7994     39.7678      0.9474 )
    6     1    3173.8383     30.8766      0.0385        3186.5145     30.3739      0.0422
          2      30.6588   3194.9141      0.0196          30.1580   3207.4332      0.0213
          3       0.1209      0.1062   3186.0771           0.1234      0.1072   3198.7435
          (    3184.9432     65.0449     -0.0523 ) (    3197.5637     64.0449     -0.0552 )
    7     1    4594.5506   -138.9149     -8.1032        4607.2269   -139.4176     -8.0996
          2     -71.9284   4470.1034     53.4132         -72.4292   4482.6225     53.4149
          3     -44.2179    127.7743   4477.2702         -44.2154    127.7753   4489.9366
          (    4513.9747    314.2191      0.1575 ) (    4526.5953    314.9161      0.1586 )
    8     1    4909.8055    -46.6622    -56.2090        4922.4817    -47.1649    -56.2053
          2      27.4573   4780.0170     -1.2607          26.9565   4792.5361     -1.2591
          3     -12.9996    -12.9713   4544.8610         -12.9970    -12.9703   4557.5274
          (    4744.8945    372.3089     -0.2804 ) (    4757.5151    372.3881     -0.2790 )
    9     1    4616.9677   -123.3062    -28.6497        4629.6439   -123.8089    -28.6461
          2    -132.5084   5093.5332    -56.5397        -133.0092   5106.0524    -56.5380
          3     -36.8415    -64.3202   4499.3599         -36.8389    -64.3192   4512.0262
          (    4736.6203    654.1618      0.6061 ) (    4749.2408    654.3144      0.6065 )
   10     1    4629.3544    -31.5814     74.0709        4642.0306    -32.0841     74.0746
          2     -84.5747   4729.3843   -109.5639         -85.0755   4741.9034   -109.5622
          3      59.1817    -59.9451   4515.9564          59.1843    -59.9441   4528.6227
          (    4624.8984    323.4017      0.1697 ) (    4637.5189    323.5987      0.1735 )
   11     1    4300.9383    -51.8823    -14.8535        4313.6145    -52.3850    -14.8498
          2     -56.2820   4263.0660    -43.5785         -56.7829   4275.5851    -43.5768
          3      24.6289     65.7046   4431.1995          24.6315     65.7056   4443.8659
          (    4331.7346    207.9176     -0.1083 ) (    4344.3552    208.4831     -0.1149 )
   12     1    4238.3245   -500.4522     11.2729        4251.0007   -500.9548     11.2766
          2    -503.2537   3908.8214     59.7214        -503.7545   3921.3406     59.7231
          3      11.2715     -2.7397   3784.3786          11.2741     -2.7387   3797.0450
          (    3977.1748   1060.1112      0.5355 ) (    3989.7954   1061.1059      0.5349 )
   13     1    4300.5576    -50.5692     16.2521        4313.2338    -51.0718     16.2557
          2     -55.3326   4263.7723     45.8579         -55.8334   4276.2915     45.8596
          3     -24.3798    -65.2361   4433.0402         -24.3772    -65.2351   4445.7065
          (    4332.4567    207.9983     -0.0823 ) (    4345.0773    208.5639     -0.0889 )
   14     1    4228.0928   -512.8453    -18.9792        4240.7690   -513.3480    -18.9755
          2    -514.9384   3893.8220    -65.3841        -515.4392   3906.3411    -65.3825
          3     -11.5003      4.5859   3783.6644         -11.4978      4.5868   3796.3308
          (    3968.5264   1085.0251      0.4996 ) (    3981.1470   1086.0184      0.4990 )
   15     1    4898.1412    -27.2426    -34.7263        4910.8174    -27.7453    -34.7227
          2     -78.6443   4771.3301    -82.0677         -79.1452   4783.8493    -82.0660
          3     -77.5868    -48.2911   4483.5335         -77.5843    -48.2901   4496.1998
          (    4717.6682    460.2901     -0.3666 ) (    4730.2888    460.6166     -0.3641 )
   16     1    4981.3382     33.1703     43.9907        4994.0144     32.6676     43.9943
          2      26.5712   4759.8817    -19.1359          26.0704   4772.4008    -19.1343
          3      53.6197     -3.7965   4512.1703          53.6222     -3.7955   4524.8367
          (    4751.1301    483.5925     -0.0374 ) (    4763.7507    483.4742     -0.0375 )
   17     1    4893.4266    -27.8006     35.5834        4906.1028    -28.3032     35.5871
          2     -74.8779   4777.4501     82.1455         -75.3787   4789.9693     82.1472
          3      77.1267     47.4184   4484.6238          77.1292     47.4194   4497.2901
          (    4718.5002    454.3259     -0.4029 ) (    4731.1207    454.6640     -0.4003 )
   18     1    4979.8409     32.9557    -45.3165        4992.5172     32.4531    -45.3128
          2      27.8054   4756.4523     18.7402          27.3046   4768.9714     18.7419
          3     -54.7249      4.4827   4510.1881         -54.7224      4.4837   4522.8544
          (    4748.8271    484.6821     -0.0301 ) (    4761.4477    484.5605     -0.0302 )
   19     1    4908.1055    -44.9199     55.5981        4920.7818    -45.4226     55.6017
          2      27.4795   4778.1011      0.8249          26.9787   4790.6202      0.8266
          3      13.8263     12.6334   4543.7386          13.8289     12.6344   4556.4050
          (    4743.3151    371.6445     -0.2788 ) (    4755.9357    371.7198     -0.2775 )
   20     1    4615.3252   -164.0784   -149.2423        4628.0014   -164.5810   -149.2386
          2    -125.2769   4474.5151     55.2818        -125.7777   4487.0342     55.2835
          3    -136.8409     91.0465   4528.8301        -136.8384     91.0475   4541.4965
          (    4539.5568    419.1105      0.7335 ) (    4552.1774    419.9643      0.7309 )
   21     1    4672.6687     -8.0912     45.7774        4685.3449     -8.5939     45.7811
          2     -37.7433   4706.8066     -7.4227         -38.2441   4719.3257     -7.4210
          3      86.3308     -1.4334   4532.5487          86.3334     -1.4324   4545.2150
          (    4637.3413    219.9498     -0.5767 ) (    4649.9619    220.3410     -0.5694 )
   22     1    4621.4592   -117.4434     28.3617        4634.1355   -117.9461     28.3654
          2    -131.0474   5090.0474     57.3410        -131.5482   5102.5665     57.3426
          3      36.1989     63.8587   4499.8137          36.2015     63.8597   4512.4800
          (    4737.1068    647.9913      0.5930 ) (    4749.7273    648.1427      0.5934 )
   23     1    4593.8037   -138.6822      7.5235        4606.4800   -139.1849      7.5272
          2     -71.4871   4472.2527    -52.2998         -71.9879   4484.7718    -52.2981
          3      44.3117   -128.2790   4476.6548          44.3143   -128.2780   4489.3212
          (    4514.2371    312.4402      0.1625 ) (    4526.8576    313.1340      0.1637 )
   24     1    4628.4192    -33.2740    -70.7016        4641.0954    -33.7767    -70.6979
          2     -83.0814   4727.0501    107.8601         -83.5822   4739.5692    107.8618
          3     -58.1821     59.7442   4512.5132         -58.1795     59.7452   4525.1795
          (    4622.6608    321.5685      0.1669 ) (    4635.2814    321.7667      0.1707 )
   25     1    4673.3929     -8.0548    -46.2053        4686.0692     -8.5574    -46.2017
          2     -38.8724   4709.5735      8.5872         -39.3733   4722.0926      8.5889
          3     -87.3091      2.2264   4531.9454         -87.3065      2.2274   4544.6117
          (    4638.3039    223.7206     -0.5657 ) (    4650.9245    224.0999     -0.5586 )
   26     1    4611.8984   -163.7085    146.4263        4624.5746   -164.2112    146.4300
          2    -127.5185   4473.6536    -52.9990        -128.0193   4486.1727    -52.9973
          3     136.2473    -90.9674   4526.3547         136.2499    -90.9664   4539.0211
          (    4537.3022    417.9198      0.7209 ) (    4549.9228    418.7809      0.7183 )
   27     1    8822.5429  -1006.0263     15.7714        8835.2191  -1006.5290     15.7750
          2    -986.5002   8350.1479     30.0195        -987.0011   8362.6671     30.0212
          3     -18.1041    -19.1243   7447.2020         -18.1015    -19.1233   7459.8684
          (    8206.6310   2163.1494      0.8932 ) (    8219.2515   2163.5878      0.8938 )
   28     1    8825.0696  -1006.9875    -15.9402        8837.7458  -1007.4901    -15.9366
          2    -987.3242   8350.9955    -30.0546        -987.8251   8363.5146    -30.0530
          3      18.0050     19.6512   7445.6992          18.0075     19.6522   7458.3656
          (    8207.2548   2167.3912      0.8915 ) (    8219.8753   2167.8292      0.8920 )
   29     1    9825.4589    101.6723     -1.5858        9838.1352    101.1696     -1.5821
          2     105.4844   9854.9483     -0.0511         104.9836   9867.4675     -0.0494
          3      -1.2703      0.4312   9945.4677          -1.2678      0.4322   9958.1341
          (    9875.2917    210.4324     -0.9837 ) (    9887.9122    209.8479     -0.9810 )
   30     1    9294.4054    127.6071    -66.6222        9307.0816    127.1044    -66.6185
          2     130.0850   9396.0795    -89.6624         129.5841   9408.5987    -89.6607
          3     -73.3425    -57.9065   9442.1623         -73.3399    -57.9055   9454.8286
          (    9377.5491    360.3616      0.1337 ) (    9390.1696    359.5994      0.1353 )
   31     1    9392.5964    120.8793    -50.8442        9405.2727    120.3766    -50.8405
          2     122.8034   9434.5366    -80.8233         122.3025   9447.0557    -80.8216
          3     -22.3963    -75.8979   9430.2132         -22.3937    -75.8969   9442.8795
          (    9419.1154    297.6816      0.3090 ) (    9431.7360    296.8193      0.3106 )
   32     1    9294.6285    127.1457     65.8725        9307.3047    126.6430     65.8762
          2     130.4519   9395.9161     89.7442         129.9510   9408.4352     89.7459
          3      72.6830     58.2823   9441.8614          72.6856     58.2833   9454.5277
          (    9377.4686    359.7050      0.1342 ) (    9390.0892    358.9480      0.1359 )
   33     1    9389.8397    121.3270     51.6189        9402.5160    120.8243     51.6225
          2     122.4182   9431.5018     81.1989         121.9173   9444.0209     81.2006
          3      23.4088     76.2258   9429.5437          23.4113     76.2268   9442.2100
          (    9416.9617    298.7046      0.3074 ) (    9429.5823    297.8486      0.3090 )
   34     1    9465.8411     93.2726     -0.5448        9478.5173     92.7699     -0.5412
          2     100.2278   9432.8519     -0.5260          99.7270   9445.3710     -0.5243
          3      -0.9683     -1.2689   9467.3092          -0.9657     -1.2679   9479.9756
          (    9455.3341    196.3094     -0.1828 ) (    9467.9546    195.3468     -0.1844 )
   35     1    9505.4918      2.1895      0.0412        9518.1681      1.6868      0.0449
          2      23.3746   9425.6483     -1.3113          22.8737   9438.1675     -1.3096
          3      -0.2063      0.0795   9622.7236          -0.2037      0.0805   9635.3899
          (    9517.9546    199.0754      0.1577 ) (    9530.5752    199.0689      0.1592 )
   36     1    9516.8038    -29.0424      0.1909        9529.4800    -29.5450      0.1945
          2     -36.5796   9547.4987      0.1898         -37.0805   9560.0178      0.1915
          3      -0.3830     -0.0610   9603.2031          -0.3805     -0.0600   9615.8695
          (    9555.8352    107.2753     -0.3507 ) (    9568.4558    107.7662     -0.3602 )
```

The susceptibility's mean is -856.3. For a cell of 1399.7 Å³ that is -1.016×10⁻⁶ by volume, so the sample's own field adds −(8π/3) × (-1.016) = 8.51 ppm. Atom 1's tensor without that term has the diagonal 496.63, 500.28, 501.85, whose mean is 499.59. With the term, and averaged over like atoms, Mg1 has 508.10 ppm. Like atoms differ by at most 0.00 ppm before they are averaged.

| Site | σ₁₁ | σ₂₂ | σ₃₃ | Isotropic |
| --- | --- | --- | --- | --- |
| Mg1 | 500.7 | 503.6 | 520.0 | 508.1 |
| Mg2 | 498.8 | 517.3 | 534.3 | 516.8 |
| Mg3 | 500.8 | 503.7 | 520.1 | 508.2 |
| Mg4 | 498.5 | 517.3 | 534.3 | 516.7 |
| Rb1 | 3214.2 | 3215.2 | 3253.7 | 3227.7 |
| Rb2 | 3160.9 | 3194.7 | 3224.8 | 3193.5 |
| I1 | 4373.3 | 4505.8 | 4688.4 | 4522.5 |
| I2 | 4549.9 | 4788.0 | 4922.3 | 4753.4 |
| I3 | 4484.1 | 4612.8 | 5138.5 | 4745.1 |
| I4 | 4481.0 | 4614.6 | 4804.6 | 4633.4 |
| I5 | 4231.9 | 4348.3 | 4440.5 | 4340.2 |
| I6 | 3549.6 | 3796.5 | 4610.9 | 3985.7 |
| I7 | 4233.5 | 4347.2 | 4442.2 | 4341.0 |
| I8 | 3524.2 | 3796.4 | 4610.5 | 3977.0 |
| I9 | 4467.9 | 4782.0 | 4928.6 | 4726.2 |
| I10 | 4514.9 | 4765.7 | 4998.3 | 4759.6 |
| I11 | 4469.4 | 4787.6 | 4924.1 | 4727.0 |
| I12 | 4512.7 | 4762.2 | 4997.1 | 4757.3 |
| I13 | 4548.8 | 4786.2 | 4920.5 | 4751.8 |
| I14 | 4389.1 | 4445.8 | 4809.3 | 4548.1 |
| I15 | 4514.8 | 4687.6 | 4735.2 | 4645.9 |
| I16 | 4485.7 | 4617.4 | 5133.8 | 4745.6 |
| I17 | 4374.7 | 4505.6 | 4687.9 | 4522.7 |
| I18 | 4479.5 | 4612.8 | 4801.3 | 4631.2 |
| I19 | 4513.9 | 4688.4 | 4738.1 | 4646.8 |
| I20 | 4386.4 | 4445.6 | 4805.4 | 4545.8 |
| Hg1 | 7455.7 | 7570.4 | 9619.3 | 8215.1 |
| Hg2 | 7454.2 | 7571.0 | 9622.1 | 8215.8 |
| Tl1 | 9744.7 | 9952.3 | 9954.4 | 9883.8 |
| Tl2 | 9214.5 | 9369.8 | 9573.9 | 9386.1 |
| Tl3 | 9294.7 | 9396.9 | 9591.3 | 9427.6 |
| Tl4 | 9214.7 | 9369.7 | 9573.5 | 9386.0 |
| Tl5 | 9292.0 | 9394.8 | 9589.6 | 9425.5 |
| Tl6 | 9360.3 | 9475.9 | 9555.4 | 9463.8 |
| Tl7 | 9432.2 | 9515.9 | 9631.3 | 9526.5 |
| Tl8 | 9503.9 | 9577.4 | 9611.8 | 9564.3 |

The coarser mesh makes the crystal repeat after at least 10.5 Å, with 1 k-points. On it r²SCAN-L's least direct gap is 2.48 eV. VASP's susceptibility, in 10⁻⁶ cm³ per mole of cells, and its tensors, in ppm, are:

```
Approximate magnetic susceptibility, vGv (10^-6 cm^3/mole)
     1      -1057.911460         91.790700         -0.201932
     2         91.646120      -1067.975264         -0.155451
     3         -0.255218         -0.256314      -1304.997174

CSA tensor (J. Mason, Solid State Nucl. Magn. Reson. 2, 285 (1993))
  for chemical shielding  (including the isotropic core contribution)
  BDIR labels direction of applied magnetic field (i.e. B0)
  For BDIR==1, B0 along x-axis, etc.
  Induced field listed along cartesian directions for each BDIR
 ------------------------------------------------------------------------------------------
                 EXCLUDING G=0 CONTRIBUTION              INCLUDING G=0 CONTRIBUTION
 ------------------------------------------------------------------------------------------
  ion  BDIR            X           Y           Z                X           Y           Z
          (   iso_shield        span        skew ) (   iso_shield        span        skew )
 ------------------------------------------------------------------------------------------
    1     1     516.0847     -0.7581      8.9205         530.8044     -1.4465      8.9199
          2      -1.2088    524.9691     -5.8149          -1.9123    539.8599     -5.8155
          3       9.8296     -9.5751    494.0500           9.8298     -9.5731    510.9173
          (     511.7013     38.5352     -0.4943 ) (     527.1939     37.3475     -0.4189 )
    2     1     529.9701     13.4720      8.9324         544.6898     12.7835      8.9318
          2      14.1743    532.9695    -11.3467          13.4708    547.8604    -11.3473
          3       5.3303     -5.9735    483.5854           5.3305     -5.9715    500.4526
          (     515.5084     65.1778     -0.2461 ) (     531.0009     62.5555     -0.2614 )
    3     1     516.0937     -0.8246     -8.7701         530.8134     -1.5131     -8.7707
          2      -1.2328    524.8857      5.6634          -1.9363    539.7765      5.6627
          3      -9.7530      9.4367    494.4129          -9.7528      9.4386    511.2801
          (     511.7974     37.9923     -0.4908 ) (     527.2900     36.8102     -0.4139 )
    4     1     530.0925     13.4656     -9.2514         544.8122     12.7771     -9.2520
          2      14.2227    532.8678     11.5351          13.5192    547.7586     11.5345
          3      -5.5440      6.1264    483.2400          -5.5437      6.1283    500.1072
          (     515.4001     65.6792     -0.2560 ) (     530.8927     63.0587     -0.2718 )
    5     1    3198.8181      7.2108      0.1924        3213.5378      6.5223      0.1918
          2      16.9391   3263.8809      0.4638          16.2356   3278.7718      0.4631
          3      -0.1191     -0.0273   3395.2595          -0.1189     -0.0253   3412.1268
          (    3285.9862    198.6104      0.3011 ) (    3301.4788    200.5172      0.3109 )
    6     1    3150.3884    -14.5124      0.0592        3165.1081    -15.2009      0.0586
          2     -20.5703   3118.6720     -0.0266         -21.2738   3133.5628     -0.0273
          3       0.2521      0.1859   3293.5604           0.2523      0.1878   3310.4277
          (    3187.5403    182.6775      0.4822 ) (    3203.0329    185.2042      0.4792 )
    7     1    2431.9744   -342.2135   -205.5046        2446.6941   -342.9020   -205.5052
          2    -615.5686   2499.3102     36.9311        -616.2721   2514.2011     36.9305
          3      48.0395    162.1076   3702.5239          48.0397    162.1096   3719.3912
          (    2877.9362   1737.6543     -0.0815 ) (    2893.4288   1740.3816     -0.0814 )
    8     1    5021.5094    232.8777    -98.3595        5036.2291    232.1892    -98.3601
          2      26.4505   4544.5855    -60.8643          25.7470   4559.4764    -60.8649
          3    -136.0686    -11.8197   4386.8634        -136.0684    -11.8177   4403.7307
          (    4650.9861    711.4590      0.5866 ) (    4666.4787    709.1510      0.5896 )
    9     1    4600.3348     94.1597    -13.6344        4615.0545     93.4713    -13.6351
          2     -49.3852   4319.3471     38.2395         -50.0887   4334.2379     38.2388
          3     -59.2370     11.6606   4322.7526         -59.2368     11.6625   4339.6198
          (    4414.1448    315.7954      0.6510 ) (    4429.6374    314.4981      0.6503 )
   10     1    2665.7288   -395.8750    346.9777        2680.4485   -396.5635    346.9771
          2    -376.1989   2146.7754    -56.8530        -376.9024   2161.6663    -56.8537
          3     199.1610    248.8656   3685.9833         199.1612    248.8676   3702.8506
          (    2832.8292   1839.5984      0.0060 ) (    2848.3218   1842.0471      0.0061 )
   11     1    3152.7592    619.9279     72.9513        3167.4789    619.2395     72.9507
          2     607.9885   3441.4110    119.6143         607.2850   3456.3019    119.6136
          3     170.9161    328.4733   3568.7174         170.9163    328.4752   3585.5846
          (    3387.6292   1393.2282     -0.1156 ) (    3403.1218   1392.4842     -0.1174 )
   12     1    3776.1563     11.6644   -282.9281        3790.8760     10.9759   -282.9287
          2    -164.0387   3604.9262   -351.7173        -164.7422   3619.8170   -351.7179
          3    -876.1329  -1536.6460   -667.1548        -876.1327  -1536.6441   -650.2875
          (    2237.9759   4814.7409     -0.9585 ) (    2253.4685   4812.2983     -0.9590 )
   13     1    3158.4212    624.8206    -81.6536        3173.1409    624.1321    -81.6542
          2     613.7561   3444.0163   -129.7231         613.0526   3458.9071   -129.7237
          3    -181.8773   -344.6134   3511.2650        -181.8771   -344.6115   3528.1322
          (    3371.2342   1402.9929     -0.0281 ) (    3386.7267   1402.1882     -0.0299 )
   14     1    3759.2961     -1.4187    275.8558        3774.0158     -2.1071    275.8552
          2    -178.4456   3580.3425    344.7731        -179.1491   3595.2333    344.7724
          3     868.9207   1536.7324   -674.2260         868.9209   1536.7343   -657.3587
          (    2221.8042   4788.4903     -0.9669 ) (    2237.2968   4786.1157     -0.9674 )
   15     1    4159.5760   -110.7857    -98.5235        4174.2956   -111.4741    -98.5241
          2     -69.0915   4532.8175     39.5815         -69.7950   4547.7083     39.5809
          3    -177.6919   -198.8320   4248.7730        -177.6917   -198.8300   4265.6403
          (    4313.7221    531.3157     -0.1977 ) (    4329.2147    531.2841     -0.2013 )
   16     1    4641.1932   -143.9674    117.5493        4655.9129   -144.6559    117.5487
          2      67.4648   4906.8103     20.7198          66.7613   4921.7011     20.7191
          3      -2.6489     15.4821   4331.2436          -2.6487     15.4841   4348.1109
          (    4626.4157    592.4786     -0.1040 ) (    4641.9083    590.7735     -0.0999 )
   17     1    4156.5276   -111.8074    102.2105        4171.2473   -112.4959    102.2099
          2     -67.3491   4538.6517    -37.2358         -68.0526   4553.5425    -37.2364
          3     185.0411    197.3430   4241.0999         185.0414    197.3449   4257.9671
          (    4312.0931    545.4348     -0.1979 ) (    4327.5856    545.3614     -0.2013 )
   18     1    4639.3613   -143.1570   -116.8062        4654.0810   -143.8455   -116.8068
          2      69.9655   4901.8846    -21.6393          69.2619   4916.7754    -21.6400
          3       6.1872    -15.3584   4332.9133           6.1874    -15.3564   4349.7805
          (    4624.7197    584.9069     -0.1033 ) (    4640.2123    583.1927     -0.0992 )
   19     1    5018.1153    236.7714     98.0430        5032.8349    236.0830     98.0424
          2      26.9846   4538.8198     61.0824          26.2811   4553.7106     61.0818
          3     134.0762     18.5990   4381.9310         134.0764     18.6009   4398.7982
          (    4646.2887    713.9715      0.5913 ) (    4661.7813    711.6667      0.5943 )
   20     1    2620.1820   -725.9329    -54.6156        2634.9016   -726.6214    -54.6163
          2    -711.8509   2337.0770    187.7359        -712.5544   2351.9678    187.7352
          3     204.7197    239.5321   3843.8101         204.7199    239.5341   3860.6773
          (    2933.6897   2149.6261     -0.3749 ) (    2949.1823   2152.2848     -0.3745 )
   21     1    2987.8328   -462.8794     64.8431        3002.5525   -463.5679     64.8425
          2    -160.7706   2289.9780     -6.0112        -161.4741   2304.8688     -6.0118
          3     124.7276     76.5013   3663.0337         124.7278     76.5032   3679.9009
          (    2980.2815   1508.1779     -0.2317 ) (    2995.7741   1510.5990     -0.2308 )
   22     1    4601.4258     97.2575     12.6529        4616.1455     96.5690     12.6523
          2     -48.8985   4308.9011    -39.1140         -49.6020   4323.7919    -39.1147
          3      57.9006    -11.2454   4318.9293          57.9008    -11.2435   4335.7965
          (    4409.7521    324.3416      0.6534 ) (    4425.2446    323.1532      0.6513 )
   23     1    2429.5939   -343.2124    205.0441        2444.3136   -343.9008    205.0435
          2    -612.6380   2504.0398    -35.9959        -613.3415   2518.9306    -35.9966
          3     -49.2567   -161.0356   3700.6938         -49.2564   -161.0336   3717.5610
          (    2878.1091   1733.5951     -0.0828 ) (    2893.6017   1736.3226     -0.0828 )
   24     1    2664.8878   -392.6690   -346.9322        2679.6075   -393.3575   -346.9328
          2    -373.1546   2142.3280     61.1111        -373.8581   2157.2189     61.1105
          3    -196.1757   -247.2306   3679.5425        -196.1755   -247.2286   3696.4097
          (    2828.9194   1832.9700      0.0074 ) (    2844.4120   1835.4166      0.0074 )
   25     1    2982.1939   -461.8811    -67.1011        2996.9135   -462.5695    -67.1017
          2    -167.4729   2297.3920      5.3939        -168.1764   2312.2829      5.3932
          3    -125.5651    -76.8908   3662.9206        -125.5649    -76.8889   3679.7879
          (    2980.8355   1504.7254     -0.2267 ) (    2996.3281   1507.1538     -0.2259 )
   26     1    2618.6052   -727.3269     56.5707        2633.3249   -728.0153     56.5701
          2    -710.1321   2337.5803   -187.3230        -710.8356   2352.4711   -187.3236
          3    -205.3686   -241.1548   3840.8951        -205.3683   -241.1529   3857.7624
          (    2932.3602   2147.2090     -0.3756 ) (    2947.8528   2149.8668     -0.3751 )
   27     1    8563.4642  -1106.2931    -39.3959        8578.1839  -1106.9815    -39.3965
          2   -1081.7514   8090.3128    -25.4964       -1082.4549   8105.2036    -25.4970
          3     264.6294    343.7950   6443.4301         264.6296    343.7970   6460.2973
          (    7699.0690   3049.5571      0.4376 ) (    7714.5616   3048.3060      0.4389 )
   28     1    8567.5614  -1105.4963     38.1982        8582.2811  -1106.1848     38.1976
          2   -1082.5503   8093.7758     25.0927       -1083.2538   8108.6666     25.0920
          3    -263.8895   -343.6557   6441.8586        -263.8893   -343.6537   6458.7259
          (    7701.0653   3054.8007      0.4353 ) (    7716.5579   3053.5479      0.4367 )
   29     1    9930.6227    102.5415     -2.5223        9945.3423    101.8530     -2.5229
          2      69.2345   9863.7411     -1.1790          68.5309   9878.6319     -1.1797
          3      -1.6276     -0.1727   9960.1502          -1.6274     -0.1707   9977.0174
          (    9918.1713    184.4888     -0.6802 ) (    9933.6639    183.1453     -0.7075 )
   30     1    9210.9479    229.9565    -47.6634        9225.6675    229.2680    -47.6640
          2     251.9347   9432.3306    -56.0169         251.2312   9447.2215    -56.0176
          3     -64.9920    -22.1765   9444.5218         -64.9918    -22.1746   9461.3891
          (    9362.6001    556.3766     -0.3207 ) (    9378.0927    555.5155     -0.3268 )
   31     1    9387.7922    270.2847    -19.8445        9402.5119    269.5963    -19.8451
          2     249.8870   9402.3892    -70.1833         249.1835   9417.2800    -70.1839
          3      12.6624    -56.7861   9399.6130          12.6626    -56.7841   9416.4802
          (    9396.5981    535.7148     -0.0039 ) (    9412.0907    534.3870     -0.0109 )
   32     1    9211.5982    226.3256     46.0865        9226.3178    225.6371     46.0858
          2     251.8829   9429.6939     55.5546         251.1794   9444.5847     55.5540
          3      63.5174     20.5250   9443.7203          63.5176     20.5270   9460.5875
          (    9361.6708    550.7584     -0.3285 ) (    9377.1634    549.8923     -0.3347 )
   33     1    9384.2882    269.8922     20.2712        9399.0079    269.2038     20.2706
          2     246.1697   9399.3609     69.5166         245.4662   9414.2517     69.5160
          3     -14.0492     55.8397   9398.8604         -14.0490     55.8417   9415.7277
          (    9394.1698    531.3643     -0.0138 ) (    9409.6624    530.0378     -0.0209 )
   34     1    9661.7784    102.5184     -0.0041        9676.4981    101.8300     -0.0047
          2      49.1274   9618.0529     -1.1406          48.4239   9632.9437     -1.1413
          3      -0.9471     -1.7993   9394.9626          -0.9469     -1.7974   9411.8299
          (    9558.2646    323.8796     -0.0254 ) (    9573.7572    321.1254     -0.0257 )
   35     1    9632.4071     92.1032     -0.4182        9647.1267     91.4148     -0.4188
          2     111.8896   9541.9930     -0.6179         111.1861   9556.8838     -0.6186
          3      -0.8004      0.3712   9575.8363          -0.8001      0.3731   9592.7035
          (    9583.4121    223.1350      0.1019 ) (    9598.9047    221.7935      0.0839 )
   36     1    9686.4793    -55.8662     -0.0363        9701.1990    -56.5546     -0.0369
          2     -29.7480   9754.5684      0.1482         -30.4515   9769.4593      0.1475
          3      -0.5650      0.0960   9515.2949          -0.5648      0.0979   9532.1621
          (    9652.1142    259.9242     -0.1583 ) (    9667.6068    258.4614     -0.1443 )
```

The susceptibility's mean is -1143.6. For a cell of 1399.7 Å³ that is -1.357×10⁻⁶ by volume, so the sample's own field adds −(8π/3) × (-1.357) = 11.37 ppm. Atom 1's tensor without that term has the diagonal 516.08, 524.97, 494.05, whose mean is 511.70. With the term, and averaged over like atoms, Mg1 has 523.07 ppm. Like atoms differ by at most 0.00 ppm before they are averaged.

| Site | σ₁₁ | σ₂₂ | σ₃₃ | Isotropic |
| --- | --- | --- | --- | --- |
| Mg1 | 502.0 | 528.0 | 539.2 | 523.1 |
| Mg2 | 493.1 | 532.4 | 555.1 | 526.9 |
| Mg3 | 502.4 | 528.0 | 539.1 | 523.2 |
| Mg4 | 492.6 | 532.6 | 555.1 | 526.8 |
| Rb1 | 3207.5 | 3276.4 | 3408.2 | 3297.4 |
| Rb2 | 3120.8 | 3169.4 | 3306.5 | 3198.9 |
| I1 | 1995.2 | 2936.7 | 3736.1 | 2889.3 |
| I2 | 4377.7 | 4522.9 | 5086.4 | 4662.4 |
| I3 | 4302.4 | 4357.4 | 4616.7 | 4425.5 |
| I4 | 1924.7 | 2840.6 | 3767.3 | 2844.2 |
| I5 | 2675.6 | 3453.6 | 4067.8 | 3399.0 |
| I6 | -925.8 | 3787.7 | 3886.1 | 2249.3 |
| I7 | 2674.6 | 3396.7 | 4076.5 | 3382.6 |
| I8 | -931.4 | 3776.5 | 3854.3 | 2233.2 |
| I9 | 4041.6 | 4360.9 | 4572.8 | 4325.1 |
| I10 | 4332.8 | 4657.3 | 4923.2 | 4637.8 |
| I11 | 4032.4 | 4360.2 | 4577.8 | 4323.5 |
| I12 | 4335.1 | 4655.2 | 4918.0 | 4636.1 |
| I13 | 4372.5 | 4516.6 | 5083.8 | 4657.7 |
| I14 | 1734.3 | 3213.8 | 3887.1 | 2945.1 |
| I15 | 2178.0 | 3107.9 | 3689.1 | 2991.6 |
| I16 | 4294.7 | 4351.0 | 4617.7 | 4421.1 |
| I17 | 1997.0 | 2937.5 | 3733.9 | 2889.5 |
| I18 | 1924.5 | 2835.8 | 3760.5 | 2840.3 |
| I19 | 2181.6 | 3105.7 | 3689.3 | 2992.2 |
| I20 | 1734.1 | 3212.6 | 3884.5 | 2943.7 |
| Hg1 | 6409.5 | 7264.1 | 9457.7 | 7710.4 |
| Hg2 | 6408.1 | 7267.7 | 9461.5 | 7712.4 |
| Tl1 | 9816.4 | 9973.0 | 9999.2 | 9929.5 |
| Tl2 | 9066.0 | 9434.6 | 9621.2 | 9374.0 |
| Tl3 | 9139.9 | 9410.1 | 9673.9 | 9408.0 |
| Tl4 | 9067.5 | 9434.5 | 9617.1 | 9373.0 |
| Tl5 | 9138.8 | 9409.4 | 9668.4 | 9405.5 |
| Tl6 | 9407.9 | 9572.5 | 9728.5 | 9569.6 |
| Tl7 | 9487.1 | 9588.8 | 9708.5 | 9594.8 |
| Tl8 | 9528.3 | 9675.6 | 9786.5 | 9663.5 |

| Site | Atoms | Isotropic shielding (ppm) | Span (ppm) | Skew |
| --- | --- | --- | --- | --- |
| Mg1 | 1 | 508.1 ± 15.0 | 19.4 ± 17.8 | +0.70 |
| Mg2 | 1 | 516.8 ± 10.1 | 35.5 ± 26.5 | -0.04 |
| Mg3 | 1 | 508.2 ± 14.9 | 19.3 ± 17.3 | +0.70 |
| Mg4 | 1 | 516.7 ± 10.1 | 35.8 ± 26.7 | -0.05 |
| Rb1 | 1 | 3227.7 ± 69.7 | 39.5 ± 161.2 | +0.95 |
| Rb2 | 1 | 3193.5 ± 5.5 | 63.8 ± 121.9 | -0.06 |
| I1 | 1 | 4522.5 ± 1633.2 | 315.1 ± 1425.9 | +0.16 |
| I2 | 1 | 4753.4 ± 91.1 | 372.4 ± 336.4 | -0.28 |
| I3 | 1 | 4745.1 ± 319.6 | 654.3 ± 340.0 | +0.61 |
| I4 | 1 | 4633.4 ± 1789.2 | 323.6 ± 1519.0 | +0.17 |
| I5 | 1 | 4340.2 ± 941.3 | 208.7 ± 1183.5 | -0.12 |
| I6 | 1 | 3985.7 ± 1736.3 | 1061.3 ± 3750.5 | +0.53 |
| I7 | 1 | 4341.0 ± 958.4 | 208.7 ± 1193.1 | -0.09 |
| I8 | 1 | 3977.0 ± 1743.9 | 1086.2 ± 3699.5 | +0.50 |
| I9 | 1 | 4726.2 ± 401.1 | 460.6 ± 70.6 | -0.36 |
| I10 | 1 | 4759.6 ± 121.9 | 483.4 ± 107.1 | -0.04 |
| I11 | 1 | 4727.0 ± 403.6 | 454.7 ± 90.7 | -0.40 |
| I12 | 1 | 4757.3 ± 121.3 | 484.5 ± 98.4 | -0.03 |
| I13 | 1 | 4751.8 ± 94.2 | 371.7 ± 339.6 | -0.28 |
| I14 | 1 | 4548.1 ± 1603.0 | 420.2 ± 1732.7 | +0.73 |
| I15 | 1 | 4645.9 ± 1654.2 | 220.4 ± 1290.7 | -0.57 |
| I16 | 1 | 4745.6 ± 324.5 | 648.1 ± 325.1 | +0.59 |
| I17 | 1 | 4522.7 ± 1633.3 | 313.3 ± 1423.6 | +0.16 |
| I18 | 1 | 4631.2 ± 1790.9 | 321.8 ± 1514.2 | +0.17 |
| I19 | 1 | 4646.8 ± 1654.6 | 224.2 ± 1283.5 | -0.56 |
| I20 | 1 | 4545.8 ± 1602.1 | 419.0 ± 1731.4 | +0.72 |
| Hg1 | 1 | 8215.1 ± 504.7 | 2163.6 ± 884.6 | +0.89 |
| Hg2 | 1 | 8215.8 ± 503.3 | 2167.9 ± 885.6 | +0.89 |
| Tl1 | 1 | 9883.8 ± 45.7 | 209.8 ± 27.0 | -0.98 |
| Tl2 | 1 | 9386.1 ± 12.1 | 359.4 ± 195.7 | +0.14 |
| Tl3 | 1 | 9427.6 ± 19.7 | 296.6 ± 237.3 | +0.31 |
| Tl4 | 1 | 9386.0 ± 12.9 | 358.8 ± 190.7 | +0.14 |
| Tl5 | 1 | 9425.5 ± 19.9 | 297.7 ± 232.0 | +0.31 |
| Tl6 | 1 | 9463.8 ± 105.8 | 195.1 ± 125.5 | -0.19 |
| Tl7 | 1 | 9526.5 ± 68.3 | 199.1 ± 22.3 | +0.16 |
| Tl8 | 1 | 9564.3 ± 99.1 | 107.9 ± 150.3 | -0.36 |

### Tl4HgI6, a competing phase

Within 0.02 Å its space group is P4/mnc, and its cell of 22 atoms has these vectors in Å, which fix x, y and z: a₁ = (0.0000, 0.0000, 9.3261); a₂ = (9.3315, 0.0000, 0.0000); a₃ = (0.0000, 9.3315, 0.0000). Each atom's number in VASP's tables for this cell (a supercell has its own), its site and its fractional coordinates are:

```
  1 I1    0.00000 0.17333 0.35529
  2 I1    0.00000 0.82667 0.64471
  3 I1    0.00000 0.64471 0.17333
  4 I1    0.00000 0.35529 0.82667
  5 I1    0.50000 0.85529 0.67333
  6 I1    0.50000 0.67333 0.14471
  7 I1    0.50000 0.32667 0.85529
  8 I1    0.50000 0.14471 0.32667
  9 I2    0.29043 0.50000 0.50000
 10 I2    0.20957 0.00000 0.00000
 11 I2    0.79043 0.00000 0.00000
 12 I2    0.70957 0.50000 0.50000
 13 Hg1   0.00000 0.50000 0.50000
 14 Hg1   0.50000 0.00000 0.00000
 15 Tl1   0.25000 0.85429 0.35429
 16 Tl1   0.25000 0.35429 0.14571
 17 Tl1   0.25000 0.64571 0.85429
 18 Tl1   0.25000 0.14571 0.64571
 19 Tl1   0.75000 0.14571 0.64571
 20 Tl1   0.75000 0.64571 0.85429
 21 Tl1   0.75000 0.35429 0.14571
 22 Tl1   0.75000 0.85429 0.35429
```

| Site | Atoms in the cell | Neighbours (within 1.2 times either atom's nearest, as they are or scaled by covalent radii, with no atom but hydrogen between; a cation among anions lists only those) |
| --- | --- | --- |
| I1 | 8 | 1 Hg at 3.33 Å; 6 Tl at 3.48–3.78 Å |
| I2 | 4 | 1 Hg at 2.71 Å; 4 Tl at 3.59 Å |
| Hg1 | 2 | 2 I at 2.71 Å; 4 I at 3.33 Å |
| Tl1 | 8 | 8 I at 3.48–3.78 Å |

The main mesh makes the crystal repeat after at least 37.3 Å, with 64 k-points. On it r²SCAN-L's least direct gap is 1.64 eV. VASP's susceptibility, in 10⁻⁶ cm³ per mole of cells, and its tensors, in ppm, are:

```
Approximate magnetic susceptibility, vGv (10^-6 cm^3/mole)
     1       -515.837122          0.000000          0.000000
     2          0.000000       -515.837122          0.000000
     3          0.000000          0.000000       -544.815513

CSA tensor (J. Mason, Solid State Nucl. Magn. Reson. 2, 285 (1993))
  for chemical shielding  (including the isotropic core contribution)
  BDIR labels direction of applied magnetic field (i.e. B0)
  For BDIR==1, B0 along x-axis, etc.
  Induced field listed along cartesian directions for each BDIR
 ------------------------------------------------------------------------------------------
                 EXCLUDING G=0 CONTRIBUTION              INCLUDING G=0 CONTRIBUTION
 ------------------------------------------------------------------------------------------
  ion  BDIR            X           Y           Z                X           Y           Z
          (   iso_shield        span        skew ) (   iso_shield        span        skew )
 ------------------------------------------------------------------------------------------
    1     1    4269.2575    326.1459     -0.0000        4282.8581    326.1459     -0.0000
          2     354.1120   4114.7374      0.0000         354.1120   4128.3380      0.0000
          3       0.0000      0.0000   4343.4524           0.0000      0.0000   4357.5934
          (    4242.4824    697.5868     -0.4342 ) (    4256.2632    697.5868     -0.4358 )
    2     1    4269.2575    326.1459      0.0000        4282.8581    326.1459      0.0000
          2     354.1120   4114.7374      0.0000         354.1120   4128.3380      0.0000
          3       0.0000      0.0000   4343.4524           0.0000      0.0000   4357.5934
          (    4242.4824    697.5868     -0.4342 ) (    4256.2632    697.5868     -0.4358 )
    3     1    4114.7374   -354.1120      0.0000        4128.3380   -354.1120      0.0000
          2    -326.1459   4269.2575     -0.0000        -326.1459   4282.8581     -0.0000
          3      -0.0000      0.0000   4343.4524          -0.0000      0.0000   4357.5934
          (    4242.4824    697.5868     -0.4342 ) (    4256.2632    697.5868     -0.4358 )
    4     1    4114.7374   -354.1120     -0.0000        4128.3380   -354.1120     -0.0000
          2    -326.1459   4269.2575     -0.0000        -326.1459   4282.8581     -0.0000
          3      -0.0000      0.0000   4343.4524          -0.0000      0.0000   4357.5934
          (    4242.4824    697.5868     -0.4342 ) (    4256.2632    697.5868     -0.4358 )
    5     1    4114.7374    354.1120      0.0000        4128.3380    354.1120      0.0000
          2     326.1459   4269.2575      0.0000         326.1459   4282.8581      0.0000
          3      -0.0000     -0.0000   4343.4524          -0.0000     -0.0000   4357.5934
          (    4242.4824    697.5868     -0.4342 ) (    4256.2632    697.5868     -0.4358 )
    6     1    4269.2575   -326.1459      0.0000        4282.8581   -326.1459      0.0000
          2    -354.1120   4114.7374     -0.0000        -354.1120   4128.3380     -0.0000
          3      -0.0000      0.0000   4343.4524          -0.0000      0.0000   4357.5934
          (    4242.4824    697.5868     -0.4342 ) (    4256.2632    697.5868     -0.4358 )
    7     1    4269.2575   -326.1459     -0.0000        4282.8581   -326.1459     -0.0000
          2    -354.1120   4114.7374      0.0000        -354.1120   4128.3380      0.0000
          3      -0.0000      0.0000   4343.4524          -0.0000      0.0000   4357.5934
          (    4242.4824    697.5868     -0.4342 ) (    4256.2632    697.5868     -0.4358 )
    8     1    4114.7374    354.1120     -0.0000        4128.3380    354.1120     -0.0000
          2     326.1459   4269.2575      0.0000         326.1459   4282.8581      0.0000
          3      -0.0000      0.0000   4343.4524          -0.0000      0.0000   4357.5934
          (    4242.4824    697.5868     -0.4342 ) (    4256.2632    697.5868     -0.4358 )
    9     1    3095.0551     46.0683      0.0000        3108.6557     46.0683      0.0000
          2     -46.0683   3095.0551      0.0000         -46.0683   3108.6557      0.0000
          3       0.0000      0.0000   4583.1018           0.0000      0.0000   4597.2428
          (    3591.0707   1488.0467      1.0000 ) (    3604.8514   1488.5871      1.0000 )
   10     1    3095.0551    -46.0683     -0.0000        3108.6557    -46.0683     -0.0000
          2      46.0683   3095.0551     -0.0000          46.0683   3108.6557     -0.0000
          3      -0.0000      0.0000   4583.1018          -0.0000      0.0000   4597.2428
          (    3591.0707   1488.0467      1.0000 ) (    3604.8514   1488.5871      1.0000 )
   11     1    3095.0551    -46.0683     -0.0000        3108.6557    -46.0683     -0.0000
          2      46.0683   3095.0551     -0.0000          46.0683   3108.6557     -0.0000
          3      -0.0000      0.0000   4583.1018          -0.0000      0.0000   4597.2428
          (    3591.0707   1488.0467      1.0000 ) (    3604.8514   1488.5871      1.0000 )
   12     1    3095.0551     46.0683     -0.0000        3108.6557     46.0683     -0.0000
          2     -46.0683   3095.0551      0.0000         -46.0683   3108.6557      0.0000
          3       0.0000      0.0000   4583.1018           0.0000      0.0000   4597.2428
          (    3591.0707   1488.0467      1.0000 ) (    3604.8514   1488.5871      1.0000 )
   13     1    7219.5806    -13.8800      0.0000        7233.1812    -13.8800      0.0000
          2      13.8800   7219.5806      0.0000          13.8800   7233.1812      0.0000
          3       0.0000     -0.0000   8613.1557           0.0000     -0.0000   8627.2967
          (    7684.1056   1393.5751      1.0000 ) (    7697.8864   1394.1154      1.0000 )
   14     1    7219.5806     13.8800      0.0000        7233.1812     13.8800      0.0000
          2     -13.8800   7219.5806      0.0000         -13.8800   7233.1812      0.0000
          3       0.0000      0.0000   8613.1557           0.0000      0.0000   8627.2967
          (    7684.1056   1393.5751      1.0000 ) (    7697.8864   1394.1154      1.0000 )
   15     1    9424.3168    192.8483     32.4022        9437.9174    192.8483     32.4022
          2     192.8483   9424.3168    -32.4022         192.8483   9437.9174    -32.4022
          3      38.0654    -38.0654   9561.6293          38.0654    -38.0654   9575.7703
          (    9470.0876    393.0529     -0.7548 ) (    9483.8684    393.0414     -0.7575 )
   16     1    9424.3168   -192.8483    -32.4022        9437.9174   -192.8483    -32.4022
          2    -192.8483   9424.3168    -32.4022        -192.8483   9437.9174    -32.4022
          3     -38.0654    -38.0654   9561.6293         -38.0654    -38.0654   9575.7703
          (    9470.0876    393.0529     -0.7548 ) (    9483.8684    393.0414     -0.7575 )
   17     1    9424.3168   -192.8483     32.4022        9437.9174   -192.8483     32.4022
          2    -192.8483   9424.3168     32.4022        -192.8483   9437.9174     32.4022
          3      38.0654     38.0654   9561.6293          38.0654     38.0654   9575.7703
          (    9470.0876    393.0529     -0.7548 ) (    9483.8684    393.0414     -0.7575 )
   18     1    9424.3168    192.8483    -32.4022        9437.9174    192.8483    -32.4022
          2     192.8483   9424.3168     32.4022         192.8483   9437.9174     32.4022
          3     -38.0654     38.0654   9561.6293         -38.0654     38.0654   9575.7703
          (    9470.0876    393.0529     -0.7548 ) (    9483.8684    393.0414     -0.7575 )
   19     1    9424.3168    192.8483     32.4022        9437.9174    192.8483     32.4022
          2     192.8483   9424.3168    -32.4022         192.8483   9437.9174    -32.4022
          3      38.0654    -38.0654   9561.6293          38.0654    -38.0654   9575.7703
          (    9470.0876    393.0529     -0.7548 ) (    9483.8684    393.0414     -0.7575 )
   20     1    9424.3168   -192.8483    -32.4022        9437.9174   -192.8483    -32.4022
          2    -192.8483   9424.3168    -32.4022        -192.8483   9437.9174    -32.4022
          3     -38.0654    -38.0654   9561.6293         -38.0654    -38.0654   9575.7703
          (    9470.0876    393.0529     -0.7548 ) (    9483.8684    393.0414     -0.7575 )
   21     1    9424.3168   -192.8483     32.4022        9437.9174   -192.8483     32.4022
          2    -192.8483   9424.3168     32.4022        -192.8483   9437.9174     32.4022
          3      38.0654     38.0654   9561.6293          38.0654     38.0654   9575.7703
          (    9470.0876    393.0529     -0.7548 ) (    9483.8684    393.0414     -0.7575 )
   22     1    9424.3168    192.8483    -32.4022        9437.9174    192.8483    -32.4022
          2     192.8483   9424.3168     32.4022         192.8483   9437.9174     32.4022
          3     -38.0654     38.0654   9561.6293         -38.0654     38.0654   9575.7703
          (    9470.0876    393.0529     -0.7548 ) (    9483.8684    393.0414     -0.7575 )
```

The susceptibility's mean is -525.5. For a cell of 812.1 Å³ that is -1.075×10⁻⁶ by volume, so the sample's own field adds −(8π/3) × (-1.075) = 9.00 ppm. Atom 1's tensor without that term has the diagonal 4269.26, 4114.74, 4343.45, whose mean is 4242.48. With the term, and averaged over like atoms, I1 has 4251.48 ppm. Like atoms differ by at most 0.00 ppm before they are averaged.

| Site | σ₁₁ | σ₂₂ | σ₃₃ | Isotropic |
| --- | --- | --- | --- | --- |
| I1 | 3852.0 | 4352.8 | 4549.6 | 4251.5 |
| I2 | 3103.9 | 3103.9 | 4592.4 | 3600.1 |
| Hg1 | 7228.4 | 7228.4 | 8622.5 | 7693.1 |
| Tl1 | 9233.0 | 9578.3 | 9626.0 | 9479.1 |

The coarser mesh makes the crystal repeat after at least 28 Å, with 27 k-points. On it r²SCAN-L's least direct gap is 1.83 eV. VASP's susceptibility, in 10⁻⁶ cm³ per mole of cells, and its tensors, in ppm, are:

```
Approximate magnetic susceptibility, vGv (10^-6 cm^3/mole)
     1       -506.844289          0.000000          0.000000
     2          0.000000       -506.844289          0.000000
     3         -0.000000         -0.000000       -542.059427

CSA tensor (J. Mason, Solid State Nucl. Magn. Reson. 2, 285 (1993))
  for chemical shielding  (including the isotropic core contribution)
  BDIR labels direction of applied magnetic field (i.e. B0)
  For BDIR==1, B0 along x-axis, etc.
  Induced field listed along cartesian directions for each BDIR
 ------------------------------------------------------------------------------------------
                 EXCLUDING G=0 CONTRIBUTION              INCLUDING G=0 CONTRIBUTION
 ------------------------------------------------------------------------------------------
  ion  BDIR            X           Y           Z                X           Y           Z
          (   iso_shield        span        skew ) (   iso_shield        span        skew )
 ------------------------------------------------------------------------------------------
    1     1    4344.0343    309.0404      0.0000        4357.4225    309.0404      0.0000
          2     331.7985   4160.7802      0.0000         331.7985   4174.1684      0.0000
          3      -0.0000      0.0000   4353.7823          -0.0000     -0.0000   4367.8686
          (    4286.1989    666.5258     -0.3042 ) (    4299.8198    666.5258     -0.3063 )
    2     1    4344.0343    309.0404      0.0000        4357.4225    309.0404      0.0000
          2     331.7985   4160.7802      0.0000         331.7985   4174.1684      0.0000
          3       0.0000      0.0000   4353.7823           0.0000     -0.0000   4367.8686
          (    4286.1989    666.5258     -0.3042 ) (    4299.8198    666.5258     -0.3063 )
    3     1    4160.7802   -331.7985      0.0000        4174.1684   -331.7985      0.0000
          2    -309.0404   4344.0343     -0.0000        -309.0404   4357.4225     -0.0000
          3       0.0000     -0.0000   4353.7823           0.0000     -0.0000   4367.8686
          (    4286.1989    666.5258     -0.3042 ) (    4299.8198    666.5258     -0.3063 )
    4     1    4160.7802   -331.7985      0.0000        4174.1684   -331.7985      0.0000
          2    -309.0404   4344.0343     -0.0000        -309.0404   4357.4225     -0.0000
          3       0.0000     -0.0000   4353.7823           0.0000     -0.0000   4367.8686
          (    4286.1989    666.5258     -0.3042 ) (    4299.8198    666.5258     -0.3063 )
    5     1    4160.7802    331.7985      0.0000        4174.1684    331.7985      0.0000
          2     309.0404   4344.0343      0.0000         309.0404   4357.4225      0.0000
          3      -0.0000      0.0000   4353.7823          -0.0000      0.0000   4367.8686
          (    4286.1989    666.5258     -0.3042 ) (    4299.8198    666.5258     -0.3063 )
    6     1    4344.0343   -309.0404     -0.0000        4357.4225   -309.0404     -0.0000
          2    -331.7985   4160.7802     -0.0000        -331.7985   4174.1684     -0.0000
          3       0.0000     -0.0000   4353.7823           0.0000     -0.0000   4367.8686
          (    4286.1989    666.5258     -0.3042 ) (    4299.8198    666.5258     -0.3063 )
    7     1    4344.0343   -309.0404      0.0000        4357.4225   -309.0404      0.0000
          2    -331.7985   4160.7802     -0.0000        -331.7985   4174.1684     -0.0000
          3      -0.0000     -0.0000   4353.7823          -0.0000     -0.0000   4367.8686
          (    4286.1989    666.5258     -0.3042 ) (    4299.8198    666.5258     -0.3063 )
    8     1    4160.7802    331.7985     -0.0000        4174.1684    331.7985     -0.0000
          2     309.0404   4344.0343      0.0000         309.0404   4357.4225      0.0000
          3      -0.0000     -0.0000   4353.7823          -0.0000     -0.0000   4367.8686
          (    4286.1989    666.5258     -0.3042 ) (    4299.8198    666.5258     -0.3063 )
    9     1    3143.9141     44.8121      0.0000        3157.3023     44.8121      0.0000
          2     -44.8121   3143.9141     -0.0000         -44.8121   3157.3023     -0.0000
          3       0.0000      0.0000   4588.2617           0.0000      0.0000   4602.3480
          (    3625.3633   1444.3476      1.0000 ) (    3638.9842   1445.0457      1.0000 )
   10     1    3143.9141    -44.8121      0.0000        3157.3023    -44.8121      0.0000
          2      44.8121   3143.9141      0.0000          44.8121   3157.3023      0.0000
          3      -0.0000      0.0000   4588.2617          -0.0000     -0.0000   4602.3480
          (    3625.3633   1444.3476      1.0000 ) (    3638.9842   1445.0457      1.0000 )
   11     1    3143.9141    -44.8121      0.0000        3157.3023    -44.8121      0.0000
          2      44.8121   3143.9141      0.0000          44.8121   3157.3023      0.0000
          3       0.0000      0.0000   4588.2617           0.0000     -0.0000   4602.3480
          (    3625.3633   1444.3476      1.0000 ) (    3638.9842   1445.0457      1.0000 )
   12     1    3143.9141     44.8121      0.0000        3157.3023     44.8121      0.0000
          2     -44.8121   3143.9141     -0.0000         -44.8121   3157.3023     -0.0000
          3       0.0000      0.0000   4588.2617           0.0000      0.0000   4602.3480
          (    3625.3633   1444.3476      1.0000 ) (    3638.9842   1445.0457      1.0000 )
   13     1    7240.4609    -18.0715      0.0000        7253.8490    -18.0715      0.0000
          2      18.0715   7240.4609     -0.0000          18.0715   7253.8490     -0.0000
          3       0.0000     -0.0000   8608.6858           0.0000     -0.0000   8622.7722
          (    7696.5359   1368.2250      1.0000 ) (    7710.1567   1368.9231      1.0000 )
   14     1    7240.4609     18.0715      0.0000        7253.8490     18.0715      0.0000
          2     -18.0715   7240.4609      0.0000         -18.0715   7253.8490      0.0000
          3       0.0000     -0.0000   8608.6858           0.0000     -0.0000   8622.7722
          (    7696.5359   1368.2250      1.0000 ) (    7710.1567   1368.9231      1.0000 )
   15     1    9423.7055    192.8574     31.9655        9437.0937    192.8574     31.9655
          2     192.8574   9423.7055    -31.9655         192.8574   9437.0937    -31.9655
          3      38.4231    -38.4231   9563.1623          38.4231    -38.4231   9577.2486
          (    9470.1911    393.0093     -0.7654 ) (    9483.8120    392.9946     -0.7688 )
   16     1    9423.7055   -192.8574    -31.9655        9437.0937   -192.8574    -31.9655
          2    -192.8574   9423.7055    -31.9655        -192.8574   9437.0937    -31.9655
          3     -38.4231    -38.4231   9563.1623         -38.4231    -38.4231   9577.2486
          (    9470.1911    393.0093     -0.7654 ) (    9483.8120    392.9946     -0.7688 )
   17     1    9423.7055   -192.8574     31.9655        9437.0937   -192.8574     31.9655
          2    -192.8574   9423.7055     31.9655        -192.8574   9437.0937     31.9655
          3      38.4231     38.4231   9563.1623          38.4231     38.4231   9577.2486
          (    9470.1911    393.0093     -0.7654 ) (    9483.8120    392.9946     -0.7688 )
   18     1    9423.7055    192.8574    -31.9655        9437.0937    192.8574    -31.9655
          2     192.8574   9423.7055     31.9655         192.8574   9437.0937     31.9655
          3     -38.4231     38.4231   9563.1623         -38.4231     38.4231   9577.2486
          (    9470.1911    393.0093     -0.7654 ) (    9483.8120    392.9946     -0.7688 )
   19     1    9423.7055    192.8574     31.9655        9437.0937    192.8574     31.9655
          2     192.8574   9423.7055    -31.9655         192.8574   9437.0937    -31.9655
          3      38.4231    -38.4231   9563.1623          38.4231    -38.4231   9577.2486
          (    9470.1911    393.0093     -0.7654 ) (    9483.8120    392.9946     -0.7688 )
   20     1    9423.7055   -192.8574    -31.9655        9437.0937   -192.8574    -31.9655
          2    -192.8574   9423.7055    -31.9655        -192.8574   9437.0937    -31.9655
          3     -38.4231    -38.4231   9563.1623         -38.4231    -38.4231   9577.2486
          (    9470.1911    393.0093     -0.7654 ) (    9483.8120    392.9946     -0.7688 )
   21     1    9423.7055   -192.8574     31.9655        9437.0937   -192.8574     31.9655
          2    -192.8574   9423.7055     31.9655        -192.8574   9437.0937     31.9655
          3      38.4231     38.4231   9563.1623          38.4231     38.4231   9577.2486
          (    9470.1911    393.0093     -0.7654 ) (    9483.8120    392.9946     -0.7688 )
   22     1    9423.7055    192.8574    -31.9655        9437.0937    192.8574    -31.9655
          2     192.8574   9423.7055     31.9655         192.8574   9437.0937     31.9655
          3     -38.4231     38.4231   9563.1623         -38.4231     38.4231   9577.2486
          (    9470.1911    393.0093     -0.7654 ) (    9483.8120    392.9946     -0.7688 )
```

The susceptibility's mean is -518.6. For a cell of 812.1 Å³ that is -1.060×10⁻⁶ by volume, so the sample's own field adds −(8π/3) × (-1.060) = 8.88 ppm. Atom 1's tensor without that term has the diagonal 4344.03, 4160.78, 4353.78, whose mean is 4286.20. With the term, and averaged over like atoms, I1 has 4295.08 ppm. Like atoms differ by at most 0.00 ppm before they are averaged.

| Site | σ₁₁ | σ₂₂ | σ₃₃ | Isotropic |
| --- | --- | --- | --- | --- |
| I1 | 3927.8 | 4363.1 | 4594.4 | 4295.1 |
| I2 | 3152.6 | 3152.6 | 4597.5 | 3634.2 |
| Hg1 | 7249.1 | 7249.1 | 8618.0 | 7705.4 |
| Tl1 | 9232.2 | 9579.7 | 9625.2 | 9479.1 |

| Site | Atoms | Isotropic shielding (ppm) | Span (ppm) | Skew |
| --- | --- | --- | --- | --- |
| I1 | 8 | 4251.5 ± 43.6 | 697.6 ± 31.1 | -0.44 |
| I2 | 4 | 3600.1 ± 34.2 | 1488.5 ± 43.6 | +1.00 |
| Hg1 | 2 | 7693.1 ± 12.3 | 1394.1 ± 25.2 | +1.00 |
| Tl1 | 8 | 9479.1 ± <0.1 | 393.0 ± <0.1 | -0.76 |

### MgTl4I6, a competing phase

Within 0.02 Å its space group is P4/mnc, and its cell of 22 atoms has these vectors in Å, which fix x, y and z: a₁ = (9.0413, 0.0000, 0.0000); a₂ = (0.0000, 9.0413, 0.0000); a₃ = (0.0000, 0.0000, 9.8275). Each atom's number in VASP's tables for this cell (a supercell has its own), its site and its fractional coordinates are:

```
  1 Mg1   0.00000 0.00000 0.50000
  2 Mg1   0.50000 0.50000 0.00000
  3 I1    0.69660 0.85873 0.50000
  4 I1    0.30340 0.14127 0.50000
  5 I1    0.14127 0.69660 0.50000
  6 I1    0.85873 0.30340 0.50000
  7 I1    0.35873 0.19660 0.00000
  8 I1    0.19660 0.64127 0.00000
  9 I1    0.80340 0.35873 0.00000
 10 I1    0.64127 0.80340 0.00000
 11 I2    0.00000 0.00000 0.78856
 12 I2    0.50000 0.50000 0.71144
 13 I2    0.50000 0.50000 0.28856
 14 I2    0.00000 0.00000 0.21144
 15 Tl1   0.35571 0.85571 0.75000
 16 Tl1   0.85571 0.64429 0.75000
 17 Tl1   0.14429 0.35571 0.75000
 18 Tl1   0.64429 0.14429 0.75000
 19 Tl1   0.64429 0.14429 0.25000
 20 Tl1   0.14429 0.35571 0.25000
 21 Tl1   0.85571 0.64429 0.25000
 22 Tl1   0.35571 0.85571 0.25000
```

| Site | Atoms in the cell | Neighbours (within 1.2 times either atom's nearest, as they are or scaled by covalent radii, with no atom but hydrogen between; a cation among anions lists only those) |
| --- | --- | --- |
| Mg1 | 2 | 6 I at 2.84–3.03 Å |
| I1 | 8 | 1 Mg at 3.03 Å; 6 Tl at 3.44–3.94 Å |
| I2 | 4 | 1 Mg at 2.84 Å; 4 Tl at 3.49 Å |
| Tl1 | 8 | 8 I at 3.44–3.94 Å |

The main mesh makes the crystal repeat after at least 36.2 Å, with 64 k-points. On it r²SCAN-L's least direct gap is 2.60 eV. VASP's susceptibility, in 10⁻⁶ cm³ per mole of cells, and its tensors, in ppm, are:

```
Approximate magnetic susceptibility, vGv (10^-6 cm^3/mole)
     1       -494.932267          0.000000          0.000000
     2          0.000000       -494.932267          0.000000
     3          0.000000          0.000000       -497.310778

CSA tensor (J. Mason, Solid State Nucl. Magn. Reson. 2, 285 (1993))
  for chemical shielding  (including the isotropic core contribution)
  BDIR labels direction of applied magnetic field (i.e. B0)
  For BDIR==1, B0 along x-axis, etc.
  Induced field listed along cartesian directions for each BDIR
 ------------------------------------------------------------------------------------------
                 EXCLUDING G=0 CONTRIBUTION              INCLUDING G=0 CONTRIBUTION
 ------------------------------------------------------------------------------------------
  ion  BDIR            X           Y           Z                X           Y           Z
          (   iso_shield        span        skew ) (   iso_shield        span        skew )
 ------------------------------------------------------------------------------------------
    1     1     546.7217     -0.1550      0.0000         559.9326     -0.1550      0.0000
          2       0.1550    546.7217      0.0000           0.1550    559.9326      0.0000
          3       0.0000      0.0000    565.4522           0.0000      0.0000    578.7241
          (     552.9652     18.7304      1.0000 ) (     566.1965     18.7915      1.0000 )
    2     1     546.7217      0.1550      0.0000         559.9326      0.1550      0.0000
          2      -0.1550    546.7217      0.0000          -0.1550    559.9326      0.0000
          3       0.0000     -0.0000    565.4522           0.0000     -0.0000    578.7241
          (     552.9652     18.7304      1.0000 ) (     566.1965     18.7915      1.0000 )
    3     1    4373.8491    126.3754     -0.0000        4387.0599    126.3754     -0.0000
          2     145.6232   4479.1328      0.0000         145.6232   4492.3437      0.0000
          3       0.0000      0.0000   4437.9582           0.0000      0.0000   4451.2301
          (    4430.3133    291.6641     -0.0786 ) (    4443.5446    291.6641     -0.0791 )
    4     1    4373.8491    126.3754     -0.0000        4387.0599    126.3754     -0.0000
          2     145.6232   4479.1328      0.0000         145.6232   4492.3437      0.0000
          3      -0.0000      0.0000   4437.9582          -0.0000      0.0000   4451.2301
          (    4430.3133    291.6641     -0.0786 ) (    4443.5446    291.6641     -0.0791 )
    5     1    4479.1328   -145.6232     -0.0000        4492.3437   -145.6232     -0.0000
          2    -126.3754   4373.8491     -0.0000        -126.3754   4387.0599     -0.0000
          3      -0.0000     -0.0000   4437.9582          -0.0000     -0.0000   4451.2301
          (    4430.3133    291.6641     -0.0786 ) (    4443.5446    291.6641     -0.0791 )
    6     1    4479.1328   -145.6232     -0.0000        4492.3437   -145.6232     -0.0000
          2    -126.3754   4373.8491     -0.0000        -126.3754   4387.0599     -0.0000
          3       0.0000     -0.0000   4437.9582           0.0000     -0.0000   4451.2301
          (    4430.3133    291.6641     -0.0786 ) (    4443.5446    291.6641     -0.0791 )
    7     1    4479.1328    145.6232     -0.0000        4492.3437    145.6232     -0.0000
          2     126.3754   4373.8491      0.0000         126.3754   4387.0599      0.0000
          3      -0.0000      0.0000   4437.9582          -0.0000      0.0000   4451.2301
          (    4430.3133    291.6641     -0.0786 ) (    4443.5446    291.6641     -0.0791 )
    8     1    4373.8491   -126.3754     -0.0000        4387.0599   -126.3754     -0.0000
          2    -145.6232   4479.1328     -0.0000        -145.6232   4492.3437     -0.0000
          3       0.0000     -0.0000   4437.9582           0.0000     -0.0000   4451.2301
          (    4430.3133    291.6641     -0.0786 ) (    4443.5446    291.6641     -0.0791 )
    9     1    4373.8491   -126.3754     -0.0000        4387.0599   -126.3754     -0.0000
          2    -145.6232   4479.1328     -0.0000        -145.6232   4492.3437     -0.0000
          3       0.0000     -0.0000   4437.9582           0.0000     -0.0000   4451.2301
          (    4430.3133    291.6641     -0.0786 ) (    4443.5446    291.6641     -0.0791 )
   10     1    4479.1328    145.6232     -0.0000        4492.3437    145.6232     -0.0000
          2     126.3754   4373.8491      0.0000         126.3754   4387.0599      0.0000
          3       0.0000      0.0000   4437.9582           0.0000      0.0000   4451.2301
          (    4430.3133    291.6641     -0.0786 ) (    4443.5446    291.6641     -0.0791 )
   11     1    4222.8735     44.1205     -0.0000        4236.0844     44.1205     -0.0000
          2     -44.1205   4222.8735     -0.0000         -44.1205   4236.0844     -0.0000
          3      -0.0000     -0.0000   4309.4940          -0.0000     -0.0000   4322.7660
          (    4251.7470     86.6205      1.0000 ) (    4264.9782     86.6816      1.0000 )
   12     1    4222.8735    -44.1205     -0.0000        4236.0844    -44.1205     -0.0000
          2      44.1205   4222.8735      0.0000          44.1205   4236.0844      0.0000
          3      -0.0000     -0.0000   4309.4940          -0.0000     -0.0000   4322.7660
          (    4251.7470     86.6205      1.0000 ) (    4264.9782     86.6816      1.0000 )
   13     1    4222.8735    -44.1205     -0.0000        4236.0844    -44.1205     -0.0000
          2      44.1205   4222.8735      0.0000          44.1205   4236.0844      0.0000
          3      -0.0000      0.0000   4309.4940          -0.0000      0.0000   4322.7660
          (    4251.7470     86.6205      1.0000 ) (    4264.9782     86.6816      1.0000 )
   14     1    4222.8735     44.1205     -0.0000        4236.0844     44.1205     -0.0000
          2     -44.1205   4222.8735      0.0000         -44.1205   4236.0844      0.0000
          3      -0.0000     -0.0000   4309.4940          -0.0000     -0.0000   4322.7660
          (    4251.7470     86.6205      1.0000 ) (    4264.9782     86.6816      1.0000 )
   15     1    9368.6819     65.1445     47.3550        9381.8928     65.1445     47.3550
          2      65.1445   9368.6819    -47.3550          65.1445   9381.8928    -47.3550
          3      49.6082    -49.6082   9438.7635          49.6082    -49.6082   9452.0355
          (    9392.0425    192.5873     -0.6509 ) (    9405.2737    192.6302     -0.6504 )
   16     1    9368.6819    -65.1445    -47.3550        9381.8928    -65.1445    -47.3550
          2     -65.1445   9368.6819    -47.3550         -65.1445   9381.8928    -47.3550
          3     -49.6082    -49.6082   9438.7635         -49.6082    -49.6082   9452.0355
          (    9392.0425    192.5873     -0.6509 ) (    9405.2737    192.6302     -0.6504 )
   17     1    9368.6819    -65.1445     47.3550        9381.8928    -65.1445     47.3550
          2     -65.1445   9368.6819     47.3550         -65.1445   9381.8928     47.3550
          3      49.6082     49.6082   9438.7635          49.6082     49.6082   9452.0355
          (    9392.0425    192.5873     -0.6509 ) (    9405.2737    192.6302     -0.6504 )
   18     1    9368.6819     65.1445    -47.3550        9381.8928     65.1445    -47.3550
          2      65.1445   9368.6819     47.3550          65.1445   9381.8928     47.3550
          3     -49.6082     49.6082   9438.7635         -49.6082     49.6082   9452.0355
          (    9392.0425    192.5873     -0.6509 ) (    9405.2737    192.6302     -0.6504 )
   19     1    9368.6819     65.1445     47.3550        9381.8928     65.1445     47.3550
          2      65.1445   9368.6819    -47.3550          65.1445   9381.8928    -47.3550
          3      49.6082    -49.6082   9438.7635          49.6082    -49.6082   9452.0355
          (    9392.0425    192.5873     -0.6509 ) (    9405.2737    192.6302     -0.6504 )
   20     1    9368.6819    -65.1445    -47.3550        9381.8928    -65.1445    -47.3550
          2     -65.1445   9368.6819    -47.3550         -65.1445   9381.8928    -47.3550
          3     -49.6082    -49.6082   9438.7635         -49.6082    -49.6082   9452.0355
          (    9392.0425    192.5873     -0.6509 ) (    9405.2737    192.6302     -0.6504 )
   21     1    9368.6819    -65.1445     47.3550        9381.8928    -65.1445     47.3550
          2     -65.1445   9368.6819     47.3550         -65.1445   9381.8928     47.3550
          3      49.6082     49.6082   9438.7635          49.6082     49.6082   9452.0355
          (    9392.0425    192.5873     -0.6509 ) (    9405.2737    192.6302     -0.6504 )
   22     1    9368.6819     65.1445    -47.3550        9381.8928     65.1445    -47.3550
          2      65.1445   9368.6819     47.3550          65.1445   9381.8928     47.3550
          3     -49.6082     49.6082   9438.7635         -49.6082     49.6082   9452.0355
          (    9392.0425    192.5873     -0.6509 ) (    9405.2737    192.6302     -0.6504 )
```

The susceptibility's mean is -495.7. For a cell of 803.4 Å³ that is -1.025×10⁻⁶ by volume, so the sample's own field adds −(8π/3) × (-1.025) = 8.58 ppm. Atom 1's tensor without that term has the diagonal 546.72, 546.72, 565.45, whose mean is 552.97. With the term, and averaged over like atoms, Mg1 has 561.55 ppm. Like atoms differ by at most 0.00 ppm before they are averaged.

| Site | σ₁₁ | σ₂₂ | σ₃₃ | Isotropic |
| --- | --- | --- | --- | --- |
| Mg1 | 555.3 | 555.3 | 574.1 | 561.5 |
| I1 | 4289.2 | 4446.6 | 4580.9 | 4438.9 |
| I2 | 4231.4 | 4231.4 | 4318.1 | 4260.3 |
| Tl1 | 9283.4 | 9442.4 | 9476.0 | 9400.6 |

The coarser mesh makes the crystal repeat after at least 27.1 Å, with 27 k-points. On it r²SCAN-L's least direct gap is 2.80 eV. VASP's susceptibility, in 10⁻⁶ cm³ per mole of cells, and its tensors, in ppm, are:

```
Approximate magnetic susceptibility, vGv (10^-6 cm^3/mole)
     1       -498.100584          0.000000          0.000000
     2          0.000000       -498.100584          0.000000
     3          0.000000          0.000000       -497.254872

CSA tensor (J. Mason, Solid State Nucl. Magn. Reson. 2, 285 (1993))
  for chemical shielding  (including the isotropic core contribution)
  BDIR labels direction of applied magnetic field (i.e. B0)
  For BDIR==1, B0 along x-axis, etc.
  Induced field listed along cartesian directions for each BDIR
 ------------------------------------------------------------------------------------------
                 EXCLUDING G=0 CONTRIBUTION              INCLUDING G=0 CONTRIBUTION
 ------------------------------------------------------------------------------------------
  ion  BDIR            X           Y           Z                X           Y           Z
          (   iso_shield        span        skew ) (   iso_shield        span        skew )
 ------------------------------------------------------------------------------------------
    1     1     547.0676     -0.1647      0.0000         560.3574     -0.1647      0.0000
          2       0.1647    547.0676     -0.0000           0.1647    560.3574     -0.0000
          3       0.0000      0.0000    565.5339           0.0000      0.0000    578.8202
          (     553.2230     18.4663      1.0000 ) (     566.5117     18.4627      1.0000 )
    2     1     547.0676      0.1647      0.0000         560.3574      0.1647      0.0000
          2      -0.1647    547.0676      0.0000          -0.1647    560.3574      0.0000
          3       0.0000     -0.0000    565.5339           0.0000     -0.0000    578.8202
          (     553.2230     18.4663      1.0000 ) (     566.5117     18.4627      1.0000 )
    3     1    4371.5722    128.6856      0.0000        4384.8621    128.6856      0.0000
          2     142.1254   4468.3145      0.0000         142.1254   4481.6044      0.0000
          3       0.0000      0.0000   4440.2565           0.0000      0.0000   4453.5428
          (    4426.7144    287.5720     -0.1413 ) (    4440.0031    287.5720     -0.1412 )
    4     1    4371.5722    128.6856      0.0000        4384.8621    128.6856      0.0000
          2     142.1254   4468.3145      0.0000         142.1254   4481.6044      0.0000
          3      -0.0000      0.0000   4440.2565          -0.0000      0.0000   4453.5428
          (    4426.7144    287.5720     -0.1413 ) (    4440.0031    287.5720     -0.1412 )
    5     1    4468.3145   -142.1254      0.0000        4481.6044   -142.1254      0.0000
          2    -128.6856   4371.5722     -0.0000        -128.6856   4384.8621     -0.0000
          3       0.0000     -0.0000   4440.2565           0.0000     -0.0000   4453.5428
          (    4426.7144    287.5720     -0.1413 ) (    4440.0031    287.5720     -0.1412 )
    6     1    4468.3145   -142.1254      0.0000        4481.6044   -142.1254      0.0000
          2    -128.6856   4371.5722     -0.0000        -128.6856   4384.8621     -0.0000
          3       0.0000      0.0000   4440.2565           0.0000      0.0000   4453.5428
          (    4426.7144    287.5720     -0.1413 ) (    4440.0031    287.5720     -0.1412 )
    7     1    4468.3145    142.1254      0.0000        4481.6044    142.1254      0.0000
          2     128.6856   4371.5722      0.0000         128.6856   4384.8621      0.0000
          3       0.0000      0.0000   4440.2565           0.0000      0.0000   4453.5428
          (    4426.7144    287.5720     -0.1413 ) (    4440.0031    287.5720     -0.1412 )
    8     1    4371.5722   -128.6856      0.0000        4384.8621   -128.6856      0.0000
          2    -142.1254   4468.3145      0.0000        -142.1254   4481.6044      0.0000
          3       0.0000     -0.0000   4440.2565           0.0000     -0.0000   4453.5428
          (    4426.7144    287.5720     -0.1413 ) (    4440.0031    287.5720     -0.1412 )
    9     1    4371.5722   -128.6856      0.0000        4384.8621   -128.6856      0.0000
          2    -142.1254   4468.3145      0.0000        -142.1254   4481.6044      0.0000
          3       0.0000     -0.0000   4440.2565           0.0000     -0.0000   4453.5428
          (    4426.7144    287.5720     -0.1413 ) (    4440.0031    287.5720     -0.1412 )
   10     1    4468.3145    142.1254      0.0000        4481.6044    142.1254      0.0000
          2     128.6856   4371.5722      0.0000         128.6856   4384.8621      0.0000
          3       0.0000     -0.0000   4440.2565           0.0000     -0.0000   4453.5428
          (    4426.7144    287.5720     -0.1413 ) (    4440.0031    287.5720     -0.1412 )
   11     1    4231.9165     45.5745      0.0000        4245.2064     45.5745      0.0000
          2     -45.5745   4231.9165     -0.0000         -45.5745   4245.2064     -0.0000
          3      -0.0000      0.0000   4313.6632          -0.0000      0.0000   4326.9495
          (    4259.1654     81.7467      1.0000 ) (    4272.4541     81.7432      1.0000 )
   12     1    4231.9165    -45.5745      0.0000        4245.2064    -45.5745      0.0000
          2      45.5745   4231.9165      0.0000          45.5745   4245.2064      0.0000
          3      -0.0000     -0.0000   4313.6632          -0.0000     -0.0000   4326.9495
          (    4259.1654     81.7467      1.0000 ) (    4272.4541     81.7432      1.0000 )
   13     1    4231.9165    -45.5745      0.0000        4245.2064    -45.5745      0.0000
          2      45.5745   4231.9165      0.0000          45.5745   4245.2064      0.0000
          3      -0.0000     -0.0000   4313.6632          -0.0000     -0.0000   4326.9495
          (    4259.1654     81.7467      1.0000 ) (    4272.4541     81.7432      1.0000 )
   14     1    4231.9165     45.5745     -0.0000        4245.2064     45.5745     -0.0000
          2     -45.5745   4231.9165     -0.0000         -45.5745   4245.2064     -0.0000
          3      -0.0000      0.0000   4313.6632          -0.0000      0.0000   4326.9495
          (    4259.1654     81.7467      1.0000 ) (    4272.4541     81.7432      1.0000 )
   15     1    9364.7373     67.5033     46.5951        9378.0271     67.5033     46.5951
          2      67.5033   9364.7373    -46.5951          67.5033   9378.0271    -46.5951
          3      49.9379    -49.9379   9438.4949          49.9379    -49.9379   9451.7812
          (    9389.3231    196.4482     -0.6554 ) (    9402.6118    196.4456     -0.6554 )
   16     1    9364.7373    -67.5033    -46.5951        9378.0271    -67.5033    -46.5951
          2     -67.5033   9364.7373    -46.5951         -67.5033   9378.0271    -46.5951
          3     -49.9379    -49.9379   9438.4949         -49.9379    -49.9379   9451.7812
          (    9389.3231    196.4482     -0.6554 ) (    9402.6118    196.4456     -0.6554 )
   17     1    9364.7373    -67.5033     46.5951        9378.0271    -67.5033     46.5951
          2     -67.5033   9364.7373     46.5951         -67.5033   9378.0271     46.5951
          3      49.9379     49.9379   9438.4949          49.9379     49.9379   9451.7812
          (    9389.3231    196.4482     -0.6554 ) (    9402.6118    196.4456     -0.6554 )
   18     1    9364.7373     67.5033    -46.5951        9378.0271     67.5033    -46.5951
          2      67.5033   9364.7373     46.5951          67.5033   9378.0271     46.5951
          3     -49.9379     49.9379   9438.4949         -49.9379     49.9379   9451.7812
          (    9389.3231    196.4482     -0.6554 ) (    9402.6118    196.4456     -0.6554 )
   19     1    9364.7373     67.5033     46.5951        9378.0271     67.5033     46.5951
          2      67.5033   9364.7373    -46.5951          67.5033   9378.0271    -46.5951
          3      49.9379    -49.9379   9438.4949          49.9379    -49.9379   9451.7812
          (    9389.3231    196.4482     -0.6554 ) (    9402.6118    196.4456     -0.6554 )
   20     1    9364.7373    -67.5033    -46.5951        9378.0271    -67.5033    -46.5951
          2     -67.5033   9364.7373    -46.5951         -67.5033   9378.0271    -46.5951
          3     -49.9379    -49.9379   9438.4949         -49.9379    -49.9379   9451.7812
          (    9389.3231    196.4482     -0.6554 ) (    9402.6118    196.4456     -0.6554 )
   21     1    9364.7373    -67.5033     46.5951        9378.0271    -67.5033     46.5951
          2     -67.5033   9364.7373     46.5951         -67.5033   9378.0271     46.5951
          3      49.9379     49.9379   9438.4949          49.9379     49.9379   9451.7812
          (    9389.3231    196.4482     -0.6554 ) (    9402.6118    196.4456     -0.6554 )
   22     1    9364.7373     67.5033    -46.5951        9378.0271     67.5033    -46.5951
          2      67.5033   9364.7373     46.5951          67.5033   9378.0271     46.5951
          3     -49.9379     49.9379   9438.4949         -49.9379     49.9379   9451.7812
          (    9389.3231    196.4482     -0.6554 ) (    9402.6118    196.4456     -0.6554 )
```

The susceptibility's mean is -497.8. For a cell of 803.4 Å³ that is -1.029×10⁻⁶ by volume, so the sample's own field adds −(8π/3) × (-1.029) = 8.62 ppm. Atom 1's tensor without that term has the diagonal 547.07, 547.07, 565.53, whose mean is 553.22. With the term, and averaged over like atoms, Mg1 has 561.84 ppm. Like atoms differ by at most 0.00 ppm before they are averaged.

| Site | σ₁₁ | σ₂₂ | σ₃₃ | Isotropic |
| --- | --- | --- | --- | --- |
| Mg1 | 555.7 | 555.7 | 574.1 | 561.8 |
| I1 | 4284.8 | 4448.9 | 4572.4 | 4435.3 |
| I2 | 4240.5 | 4240.5 | 4322.3 | 4267.8 |
| Tl1 | 9278.3 | 9440.9 | 9474.7 | 9397.9 |

| Site | Atoms | Isotropic shielding (ppm) | Span (ppm) | Skew |
| --- | --- | --- | --- | --- |
| Mg1 | 2 | 561.5 ± 0.3 | 18.8 ± 0.3 | +1.00 |
| I1 | 8 | 4438.9 ± 3.6 | 291.7 ± 4.1 | -0.08 |
| I2 | 4 | 4260.3 ± 7.5 | 86.7 ± 4.9 | +1.00 |
| Tl1 | 8 | 9400.6 ± 2.7 | 192.6 ± 3.8 | -0.65 |

### RbMgI3, a competing phase

Within 0.02 Å its space group is Pnma, and its cell of 20 atoms has these vectors in Å, which fix x, y and z: a₁ = (0.0000, -4.3878, 0.0000); a₂ = (-10.1933, 0.0000, 0.0000); a₃ = (0.0000, 0.0000, -16.6306). Each atom's number in VASP's tables for this cell (a supercell has its own), its site and its fractional coordinates are:

```
  1 Mg1   0.25000 0.33957 0.44487
  2 Mg1   0.75000 0.66043 0.55513
  3 Mg1   0.75000 0.16043 0.94487
  4 Mg1   0.25000 0.83957 0.05513
  5 Rb1   0.25000 0.06450 0.67336
  6 Rb1   0.75000 0.93550 0.32664
  7 Rb1   0.75000 0.43550 0.17336
  8 Rb1   0.25000 0.56450 0.82664
  9 I1    0.75000 0.77871 0.70822
 10 I2    0.25000 0.32826 0.00424
 11 I3    0.25000 0.97428 0.89807
 12 I3    0.25000 0.47428 0.60193
 13 I2    0.25000 0.82826 0.49576
 14 I3    0.75000 0.52572 0.39807
 15 I1    0.25000 0.72129 0.20822
 16 I3    0.75000 0.02572 0.10193
 17 I2    0.75000 0.67174 0.99576
 18 I1    0.75000 0.27871 0.79179
 19 I2    0.75000 0.17174 0.50424
 20 I1    0.25000 0.22129 0.29178
```

| Site | Atoms in the cell | Neighbours (within 1.2 times either atom's nearest, as they are or scaled by covalent radii, with no atom but hydrogen between; a cation among anions lists only those) |
| --- | --- | --- |
| Mg1 | 4 | 6 I at 2.82–3.00 Å |
| Rb1 | 4 | 8 I at 3.67–3.85 Å; 1 I at 4.34 Å |
| I1 | 4 | 1 Mg at 2.82 Å; 4 Rb at 3.67–3.69 Å |
| I2 | 4 | 2 Mg at 2.95 Å; 3 Rb at 3.73–3.81 Å |
| I3 | 4 | 3 Mg at 2.95–3.00 Å; 1 Rb at 3.85 Å; 1 Rb at 4.34 Å |

The main mesh makes the crystal repeat after at least 30.6 Å, with 42 k-points. On it r²SCAN-L's least direct gap is 3.98 eV. VASP's susceptibility, in 10⁻⁶ cm³ per mole of cells, and its tensors, in ppm, are:

```
Approximate magnetic susceptibility, vGv (10^-6 cm^3/mole)
     1       -444.963708          0.000000          0.000000
     2          0.000000       -446.779870          0.000000
     3          0.000000          0.000000       -443.489033

CSA tensor (J. Mason, Solid State Nucl. Magn. Reson. 2, 285 (1993))
  for chemical shielding  (including the isotropic core contribution)
  BDIR labels direction of applied magnetic field (i.e. B0)
  For BDIR==1, B0 along x-axis, etc.
  Induced field listed along cartesian directions for each BDIR
 ------------------------------------------------------------------------------------------
                 EXCLUDING G=0 CONTRIBUTION              INCLUDING G=0 CONTRIBUTION
 ------------------------------------------------------------------------------------------
  ion  BDIR            X           Y           Z                X           Y           Z
          (   iso_shield        span        skew ) (   iso_shield        span        skew )
 ------------------------------------------------------------------------------------------
    1     1     561.1075      0.0000      7.0162         573.2080     -0.0000      7.0162
          2       0.0000    557.9776      0.0000           0.0000    570.1218      0.0000
          3       7.2187     -0.0000    571.1885           7.2187     -0.0000    583.2734
          (     563.4245     17.4430      0.9368 ) (     575.5344     17.4340      0.9314 )
    2     1     561.1075      0.0000      7.0162         573.2080     -0.0000      7.0162
          2       0.0000    557.9776      0.0000           0.0000    570.1218      0.0000
          3       7.2187     -0.0000    571.1885           7.2187     -0.0000    583.2734
          (     563.4245     17.4430      0.9368 ) (     575.5344     17.4340      0.9314 )
    3     1     561.1075     -0.0000     -7.0162         573.2080     -0.0000     -7.0162
          2      -0.0000    557.9776      0.0000          -0.0000    570.1218      0.0000
          3      -7.2187     -0.0000    571.1885          -7.2187     -0.0000    583.2734
          (     563.4245     17.4430      0.9368 ) (     575.5344     17.4340      0.9314 )
    4     1     561.1075      0.0000     -7.0162         573.2080      0.0000     -7.0162
          2       0.0000    557.9776      0.0000           0.0000    570.1218      0.0000
          3      -7.2187      0.0000    571.1885          -7.2187      0.0000    583.2734
          (     563.4245     17.4430      0.9368 ) (     575.5344     17.4340      0.9314 )
    5     1    3135.4150      0.0000      5.9000        3147.5155      0.0000      5.9000
          2       0.0000   3142.5855      0.0000           0.0000   3154.7297      0.0000
          3       7.9117     -0.0000   3116.5012           7.9117     -0.0000   3128.5862
          (    3131.5006     28.3374     -0.6529 ) (    3143.6105     28.3951     -0.6505 )
    6     1    3135.4150     -0.0000      5.9000        3147.5155     -0.0000      5.9000
          2       0.0000   3142.5855      0.0000           0.0000   3154.7297      0.0000
          3       7.9117     -0.0000   3116.5012           7.9117     -0.0000   3128.5862
          (    3131.5006     28.3374     -0.6529 ) (    3143.6105     28.3951     -0.6505 )
    7     1    3135.4150      0.0000     -5.9000        3147.5155      0.0000     -5.9000
          2       0.0000   3142.5855     -0.0000           0.0000   3154.7297     -0.0000
          3      -7.9117      0.0000   3116.5012          -7.9117      0.0000   3128.5862
          (    3131.5006     28.3374     -0.6529 ) (    3143.6105     28.3951     -0.6505 )
    8     1    3135.4150      0.0000     -5.9000        3147.5155      0.0000     -5.9000
          2       0.0000   3142.5855     -0.0000           0.0000   3154.7297     -0.0000
          3      -7.9117     -0.0000   3116.5012          -7.9117     -0.0000   3128.5862
          (    3131.5006     28.3374     -0.6529 ) (    3143.6105     28.3951     -0.6505 )
    9     1    4534.0771      0.0000    103.3902        4546.1776      0.0000    103.3902
          2       0.0000   4493.1039      0.0000           0.0000   4505.2481      0.0000
          3     114.7851     -0.0000   4694.4887         114.7851     -0.0000   4706.5737
          (    4573.8899    270.7995      0.8950 ) (    4585.9998    270.7903      0.8946 )
   10     1    4435.9254     -0.0000     92.1762        4448.0259     -0.0000     92.1762
          2       0.0000   4503.2813      0.0000           0.0000   4515.4255      0.0000
          3      77.0689      0.0000   4267.9389          77.0689      0.0000   4280.0239
          (    4402.3819    270.5793     -0.7626 ) (    4414.4918    270.6363     -0.7623 )
   11     1    4134.2255      0.0000   -106.8491        4146.3260      0.0000   -106.8491
          2       0.0000   4239.7621      0.0000           0.0000   4251.9063      0.0000
          3     -77.4718      0.0000   4173.7120         -77.4718      0.0000   4185.7970
          (    4182.5665    188.5030     -0.9103 ) (    4194.6764    188.4997     -0.9108 )
   12     1    4134.2255      0.0000    106.8491        4146.3260      0.0000    106.8491
          2       0.0000   4239.7621      0.0000           0.0000   4251.9063      0.0000
          3      77.4718      0.0000   4173.7120          77.4718      0.0000   4185.7970
          (    4182.5665    188.5030     -0.9103 ) (    4194.6764    188.4997     -0.9108 )
   13     1    4435.9254     -0.0000    -92.1762        4448.0259     -0.0000    -92.1762
          2      -0.0000   4503.2813      0.0000          -0.0000   4515.4255      0.0000
          3     -77.0689      0.0000   4267.9389         -77.0689      0.0000   4280.0239
          (    4402.3819    270.5793     -0.7626 ) (    4414.4918    270.6363     -0.7623 )
   14     1    4134.2255     -0.0000    106.8491        4146.3260     -0.0000    106.8491
          2      -0.0000   4239.7621      0.0000          -0.0000   4251.9063      0.0000
          3      77.4718      0.0000   4173.7120          77.4718      0.0000   4185.7970
          (    4182.5665    188.5030     -0.9103 ) (    4194.6764    188.4997     -0.9108 )
   15     1    4534.0771      0.0000   -103.3902        4546.1776      0.0000   -103.3902
          2       0.0000   4493.1039      0.0000           0.0000   4505.2481      0.0000
          3    -114.7851     -0.0000   4694.4887        -114.7851     -0.0000   4706.5737
          (    4573.8899    270.7995      0.8950 ) (    4585.9998    270.7903      0.8946 )
   16     1    4134.2255     -0.0000   -106.8491        4146.3260     -0.0000   -106.8491
          2      -0.0000   4239.7621      0.0000          -0.0000   4251.9063      0.0000
          3     -77.4718      0.0000   4173.7120         -77.4718      0.0000   4185.7970
          (    4182.5665    188.5030     -0.9103 ) (    4194.6764    188.4997     -0.9108 )
   17     1    4435.9254      0.0000     92.1762        4448.0259     -0.0000     92.1762
          2       0.0000   4503.2813      0.0000           0.0000   4515.4255      0.0000
          3      77.0689      0.0000   4267.9389          77.0689      0.0000   4280.0239
          (    4402.3819    270.5793     -0.7626 ) (    4414.4918    270.6363     -0.7623 )
   18     1    4534.0771      0.0000   -103.3902        4546.1776      0.0000   -103.3902
          2       0.0000   4493.1039      0.0000           0.0000   4505.2481      0.0000
          3    -114.7851     -0.0000   4694.4887        -114.7851     -0.0000   4706.5737
          (    4573.8899    270.7995      0.8950 ) (    4585.9998    270.7903      0.8946 )
   19     1    4435.9254     -0.0000    -92.1762        4448.0259     -0.0000    -92.1762
          2      -0.0000   4503.2813      0.0000          -0.0000   4515.4255      0.0000
          3     -77.0689      0.0000   4267.9389         -77.0689      0.0000   4280.0239
          (    4402.3819    270.5793     -0.7626 ) (    4414.4918    270.6363     -0.7623 )
   20     1    4534.0771      0.0000    103.3902        4546.1776      0.0000    103.3902
          2       0.0000   4493.1039      0.0000           0.0000   4505.2481      0.0000
          3     114.7851     -0.0000   4694.4887         114.7851     -0.0000   4706.5737
          (    4573.8899    270.7995      0.8950 ) (    4585.9998    270.7903      0.8946 )
```

The susceptibility's mean is -445.1. For a cell of 743.8 Å³ that is -0.994×10⁻⁶ by volume, so the sample's own field adds −(8π/3) × (-0.994) = 8.32 ppm. Atom 1's tensor without that term has the diagonal 561.11, 557.98, 571.19, whose mean is 563.42. With the term, and averaged over like atoms, Mg1 has 571.75 ppm. Like atoms differ by at most 0.00 ppm before they are averaged.

| Site | σ₁₁ | σ₂₂ | σ₃₃ | Isotropic |
| --- | --- | --- | --- | --- |
| Mg1 | 565.7 | 566.3 | 583.2 | 571.7 |
| Rb1 | 3122.5 | 3146.0 | 3150.9 | 3139.8 |
| I1 | 4487.2 | 4501.5 | 4758.0 | 4582.2 |
| I2 | 4241.0 | 4479.5 | 4511.6 | 4410.7 |
| I3 | 4068.0 | 4248.1 | 4256.5 | 4190.9 |

The coarser mesh makes the crystal repeat after at least 20.4 Å, with 20 k-points. On it r²SCAN-L's least direct gap is 4.12 eV. VASP's susceptibility, in 10⁻⁶ cm³ per mole of cells, and its tensors, in ppm, are:

```
Approximate magnetic susceptibility, vGv (10^-6 cm^3/mole)
     1       -438.029413          0.000000          0.000000
     2          0.000000       -446.110135          0.000000
     3          0.000000          0.000000       -434.553387

CSA tensor (J. Mason, Solid State Nucl. Magn. Reson. 2, 285 (1993))
  for chemical shielding  (including the isotropic core contribution)
  BDIR labels direction of applied magnetic field (i.e. B0)
  For BDIR==1, B0 along x-axis, etc.
  Induced field listed along cartesian directions for each BDIR
 ------------------------------------------------------------------------------------------
                 EXCLUDING G=0 CONTRIBUTION              INCLUDING G=0 CONTRIBUTION
 ------------------------------------------------------------------------------------------
  ion  BDIR            X           Y           Z                X           Y           Z
          (   iso_shield        span        skew ) (   iso_shield        span        skew )
 ------------------------------------------------------------------------------------------
    1     1     561.5536     -0.0000      7.1726         573.5134     -0.0000      7.1726
          2       0.0000    558.2772     -0.0000           0.0000    570.3918     -0.0000
          3       7.6015      0.0000    572.7273           7.6015      0.0000    584.6089
          (     564.1860     18.5236      0.9570 ) (     576.1714     18.4765      0.9384 )
    2     1     561.5536     -0.0000      7.1726         573.5134     -0.0000      7.1726
          2       0.0000    558.2772     -0.0000           0.0000    570.3918     -0.0000
          3       7.6015      0.0000    572.7273           7.6015      0.0000    584.6089
          (     564.1860     18.5236      0.9570 ) (     576.1714     18.4765      0.9384 )
    3     1     561.5536      0.0000     -7.1726         573.5134      0.0000     -7.1726
          2       0.0000    558.2772      0.0000           0.0000    570.3918      0.0000
          3      -7.6015      0.0000    572.7273          -7.6015      0.0000    584.6089
          (     564.1860     18.5236      0.9570 ) (     576.1714     18.4765      0.9384 )
    4     1     561.5536      0.0000     -7.1726         573.5134      0.0000     -7.1726
          2       0.0000    558.2772     -0.0000           0.0000    570.3918     -0.0000
          3      -7.6015      0.0000    572.7273          -7.6015      0.0000    584.6089
          (     564.1860     18.5236      0.9570 ) (     576.1714     18.4765      0.9384 )
    5     1    3136.8677      0.0000      5.7210        3148.8275      0.0000      5.7210
          2       0.0000   3145.1979      0.0000           0.0000   3157.3125      0.0000
          3       8.6692      0.0000   3120.0114           8.6692      0.0000   3131.8930
          (    3134.0257     27.8400     -0.5922 ) (    3146.0110     28.0637     -0.5837 )
    6     1    3136.8677     -0.0000      5.7210        3148.8275     -0.0000      5.7210
          2       0.0000   3145.1979      0.0000           0.0000   3157.3125      0.0000
          3       8.6692      0.0000   3120.0114           8.6692      0.0000   3131.8930
          (    3134.0257     27.8400     -0.5922 ) (    3146.0110     28.0637     -0.5837 )
    7     1    3136.8677      0.0000     -5.7210        3148.8275      0.0000     -5.7210
          2       0.0000   3145.1979      0.0000           0.0000   3157.3125      0.0000
          3      -8.6692     -0.0000   3120.0114          -8.6692     -0.0000   3131.8930
          (    3134.0257     27.8400     -0.5922 ) (    3146.0110     28.0637     -0.5837 )
    8     1    3136.8677     -0.0000     -5.7210        3148.8275     -0.0000     -5.7210
          2       0.0000   3145.1979      0.0000           0.0000   3157.3125      0.0000
          3      -8.6692     -0.0000   3120.0114          -8.6692     -0.0000   3131.8930
          (    3134.0257     27.8400     -0.5922 ) (    3146.0110     28.0637     -0.5837 )
    9     1    4545.7549      0.0000     97.5757        4557.7147      0.0000     97.5757
          2      -0.0000   4503.5478      0.0000          -0.0000   4515.6624      0.0000
          3     108.6894      0.0000   4714.0972         108.6894      0.0000   4725.9787
          (    4587.8000    266.2413      0.9494 ) (    4599.7853    266.1919      0.9481 )
   10     1    4442.4086      0.0000     94.5569        4454.3684     -0.0000     94.5569
          2      -0.0000   4515.5553     -0.0000          -0.0000   4527.6699     -0.0000
          3      78.7348      0.0000   4297.2608          78.7348      0.0000   4309.1423
          (    4418.4082    258.7448     -0.7473 ) (    4430.3936    258.9639     -0.7462 )
   11     1    4144.2584     -0.0000   -107.0782        4156.2182     -0.0000   -107.0782
          2      -0.0000   4253.2242      0.0000          -0.0000   4265.3387      0.0000
          3     -74.0647      0.0000   4201.4500         -74.0647      0.0000   4213.3315
          (    4199.6442    189.9568     -0.8462 ) (    4211.6295    189.9333     -0.8483 )
   12     1    4144.2584     -0.0000    107.0782        4156.2182     -0.0000    107.0782
          2       0.0000   4253.2242     -0.0000           0.0000   4265.3387     -0.0000
          3      74.0647      0.0000   4201.4500          74.0647      0.0000   4213.3315
          (    4199.6442    189.9568     -0.8462 ) (    4211.6295    189.9333     -0.8483 )
   13     1    4442.4086      0.0000    -94.5569        4454.3684     -0.0000    -94.5569
          2       0.0000   4515.5553      0.0000           0.0000   4527.6699      0.0000
          3     -78.7348      0.0000   4297.2608         -78.7348      0.0000   4309.1423
          (    4418.4082    258.7448     -0.7473 ) (    4430.3936    258.9639     -0.7462 )
   14     1    4144.2584     -0.0000    107.0782        4156.2182     -0.0000    107.0782
          2      -0.0000   4253.2242      0.0000          -0.0000   4265.3387      0.0000
          3      74.0647      0.0000   4201.4500          74.0647      0.0000   4213.3315
          (    4199.6442    189.9568     -0.8462 ) (    4211.6295    189.9333     -0.8483 )
   15     1    4545.7549      0.0000    -97.5757        4557.7147     -0.0000    -97.5757
          2       0.0000   4503.5478      0.0000           0.0000   4515.6624      0.0000
          3    -108.6894     -0.0000   4714.0972        -108.6894     -0.0000   4725.9787
          (    4587.8000    266.2413      0.9494 ) (    4599.7853    266.1919      0.9481 )
   16     1    4144.2584      0.0000   -107.0782        4156.2182      0.0000   -107.0782
          2      -0.0000   4253.2242      0.0000          -0.0000   4265.3387      0.0000
          3     -74.0647     -0.0000   4201.4500         -74.0647     -0.0000   4213.3315
          (    4199.6442    189.9568     -0.8462 ) (    4211.6295    189.9333     -0.8483 )
   17     1    4442.4086      0.0000     94.5569        4454.3684     -0.0000     94.5569
          2      -0.0000   4515.5553      0.0000          -0.0000   4527.6699      0.0000
          3      78.7348      0.0000   4297.2608          78.7348      0.0000   4309.1423
          (    4418.4082    258.7448     -0.7473 ) (    4430.3936    258.9639     -0.7462 )
   18     1    4545.7549      0.0000    -97.5757        4557.7147     -0.0000    -97.5757
          2       0.0000   4503.5478      0.0000           0.0000   4515.6624      0.0000
          3    -108.6894     -0.0000   4714.0972        -108.6894     -0.0000   4725.9787
          (    4587.8000    266.2413      0.9494 ) (    4599.7853    266.1919      0.9481 )
   19     1    4442.4086      0.0000    -94.5569        4454.3684     -0.0000    -94.5569
          2       0.0000   4515.5553      0.0000           0.0000   4527.6699      0.0000
          3     -78.7348     -0.0000   4297.2608         -78.7348     -0.0000   4309.1423
          (    4418.4082    258.7448     -0.7473 ) (    4430.3936    258.9639     -0.7462 )
   20     1    4545.7549     -0.0000     97.5757        4557.7147     -0.0000     97.5757
          2      -0.0000   4503.5478      0.0000          -0.0000   4515.6624      0.0000
          3     108.6894      0.0000   4714.0972         108.6894      0.0000   4725.9787
          (    4587.8000    266.2413      0.9494 ) (    4599.7853    266.1919      0.9481 )
```

The susceptibility's mean is -439.6. For a cell of 743.8 Å³ that is -0.981×10⁻⁶ by volume, so the sample's own field adds −(8π/3) × (-0.981) = 8.22 ppm. Atom 1's tensor without that term has the diagonal 561.55, 558.28, 572.73, whose mean is 564.19. With the term, and averaged over like atoms, Mg1 has 572.41 ppm. Like atoms differ by at most 0.00 ppm before they are averaged.

| Site | σ₁₁ | σ₂₂ | σ₃₃ | Isotropic |
| --- | --- | --- | --- | --- |
| Mg1 | 566.1 | 566.6 | 584.5 | 572.4 |
| Rb1 | 3125.5 | 3147.7 | 3153.5 | 3142.2 |
| I1 | 4505.0 | 4511.9 | 4771.2 | 4596.0 |
| I2 | 4264.9 | 4491.0 | 4523.9 | 4426.6 |
| I3 | 4086.0 | 4261.6 | 4276.0 | 4207.9 |

| Site | Atoms | Isotropic shielding (ppm) | Span (ppm) | Skew |
| --- | --- | --- | --- | --- |
| Mg1 | 4 | 571.7 ± 0.7 | 17.4 ± 1.1 | +0.93 |
| Rb1 | 4 | 3139.8 ± 2.4 | 28.4 ± 0.3 | -0.65 |
| I1 | 4 | 4582.2 ± 13.8 | 270.8 ± 4.6 | +0.89 |
| I2 | 4 | 4410.7 ± 15.9 | 270.6 ± 11.7 | -0.76 |
| I3 | 4 | 4190.9 ± 17.0 | 188.5 ± 1.4 | -0.91 |

### MgI2, a competing phase

Within 0.02 Å its space group is P-3m1, and its cell of 3 atoms has these vectors in Å, which fix x, y and z: a₁ = (4.1564, 0.0000, 0.0000); a₂ = (-2.0782, 3.5996, 0.0000); a₃ = (0.0000, 0.0000, 6.8996). Each atom's number in VASP's tables for this cell (a supercell has its own), its site and its fractional coordinates are:

```
  1 Mg1   0.00000 0.00000 0.00000
  2 I1    0.66667 0.33333 0.24156
  3 I1    0.33333 0.66667 0.75844
```

| Site | Atoms in the cell | Neighbours (within 1.2 times either atom's nearest, as they are or scaled by covalent radii, with no atom but hydrogen between; a cation among anions lists only those) |
| --- | --- | --- |
| Mg1 | 1 | 6 I at 2.92 Å |
| I1 | 2 | 3 Mg at 2.92 Å |

The main mesh makes the crystal repeat after at least 29.1 Å, with 245 k-points. On it r²SCAN-L's least direct gap is 4.52 eV. VASP's susceptibility, in 10⁻⁶ cm³ per mole of cells, and its tensors, in ppm, are:

```
Approximate magnetic susceptibility, vGv (10^-6 cm^3/mole)
     1        -57.227823         -0.000000          0.000000
     2         -0.000000        -57.638038         -0.258374
     3          0.000000         -0.364844        -53.344418

CSA tensor (J. Mason, Solid State Nucl. Magn. Reson. 2, 285 (1993))
  for chemical shielding  (including the isotropic core contribution)
  BDIR labels direction of applied magnetic field (i.e. B0)
  For BDIR==1, B0 along x-axis, etc.
  Induced field listed along cartesian directions for each BDIR
 ------------------------------------------------------------------------------------------
                 EXCLUDING G=0 CONTRIBUTION              INCLUDING G=0 CONTRIBUTION
 ------------------------------------------------------------------------------------------
  ion  BDIR            X           Y           Z                X           Y           Z
          (   iso_shield        span        skew ) (   iso_shield        span        skew )
 ------------------------------------------------------------------------------------------
    1     1     567.0143      0.0000      0.0000         578.4162      0.0000      0.0000
          2       0.0000    566.7141      0.1126           0.0000    578.1665      0.1791
          3       0.0000      0.1447    563.6007           0.0000      0.2055    574.6258
          (     565.7764      3.4189     -0.8275 ) (     577.0695      3.8008     -0.8741 )
    2     1    4261.4527     -0.0000      0.0000        4272.8547     -0.0000      0.0000
          2      -0.0000   4257.2234      0.4969          -0.0000   4268.6758      0.5634
          3       0.0000      0.1983   4155.4718           0.0000      0.2591   4166.4969
          (    4224.7160    105.9821     -0.9202 ) (    4236.0091    106.3594     -0.9215 )
    3     1    4261.4527     -0.0000      0.0000        4272.8547     -0.0000      0.0000
          2      -0.0000   4257.2234      0.4969          -0.0000   4268.6758      0.5634
          3       0.0000      0.1983   4155.4718           0.0000      0.2591   4166.4969
          (    4224.7160    105.9821     -0.9202 ) (    4236.0091    106.3594     -0.9215 )
```

The susceptibility's mean is -56.1. For a cell of 103.2 Å³ that is -0.902×10⁻⁶ by volume, so the sample's own field adds −(8π/3) × (-0.902) = 7.56 ppm. Atom 1's tensor without that term has the diagonal 567.01, 566.71, 563.60, whose mean is 565.78. With the term, and averaged over like atoms, Mg1 has 573.33 ppm. Like atoms differ by at most 0.00 ppm before they are averaged.

| Site | σ₁₁ | σ₂₂ | σ₃₃ | Isotropic |
| --- | --- | --- | --- | --- |
| Mg1 | 570.8 | 574.6 | 574.6 | 573.3 |
| I1 | 4162.7 | 4267.1 | 4267.1 | 4232.3 |

The coarser mesh makes the crystal repeat after at least 20.7 Å, with 75 k-points. On it r²SCAN-L's least direct gap is 4.52 eV. VASP's susceptibility, in 10⁻⁶ cm³ per mole of cells, and its tensors, in ppm, are:

```
Approximate magnetic susceptibility, vGv (10^-6 cm^3/mole)
     1        -55.466719          0.000000          0.000000
     2          0.000000        -57.934620         -1.348961
     3          0.000000         -1.187919        -31.497549

CSA tensor (J. Mason, Solid State Nucl. Magn. Reson. 2, 285 (1993))
  for chemical shielding  (including the isotropic core contribution)
  BDIR labels direction of applied magnetic field (i.e. B0)
  For BDIR==1, B0 along x-axis, etc.
  Induced field listed along cartesian directions for each BDIR
 ------------------------------------------------------------------------------------------
                 EXCLUDING G=0 CONTRIBUTION              INCLUDING G=0 CONTRIBUTION
 ------------------------------------------------------------------------------------------
  ion  BDIR            X           Y           Z                X           Y           Z
          (   iso_shield        span        skew ) (   iso_shield        span        skew )
 ------------------------------------------------------------------------------------------
    1     1     569.9953      0.0000      0.0000         581.3249      0.0000      0.0000
          2       0.0000    566.6624      1.3194           0.0000    578.3071      1.5584
          3       0.0000      1.5612    564.5461           0.0000      1.7084    572.2732
          (     567.0679      6.1783     -0.1571 ) (     577.3018      9.4654     -0.4498 )
    2     1    4297.0089     -0.0000      0.0000        4308.3384     -0.0000      0.0000
          2      -0.0000   4263.2011      6.7168          -0.0000   4274.8458      6.9558
          3       0.0000      3.6922   4172.9036           0.0000      3.8394   4180.6307
          (    4244.3712    124.4043     -0.4613 ) (    4254.6050    128.0159     -0.4816 )
    3     1    4297.0089     -0.0000      0.0000        4308.3384     -0.0000      0.0000
          2      -0.0000   4263.2011      6.7168          -0.0000   4274.8458      6.9558
          3       0.0000      3.6922   4172.9036           0.0000      3.8394   4180.6307
          (    4244.3712    124.4043     -0.4613 ) (    4254.6050    128.0159     -0.4816 )
```

The susceptibility's mean is -48.3. For a cell of 103.2 Å³ that is -0.777×10⁻⁶ by volume, so the sample's own field adds −(8π/3) × (-0.777) = 6.51 ppm. Atom 1's tensor without that term has the diagonal 570.00, 566.66, 564.55, whose mean is 567.07. With the term, and averaged over like atoms, Mg1 has 573.58 ppm. Like atoms differ by at most 0.00 ppm before they are averaged.

| Site | σ₁₁ | σ₂₂ | σ₃₃ | Isotropic |
| --- | --- | --- | --- | --- |
| Mg1 | 568.8 | 576.0 | 576.0 | 573.6 |
| I1 | 4177.1 | 4287.7 | 4287.7 | 4250.9 |

| Site | Atoms | Isotropic shielding (ppm) | Span (ppm) | Skew |
| --- | --- | --- | --- | --- |
| Mg1 | 1 | 573.3 ± 0.2 | 3.8 ± 3.4 | -1.00 |
| I1 | 2 | 4232.3 ± 18.6 | 104.4 ± 6.2 | -1.00 |

### Hg, a competing phase

It has no shieldings, since it has next to no gap in r²SCAN.

### Shifts

Mg's mean shielding in MgTl4I6 is 561.5 ppm, so Mg1 has a shift of 561.5 − (508.1) = +53.5 ppm. The others follow in the same way.

| Element | Reference | Its mean shielding (ppm) |
| --- | --- | --- |
| Mg | MgTl4I6 | 561.5 |
| Rb | RbMgI3 | 3139.8 |
| I | Tl4HgI6 | 4034.3 |
| Hg | Tl4HgI6 | 7693.1 |
| Tl | Tl4HgI6 | 9479.1 |

| Phase | Site | Reference | Shift (ppm) |
| --- | --- | --- | --- |
| F1-1 | Mg1 | MgTl4I6 | +53.5 ± 16.8 |
| F1-1 | Mg2 | MgTl4I6 | +45.4 ± 11.5 |
| F1-2 | Mg1 | MgTl4I6 | +53.5 ± 14.7 |
| F1-2 | Mg2 | MgTl4I6 | +44.8 ± 9.8 |
| F1-2 | Mg3 | MgTl4I6 | +53.3 ± 14.7 |
| F1-2 | Mg4 | MgTl4I6 | +44.8 ± 9.8 |
| RbMgI3 | Mg1 | MgTl4I6 | -10.2 ± 0.4 |
| MgI2 | Mg1 | MgTl4I6 | -11.8 ± <0.1 |
| F1-1 | Rb1 | RbMgI3 | -82.5 ± 83.5 |
| F1-1 | Rb2 | RbMgI3 | -55.6 ± 63.6 |
| F1-2 | Rb1 | RbMgI3 | -87.9 ± 67.2 |
| F1-2 | Rb2 | RbMgI3 | -53.6 ± 3.0 |
| F1-1 | I1 | Tl4HgI6 | -453.6 ± 2264.9 |
| F1-1 | I2 | Tl4HgI6 | -689.3 ± 467.1 |
| F1-1 | I3 | Tl4HgI6 | -598.1 ± 338.4 |
| F1-1 | I4 | Tl4HgI6 | -617.5 ± 1573.8 |
| F1-1 | I5 | Tl4HgI6 | -214.2 ± 955.5 |
| F1-1 | I6 | Tl4HgI6 | +30.8 ± 2045.5 |
| F1-1 | I7 | Tl4HgI6 | -580.6 ± 305.3 |
| F1-1 | I8 | Tl4HgI6 | -683.4 ± 471.7 |
| F1-1 | I9 | Tl4HgI6 | -534.4 ± 1486.0 |
| F1-1 | I10 | Tl4HgI6 | -594.7 ± 2297.5 |
| F1-2 | I1 | Tl4HgI6 | -488.1 ± 1673.6 |
| F1-2 | I2 | Tl4HgI6 | -719.1 ± 131.5 |
| F1-2 | I3 | Tl4HgI6 | -710.8 ± 360.1 |
| F1-2 | I4 | Tl4HgI6 | -599.1 ± 1829.7 |
| F1-2 | I5 | Tl4HgI6 | -305.9 ± 981.7 |
| F1-2 | I6 | Tl4HgI6 | +48.7 ± 1776.8 |
| F1-2 | I7 | Tl4HgI6 | -306.6 ± 998.8 |
| F1-2 | I8 | Tl4HgI6 | +57.3 ± 1784.3 |
| F1-2 | I9 | Tl4HgI6 | -691.8 ± 441.5 |
| F1-2 | I10 | Tl4HgI6 | -725.3 ± 162.3 |
| F1-2 | I11 | Tl4HgI6 | -692.7 ± 444.0 |
| F1-2 | I12 | Tl4HgI6 | -723.0 ± 161.7 |
| F1-2 | I13 | Tl4HgI6 | -717.5 ± 134.6 |
| F1-2 | I14 | Tl4HgI6 | -513.7 ± 1643.5 |
| F1-2 | I15 | Tl4HgI6 | -611.5 ± 1694.7 |
| F1-2 | I16 | Tl4HgI6 | -711.3 ± 365.0 |
| F1-2 | I17 | Tl4HgI6 | -488.4 ± 1673.7 |
| F1-2 | I18 | Tl4HgI6 | -596.8 ± 1831.3 |
| F1-2 | I19 | Tl4HgI6 | -612.5 ± 1695.1 |
| F1-2 | I20 | Tl4HgI6 | -511.5 ± 1642.5 |
| Tl4HgI6 | I1 | Tl4HgI6 | -217.1 ± 3.1 |
| Tl4HgI6 | I2 | Tl4HgI6 | +434.3 ± 6.3 |
| MgTl4I6 | I1 | Tl4HgI6 | -404.6 ± 44.0 |
| MgTl4I6 | I2 | Tl4HgI6 | -226.0 ± 33.0 |
| RbMgI3 | I1 | Tl4HgI6 | -547.9 ± 26.6 |
| RbMgI3 | I2 | Tl4HgI6 | -376.4 ± 24.5 |
| RbMgI3 | I3 | Tl4HgI6 | -156.5 ± 23.5 |
| MgI2 | I1 | Tl4HgI6 | -197.9 ± 21.8 |
| F1-1 | Hg1 | Tl4HgI6 | -485.2 ± 710.2 |
| F1-2 | Hg1 | Tl4HgI6 | -522.0 ± 517.0 |
| F1-2 | Hg2 | Tl4HgI6 | -522.7 ± 515.6 |
| F1-1 | Tl1 | Tl4HgI6 | +83.1 ± 10.0 |
| F1-1 | Tl2 | Tl4HgI6 | +37.6 ± 15.0 |
| F1-1 | Tl3 | Tl4HgI6 | -320.6 ± 76.4 |
| F1-1 | Tl4 | Tl4HgI6 | +19.3 ± 54.6 |
| F1-1 | Tl5 | Tl4HgI6 | -64.5 ± 66.2 |
| F1-1 | Tl6 | Tl4HgI6 | -89.4 ± 36.3 |
| F1-2 | Tl1 | Tl4HgI6 | -404.7 ± 45.8 |
| F1-2 | Tl2 | Tl4HgI6 | +93.0 ± 12.1 |
| F1-2 | Tl3 | Tl4HgI6 | +51.5 ± 19.6 |
| F1-2 | Tl4 | Tl4HgI6 | +93.1 ± 12.9 |
| F1-2 | Tl5 | Tl4HgI6 | +53.6 ± 19.9 |
| F1-2 | Tl6 | Tl4HgI6 | +15.2 ± 105.8 |
| F1-2 | Tl7 | Tl4HgI6 | -47.4 ± 68.3 |
| F1-2 | Tl8 | Tl4HgI6 | -85.3 ± 99.1 |
| MgTl4I6 | Tl1 | Tl4HgI6 | +78.5 ± 2.7 |

### Pictures

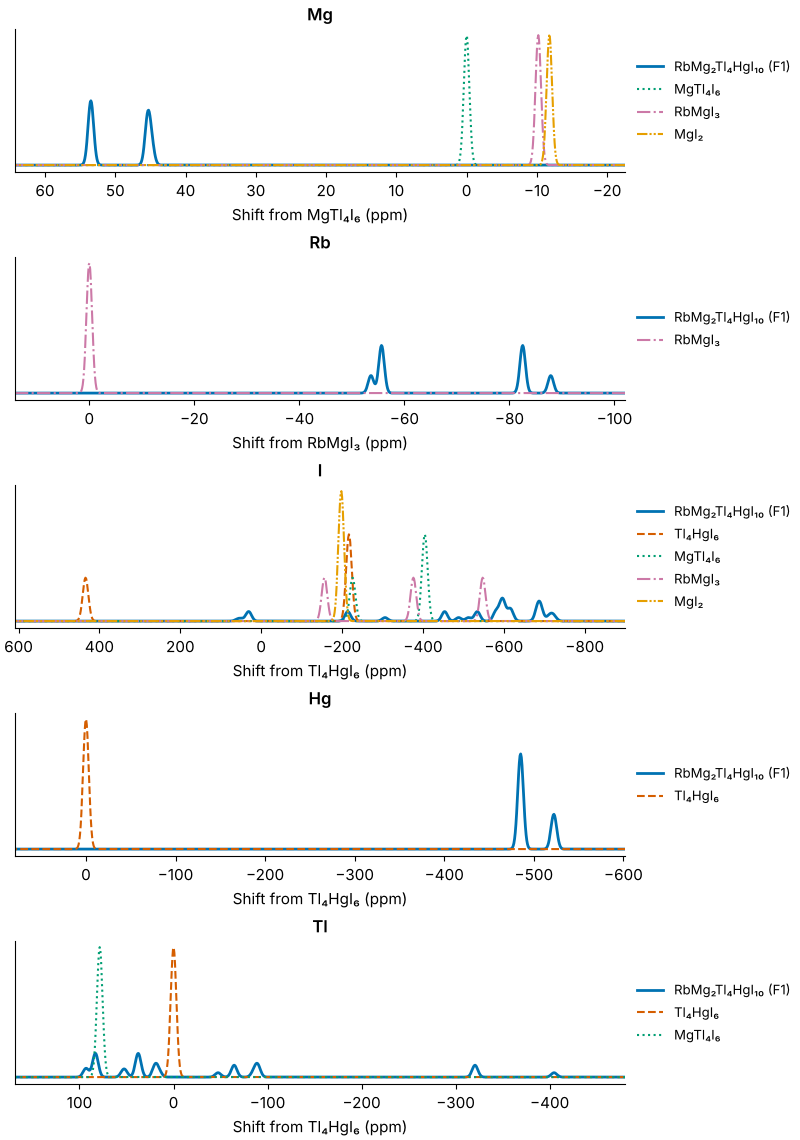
The isotropic NMR lines of RbMg2Tl4HgI10 (F1) and of its competing phases, as fast spinning would leave them, in r²SCAN-L. Areas follow the numbers of atoms. The widths are only for drawing, and quadrupolar shifts and broadening are left out.

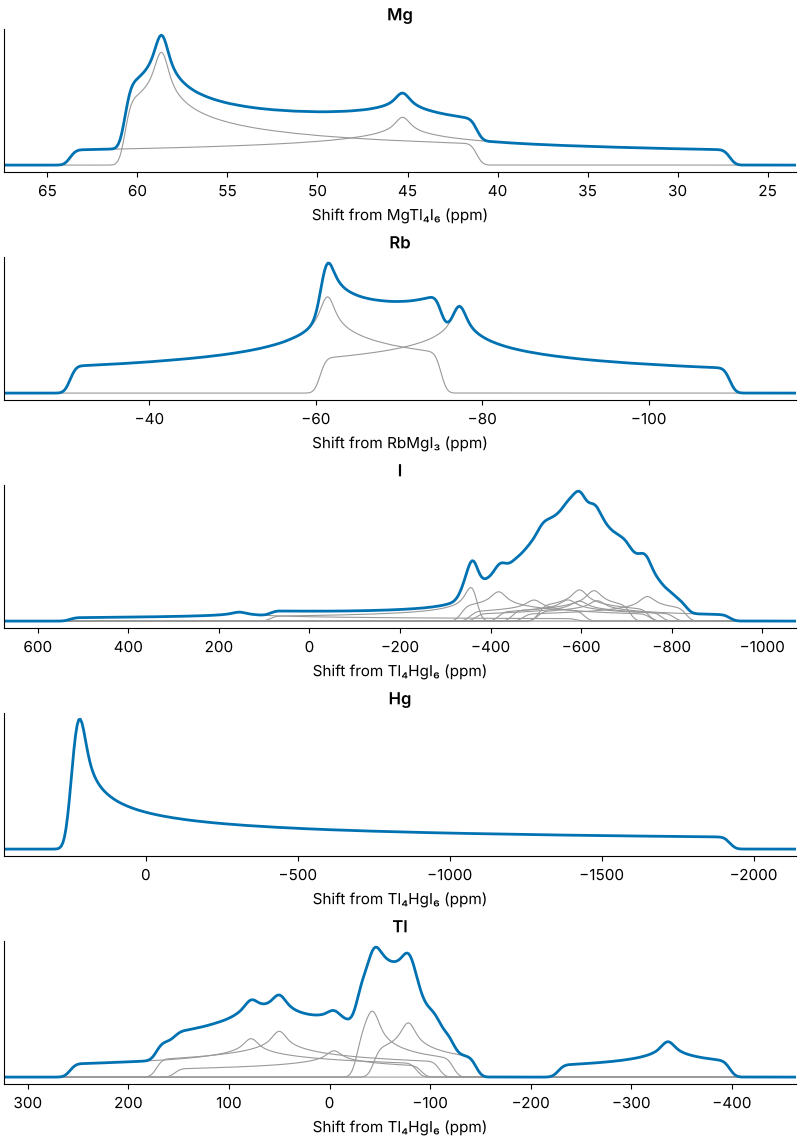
The lines of a powder of RbMg2Tl4HgI10 (F1-1) at rest, from the shieldings' anisotropy alone. Thick lines are the sums, and thin ones single sites. Quadrupolar and dipolar broadening are left out.


Each is the whole time from the start to the converged result. Like runs can differ several times over from one machine to another.

```
```

## Field gradients at the nuclei of RbMg2Tl4HgI10, polymorph F1

A nucleus with a spin above 1/2 isn't spherical, so its energy depends on its direction in the gradient of the electric field at its site. That gradient is a traceless tensor, zero at a cubic site, and comes mostly from the atom's own p and d electrons close to the nucleus. It is therefore a sensitive mark of how a site is bonded. Its principal values are ordered so that |Vxx| ≤ |Vyy| ≤ |Vzz|, and it is described by Vzz and the asymmetry η = |Vxx − Vyy|/|Vzz|. The sign of Vzz means little where η is near 1.

VASP finds the tensor from the all-electron density that the PAW method rebuilds inside each atom. The structures are held as they were relaxed in r²SCAN+rVV10, and the dispersion term, which hardly touches the density, is left out here. Each run is made in r²SCAN and again in LAK, a meta-GGA of another design, and the difference is the error bar. Each functional has its own zero of total energy, so the two energies can't be compared. The bar shows how far a value hangs on the functional, and leaves out the error of the structure, vibrations and spin–orbit coupling. Like atoms' values are averaged. A gradient under 0.005×10²¹ V/m² is within the numerical noise, and gets no η or coupling. 

The coupling C_Q = eQVzz/h sets the levels of H = h C_Q [3Iz² − I(I + 1) + η(Ix² − Iy²)]/(4I(2I − 1)), whose transitions in no magnetic field are the lines of quadrupole resonance. Nuclear constants, which are inputs: ²⁵Mg, spin 5/2, Q = 199 mb; ⁸⁷Rb, spin 3/2, Q = 133.5 mb; ¹²⁷I, spin 5/2, Q = -688 mb; ²⁰¹Hg, spin 3/2, Q = 387 mb. The usual NMR nuclei of Tl have no quadrupole moment, so their gradients split no NMR line.

Orderings of polymorph F1: F1-1, P2, 36 atoms, standing for orderings with 72% of the polymorph's weight at 300 K; F1-2, P1, 36 atoms, standing for orderings with 27% of the polymorph's weight at 300 K. Taken as metals: Hg. Within 0.1 Å F1-2 has the symmetry P2, so small splittings between sites which that makes alike may be left over from the relaxation.

For reference, Tl4HgI6, MgTl4I6, RbMgI3, MgI2 and Hg are relaxed in the same way and put through the same calculation. They made up the lowest mixture of competing phases at 0 K in the learned potential of the structure search. DFT may favour another mixture, so a sample that split could hold other phases, with other spectra.

### RbMg2Tl4HgI10, polymorph F1, ordering F1-1

Within 0.02 Å its space group is P2, and its cell of 36 atoms has these vectors in Å, which fix x, y and z: a₁ = (10.5151, -0.0308, -0.0001); a₂ = (2.5294, 10.2237, -0.0009); a₃ = (0.0001, 0.0022, 13.0566). Each atom's number in VASP's tables for this cell (a supercell has its own), its site and its fractional coordinates are:

(This output is printed above, under “NMR shieldings of RbMg2Tl4HgI10, polymorph F1”.)

(This table is printed above, under “NMR shieldings of RbMg2Tl4HgI10, polymorph F1”.)

The main run is in r²SCAN, on a 3×3×2 mesh of k-points. Its settings, its last cycles and its gradients are:

```
ENCUT = 600
LASPH = True
EDIFF = 7.2e-06
ISMEAR = 0
SIGMA = 0.03
METAGGA = R2SCAN
LEFG = True

       N       E                     dE             d eps       ncg     rms          rms(c)
DAV:   7    -0.115480275746E+04   -0.54131E-05   -0.44007E-04  7920   0.108E-01    0.113E-01
DAV:   8    -0.115480275535E+04    0.21090E-05   -0.15816E-04  7155   0.415E-02    0.376E-02
DAV:   9    -0.115480274994E+04    0.54092E-05   -0.33630E-05  5295   0.255E-02
   1 F= -.11548027E+04 E0= -.11548027E+04  d E =-.480278E-41

Electric field gradients (V/A^2)
---------------------------------------------------------------------
 ion       V_xx      V_yy      V_zz      V_xy      V_xz      V_yz
---------------------------------------------------------------------
   1      -0.939     0.510     0.429    -5.965     2.063     4.459
   2      -3.891    -1.049     4.939    -2.578     3.486    -0.345
   3      -0.917     0.491     0.426    -5.967    -2.117    -4.442
   4      -3.889    -1.052     4.940    -2.581    -3.446     0.284
   5      -3.040    -0.770     3.810    -1.210     0.083     0.012
   6       3.382     2.331    -5.713     0.924    -0.060    -0.050
   7     -13.548   -14.839    28.387    19.394   -72.461   -70.472
   8    -125.138   210.018   -84.880    16.935    66.454    -2.505
   9     -84.866   170.832   -85.965    23.109     9.357    14.951
  10     -17.047   -44.299    61.346    84.781    92.467    77.010
  11     -71.471   -23.022    94.493   -91.732   -20.228    24.911
  12     221.350    -3.062  -218.288   359.861     4.395   -23.960
  13     -71.915   -23.120    95.036   -92.030    20.022   -24.830
  14     223.522    -5.205  -218.318   359.553    -4.483    23.590
  15     189.047  -109.291   -79.755   -71.118   -24.451   -55.911
  16     171.936   -84.912   -87.024   -36.899    -2.858    -7.949
  17     189.314  -109.090   -80.224   -70.929    24.179    56.458
  18     171.778   -84.853   -86.926   -36.981     2.891     7.953
  19    -125.281   210.153   -84.872    17.317   -66.573     2.973
  20      -8.832   -58.100    66.932    67.765   -86.288   -63.616
  21     -16.280   -26.863    43.143    41.770   124.199    74.820
  22     -85.068   170.774   -85.706    23.521    -9.548   -15.432
  23     -12.858   -15.810    28.668    19.757    72.422    70.591
  24     -16.701   -44.776    61.477    84.598   -92.508   -76.948
  25     -15.969   -27.156    43.124    41.332  -124.144   -74.835
  26      -8.911   -58.194    67.106    67.806    86.200    63.762
  27    -251.346   -38.240   289.587  -432.707    -8.554     6.460
  28    -250.316   -39.185   289.501  -432.790     8.849    -6.421
  29      29.435    26.299   -55.735    10.882   -22.146    21.871
  30      25.825    22.961   -48.786     6.187    -8.360    20.211
  31      29.486    26.254   -55.740    11.000    22.334   -21.889
  32      25.593    22.925   -48.518     6.147     8.179   -20.095
  33      16.389    -3.985   -12.405    27.999     0.005    -0.023
  34      -3.588   -21.254    24.841    71.530     0.088    -0.046
  35       3.625   -23.453    19.828    37.746     0.108    -0.036
  36       3.414   -39.445    36.031    31.158     0.204    -0.252
```

For an error bar it is repeated in LAK, on a 3×3×2 mesh of k-points. Its settings, its last cycles and its gradients are:

```
ENCUT = 600
LASPH = True
EDIFF = 7.2e-06
ISMEAR = 0
SIGMA = 0.03
METAGGA = LAK
LEFG = True

       N       E                     dE             d eps       ncg     rms          rms(c)
DAV:   7     0.117488417125E+04   -0.11928E-03   -0.67010E-04  7440   0.129E-01    0.101E-01
DAV:   8     0.117488398692E+04   -0.18434E-03   -0.13186E-04  5670   0.435E-02    0.398E-02
DAV:   9     0.117488399301E+04    0.60913E-05   -0.15027E-05  4230   0.204E-02
   1 F= 0.11748840E+04 E0= 0.11748840E+04  d E =-.243605E-27

Electric field gradients (V/A^2)
---------------------------------------------------------------------
 ion       V_xx      V_yy      V_zz      V_xy      V_xz      V_yz
---------------------------------------------------------------------
   1      -0.957     0.505     0.452    -6.313     2.279     4.752
   2      -4.104    -1.218     5.322    -2.667     3.673    -0.318
   3      -0.895     0.492     0.404    -6.332    -2.342    -4.711
   4      -4.043    -1.240     5.283    -2.691    -3.650     0.247
   5      -3.084    -1.184     4.268    -0.413     0.097     0.018
   6       4.012     2.648    -6.660     1.653    -0.065    -0.059
   7     -16.282   -19.347    35.628    28.558   -83.475   -82.787
   8    -124.556   207.212   -82.657    15.381    53.183    -2.696
   9     -88.474   175.949   -87.475    23.759     4.947    18.703
  10     -19.160   -42.046    61.206    78.042    95.330    79.221
  11     -60.842   -20.766    81.608   -75.668   -19.599    24.115
  12     225.042     0.147  -225.190   359.609     0.501   -19.411
  13     -61.280   -20.875    82.155   -75.948    19.399   -24.039
  14     227.212    -1.982  -225.230   359.324    -0.558    19.021
  15     189.682  -106.902   -82.780   -70.758   -25.358   -42.112
  16     173.864   -90.516   -83.348   -39.295    -1.409    -4.724
  17     189.812  -106.687   -83.125   -70.504    25.043    42.632
  18     173.551   -90.381   -83.170   -39.319     1.440     4.722
  19    -124.724   207.429   -82.706    15.798   -53.286     3.202
  20      -9.755   -57.100    66.855    62.378   -90.981   -67.071
  21     -14.591   -31.485    46.076    44.758   129.869    75.540
  22     -88.637   175.909   -87.273    24.204    -5.148   -19.169
  23     -15.619   -20.237    35.856    28.901    83.484    82.876
  24     -18.794   -42.516    61.310    77.830   -95.327   -79.128
  25     -14.346   -31.764    46.110    44.360  -129.823   -75.511
  26      -9.863   -57.171    67.034    62.423    90.898    67.238
  27    -260.026   -40.399   300.426  -447.477    -7.879     6.143
  28    -258.969   -41.331   300.300  -447.568     8.174    -6.079
  29      29.965    26.890   -56.855     9.794   -22.285    23.027
  30      25.888    23.575   -49.463     4.862    -8.943    20.272
  31      30.009    26.853   -56.862     9.895    22.471   -23.056
  32      25.645    23.533   -49.178     4.816     8.754   -20.153
  33      14.729    -3.714   -11.015    25.499     0.005    -0.021
  34      -3.926   -22.012    25.938    70.375     0.086    -0.046
  35       2.937   -23.464    20.526    37.140     0.107    -0.037
  36       4.059   -37.842    33.783    30.483     0.195    -0.244
```

At I6, atom 12 of the table, the tensor's principal values are -210.23, -276.20 and 486.43 V/Å². As 1 V/Å² is 10²⁰ V/m², Vzz = 48.643×10²¹ V/m², and η = |-21.023 − (-27.620)|/48.643 = 0.14. Its coupling is C_Q = eQVzz/h = 0.02418 × (-688) × (48.643) = -809.218 MHz.

| Site | Atoms | Vzz (10²¹ V/m²) | η |
| --- | --- | --- | --- |
| Mg1 | 2 | -0.856 ± 0.057 | 0.55 ± 0.02 |
| Mg2 | 2 | +0.633 ± 0.041 | 0.95 ± 0.03 |
| Rb1 | 1 | +0.381 ± 0.046 | 0.87 ± 0.39 |
| Rb2 | 1 | -0.571 ± 0.095 | 0.37 ± 0.16 |
| I1 | 2 | +11.870 ± 2.287 | 0.43 ± 0.09 |
| I2 | 2 | +21.096 ± 0.291 | 0.66 ± 0.11 |
| I3 | 2 | +17.390 ± 0.559 | 0.09 ± 0.05 |
| I4 | 2 | +17.863 ± 0.017 | 0.30 ± 0.08 |
| I5 | 2 | -14.243 ± 2.305 | 0.56 ± 0.08 |
| I6 | 2 | +48.643 ± 0.331 | 0.14 ± 0.03 |
| I7 | 2 | +20.569 ± 0.084 | 0.62 ± 0.13 |
| I8 | 2 | +17.708 ± 0.236 | 0.10 ± <0.01 |
| I9 | 2 | +16.095 ± 0.342 | 0.31 ± 0.09 |
| I10 | 2 | +17.637 ± 0.782 | 0.33 ± 0.03 |
| Hg1 | 2 | -59.034 ± 2.053 | 0.04 ± <0.01 |
| Tl1 | 2 | -6.729 ± 0.139 | 0.16 ± 0.04 |
| Tl2 | 2 | -5.507 ± 0.066 | 0.14 ± 0.05 |
| Tl3 | 1 | +3.600 ± 0.337 | 0.31 ± 0.01 |
| Tl4 | 1 | -8.449 ± 0.057 | 0.41 ± 0.03 |
| Tl5 | 1 | -5.001 ± 0.034 | 0.21 ± 0.03 |
| Tl6 | 1 | -5.583 ± 0.195 | 0.29 ± 0.04 |

| Site | Nucleus | C_Q (MHz) | Lines with no applied or hyperfine field (MHz) |
| --- | --- | --- | --- |
| Mg1 | ²⁵Mg | -4.12 ± 0.27 | 0.79, 1.17 |
| Mg2 | ²⁵Mg | +3.04 ± 0.20 | 0.78, 0.81 |
| Rb1 | ⁸⁷Rb | +1.23 ± 0.15 | 0.69 |
| Rb2 | ⁸⁷Rb | -1.84 ± 0.31 | 0.94 |
| I1 | ¹²⁷I | -197.5 ± 38.0 | 35.1, 57.3 |
| I2 | ¹²⁷I | -350.9 ± 4.8 | 73.3, 98.2 |
| I3 | ¹²⁷I | -289.3 ± 9.3 | 43.8, 86.6 |
| I4 | ¹²⁷I | -297.2 ± 0.3 | 48.9, 87.6 |
| I5 | ¹²⁷I | +236.9 ± 38.3 | 46.0, 67.4 |
| I6 | ¹²⁷I | -809.2 ± 5.5 | 123.8, 241.9 |
| I7 | ¹²⁷I | -342.2 ± 1.4 | 69.6, 96.3 |
| I8 | ¹²⁷I | -294.6 ± 3.9 | 44.6, 88.2 |
| I9 | ¹²⁷I | -267.7 ± 5.7 | 44.3, 78.8 |
| I10 | ¹²⁷I | -293.4 ± 13.0 | 48.9, 86.2 |
| Hg1 | ²⁰¹Hg | -552.4 ± 19.2 | 276.3 |

### RbMg2Tl4HgI10, polymorph F1, ordering F1-2

Within 0.02 Å its space group is P1, and its cell of 36 atoms has these vectors in Å, which fix x, y and z: a₁ = (10.4910, 0.0297, 0.0003); a₂ = (-2.5046, 10.2202, 0.0001); a₃ = (-0.0004, -0.0013, 13.0450). Each atom's number in VASP's tables for this cell (a supercell has its own), its site and its fractional coordinates are:

```
  1 Mg1   0.00668 0.96551 0.23248
  2 Mg2   0.00728 0.96721 0.74184
  3 Mg3   0.52204 0.46944 0.23246
  4 Mg4   0.52144 0.46780 0.74186
  5 Rb1   0.26433 0.21748 0.48961
  6 Rb2   0.26429 0.21749 0.98646
  7 I1    0.91035 0.08096 0.07515
  8 I2    0.45807 0.20278 0.74149
  9 I3    0.57226 0.73554 0.24542
 10 I4    0.10584 0.85989 0.57643
 11 I5    0.02409 0.46037 0.48697
 12 I6    0.00936 0.47519 0.98670
 13 I7    0.50515 0.97403 0.48701
 14 I8    0.51921 0.95975 0.98683
 15 I9    0.74215 0.90501 0.72754
 16 I10   0.27572 0.02336 0.23213
 17 I11   0.78648 0.53054 0.72708
 18 I12   0.25296 0.41168 0.23196
 19 I13   0.07066 0.23224 0.74160
 20 I14   0.62381 0.37171 0.40005
 21 I15   0.40253 0.56558 0.89872
 22 I16   0.95622 0.69940 0.24563
 23 I17   0.61820 0.35385 0.07510
 24 I18   0.42257 0.57501 0.57652
 25 I19   0.12608 0.86943 0.89874
 26 I20   0.90487 0.06344 0.39999
 27 Hg1   0.68814 0.79837 0.98662
 28 Hg2   0.84035 0.63646 0.98668
 29 Tl1   0.76311 0.71870 0.49354
 30 Tl2   0.40290 0.86265 0.72171
 31 Tl3   0.62162 0.07959 0.25009
 32 Tl4   0.12542 0.57233 0.72178
 33 Tl5   0.90705 0.35554 0.25024
 34 Tl6   0.26406 0.71729 0.38650
 35 Tl7   0.26421 0.71747 0.09661
 36 Tl8   0.76444 0.21772 0.60771
```

(This table is printed above, under “NMR shieldings of RbMg2Tl4HgI10, polymorph F1”.)

The main run is in r²SCAN, on a 3×3×2 mesh of k-points. Its settings, its last cycles and its gradients are:

```
ENCUT = 600
LASPH = True
EDIFF = 7.2e-06
ISMEAR = 0
SIGMA = 0.03
METAGGA = R2SCAN
LEFG = True

       N       E                     dE             d eps       ncg     rms          rms(c)
DAV:   8    -0.115474721079E+04    0.27843E-04   -0.21106E-04  7500   0.476E-02    0.885E-02
DAV:   9    -0.115474720118E+04    0.96094E-05   -0.82772E-05  7020   0.454E-02    0.512E-02
DAV:  10    -0.115474720323E+04   -0.20493E-05   -0.20918E-05  4515   0.186E-02
   1 F= -.11547472E+04 E0= -.11547472E+04  d E =-.126841E-38

Electric field gradients (V/A^2)
---------------------------------------------------------------------
 ion       V_xx      V_yy      V_zz      V_xy      V_xz      V_yz
---------------------------------------------------------------------
   1      -0.340    -0.112     0.452     6.038    -1.628     4.267
   2      -3.477    -1.376     4.854     2.616    -3.442    -0.597
   3      -0.357    -0.092     0.449     6.079     1.625    -4.263
   4      -3.482    -1.402     4.884     2.583     3.501     0.562
   5      -4.413     1.786     2.627     6.212    -0.013    -0.034
   6       6.794     1.495    -8.290   -12.922    -0.047    -0.049
   7     -37.523     0.131    37.392   -31.987    86.026   -60.339
   8    -115.355   224.735  -109.380   -11.257   -39.164    -5.123
   9     -91.420   163.955   -72.535   -26.197     4.804    12.509
  10       1.798   -52.632    50.833   -65.229   -79.736    87.605
  11     -72.268   -22.518    94.786    91.065    26.369    34.860
  12     219.000    -1.693  -217.307  -357.457    -3.192   -11.309
  13     -70.484   -22.629    93.113    88.323   -26.795   -35.391
  14     218.600    -1.278  -217.322  -357.484     2.710    12.000
  15     174.914  -115.626   -59.288    65.768    16.835   -20.335
  16     176.287   -74.377  -101.909    41.867    -6.892    10.852
  17     175.604  -114.678   -60.926    65.945   -17.394    20.465
  18     176.349   -74.223  -102.126    41.382     7.213   -10.599
  19    -115.211   224.653  -109.443   -11.781    39.312     5.549
  20     -21.764   -36.686    58.450   -63.254    91.192   -54.351
  21       3.139   -60.122    56.983   -48.262  -116.325    91.633
  22     -90.840   164.485   -73.645   -26.151    -4.092   -12.556
  23     -38.150     0.488    37.662   -31.883   -85.945    60.245
  24       1.987   -52.278    50.291   -64.159    79.247   -87.652
  25       2.653   -60.128    57.474   -48.290   116.173   -91.636
  26     -22.170   -35.779    57.949   -62.631   -91.437    53.615
  27    -246.804   -47.805   294.609   420.510    -2.901    -4.523
  28    -247.252   -47.727   294.979   420.745     3.104     4.625
  29      15.757     4.571   -20.328   -19.663     0.203     0.045
  30      28.290    31.068   -59.357   -13.092    28.141    26.898
  31      29.734    21.969   -51.703    -7.009    13.955    29.063
  32      28.241    30.990   -59.231   -13.052   -27.668   -26.896
  33      29.817    22.166   -51.983    -7.165   -14.447   -29.199
  34      -1.223   -22.985    24.208   -64.434     0.161     0.519
  35       7.702   -25.859    18.157   -39.207    -0.105     0.089
  36      -5.993   -29.965    35.957   -28.966     0.232     0.117
```

For an error bar it is repeated in LAK, on a 3×3×2 mesh of k-points. Its settings, its last cycles and its gradients are:

```
ENCUT = 600
LASPH = True
EDIFF = 7.2e-06
ISMEAR = 0
SIGMA = 0.03
METAGGA = LAK
LEFG = True

       N       E                     dE             d eps       ncg     rms          rms(c)
DAV:  11     0.117499095711E+04   -0.31464E-04   -0.75182E-05  4470   0.223E-02    0.507E-02
DAV:  12     0.117499094966E+04   -0.74504E-05   -0.12756E-05  3480   0.161E-02    0.490E-02
DAV:  13     0.117499094333E+04   -0.63280E-05   -0.47977E-06  3465   0.117E-02
   1 F= 0.11749909E+04 E0= 0.11749909E+04  d E =-.458646E-24

Electric field gradients (V/A^2)
---------------------------------------------------------------------
 ion       V_xx      V_yy      V_zz      V_xy      V_xz      V_yz
---------------------------------------------------------------------
   1      -0.344    -0.060     0.404     6.381    -1.832     4.556
   2      -3.751    -1.430     5.180     2.725    -3.611    -0.613
   3      -0.355    -0.055     0.409     6.408     1.807    -4.554
   4      -3.671    -1.499     5.169     2.672     3.664     0.560
   5      -4.488     1.865     2.623     6.066    -0.007    -0.037
   6       7.217     1.521    -8.738   -13.828    -0.054    -0.054
   7     -36.560    -6.316    42.876   -38.416    93.304   -74.795
   8    -115.880   218.864  -102.985    -9.913   -29.824    -5.660
   9     -94.522   171.797   -77.276   -27.293     5.754    15.724
  10      -4.654   -48.192    52.846   -62.071   -85.374    88.822
  11     -62.629   -20.337    82.965    76.587    25.578    33.738
  12     222.593     1.552  -224.145  -357.400     0.357    -7.308
  13     -61.027   -20.457    81.484    74.137   -25.982   -34.240
  14     222.184     1.980  -224.164  -357.432    -0.823     7.996
  15     178.467  -113.451   -65.015    66.628    19.199   -12.244
  16     175.321   -80.436   -94.885    44.029    -8.079    10.411
  17     178.922  -112.571   -66.350    66.815   -19.826    12.369
  18     175.420   -80.295   -95.125    43.526     8.413   -10.157
  19    -115.660   218.700  -103.040   -10.445    29.978     6.085
  20     -19.724   -40.230    59.954   -58.962    95.283   -60.665
  21       1.213   -58.829    57.616   -50.085  -123.193    88.651
  22     -94.053   172.218   -78.166   -27.193    -5.125   -15.859
  23     -37.191    -6.022    43.213   -38.316   -93.218    74.728
  24      -4.474   -47.898    52.372   -61.197    84.915   -88.779
  25       0.720   -58.836    58.116   -50.080   123.042   -88.696
  26     -20.067   -39.469    59.537   -58.526   -95.481    60.014
  27    -255.009   -49.728   304.737   435.425    -2.816    -3.708
  28    -255.455   -49.606   305.061   435.650     3.027     3.810
  29      14.822     4.350   -19.172   -17.745     0.224     0.016
  30      28.825    31.797   -60.622   -11.871    28.160    27.790
  31      29.889    22.775   -52.663    -5.578    14.270    28.963
  32      28.766    31.708   -60.474   -11.850   -27.703   -27.783
  33      29.995    22.984   -52.979    -5.726   -14.752   -29.103
  34      -1.728   -23.461    25.189   -63.491     0.175     0.530
  35       6.777   -25.866    19.089   -38.567    -0.103     0.085
  36      -4.932   -28.683    33.615   -28.492     0.223     0.110
```

At I6, atom 12 of the table, the tensor's principal values are -214.94, -267.84 and 482.78 V/Å². As 1 V/Å² is 10²⁰ V/m², Vzz = 48.278×10²¹ V/m², and η = |-21.494 − (-26.784)|/48.278 = 0.11. Its coupling is C_Q = eQVzz/h = 0.02418 × (-688) × (48.278) = -803.141 MHz.

| Site | Atoms | Vzz (10²¹ V/m²) | η |
| --- | --- | --- | --- |
| Mg1 | 1 | -0.829 ± 0.054 | 0.58 ± 0.01 |
| Mg2 | 1 | +0.638 ± 0.037 | 0.85 ± <0.01 |
| Mg3 | 1 | -0.832 ± 0.052 | 0.59 ± 0.01 |
| Mg4 | 1 | +0.643 ± 0.033 | 0.84 ± 0.01 |
| Rb1 | 1 | -0.826 ± 0.010 | 0.36 ± 0.01 |
| Rb2 | 1 | +1.734 ± 0.115 | 0.04 ± 0.01 |
| I1 | 1 | +12.954 ± 1.995 | 0.46 ± 0.12 |
| I2 | 1 | +22.515 ± 0.592 | 0.35 ± 0.07 |
| I3 | 1 | +16.721 ± 0.825 | 0.14 ± 0.01 |
| I4 | 1 | +16.464 ± 0.375 | 0.31 ± 0.09 |
| I5 | 1 | -14.179 ± 2.086 | 0.70 ± 0.09 |
| I6 | 1 | +48.278 ± 0.342 | 0.11 ± 0.03 |
| I7 | 1 | -13.806 ± 2.046 | 0.73 ± 0.09 |
| I8 | 1 | +48.270 ± 0.343 | 0.11 ± 0.03 |
| I9 | 1 | +18.971 ± 0.426 | 0.44 ± 0.08 |
| I10 | 1 | +18.318 ± 0.036 | 0.17 ± 0.04 |
| I11 | 1 | +19.053 ± 0.406 | 0.43 ± 0.08 |
| I12 | 1 | +18.311 ± 0.033 | 0.17 ± 0.04 |
| I13 | 1 | +22.511 ± 0.601 | 0.35 ± 0.07 |
| I14 | 1 | +15.232 ± 0.607 | 0.29 ± 0.10 |
| I15 | 1 | +19.093 ± 0.473 | 0.20 ± 0.04 |
| I16 | 1 | +16.774 ± 0.814 | 0.13 ± <0.01 |
| I17 | 1 | +12.946 ± 1.999 | 0.46 ± 0.13 |
| I18 | 1 | +16.363 ± 0.383 | 0.31 ± 0.09 |
| I19 | 1 | +19.094 ± 0.473 | 0.19 ± 0.04 |
| I20 | 1 | +15.157 ± 0.621 | 0.29 ± 0.10 |
| Hg1 | 1 | -57.943 ± 2.030 | 0.03 ± <0.01 |
| Hg2 | 1 | -57.990 ± 2.027 | 0.03 ± <0.01 |
| Tl1 | 1 | +3.061 ± 0.252 | 0.33 ± 0.04 |
| Tl2 | 1 | -7.577 ± 0.125 | 0.13 ± 0.03 |
| Tl3 | 1 | -6.434 ± 0.063 | 0.06 ± 0.04 |
| Tl4 | 1 | -7.542 ± 0.125 | 0.13 ± 0.03 |
| Tl5 | 1 | -6.481 ± 0.066 | 0.06 ± 0.04 |
| Tl6 | 1 | -7.745 ± 0.044 | 0.37 ± 0.03 |
| Tl7 | 1 | -5.173 ± 0.030 | 0.30 ± 0.04 |
| Tl8 | 1 | -4.933 ± 0.165 | 0.46 ± 0.05 |

| Site | Nucleus | C_Q (MHz) | Lines with no applied or hyperfine field (MHz) |
| --- | --- | --- | --- |
| Mg1 | ²⁵Mg | -3.99 ± 0.26 | 0.79, 1.13 |
| Mg2 | ²⁵Mg | +3.07 ± 0.18 | 0.73, 0.83 |
| Mg3 | ²⁵Mg | -4.00 ± 0.25 | 0.79, 1.13 |
| Mg4 | ²⁵Mg | +3.09 ± 0.16 | 0.73, 0.84 |
| Rb1 | ⁸⁷Rb | -2.66 ± 0.03 | 1.36 |
| Rb2 | ⁸⁷Rb | +5.60 ± 0.37 | 2.80 |
| I1 | ¹²⁷I | -215.5 ± 33.2 | 39.0, 62.3 |
| I2 | ¹²⁷I | -374.6 ± 9.9 | 63.2, 109.8 |
| I3 | ¹²⁷I | -278.2 ± 13.7 | 42.7, 83.1 |
| I4 | ¹²⁷I | -273.9 ± 6.2 | 45.1, 80.7 |
| I5 | ¹²⁷I | +235.9 ± 34.7 | 50.8, 65.5 |
| I6 | ¹²⁷I | -803.1 ± 5.7 | 122.0, 240.4 |
| I7 | ¹²⁷I | +229.7 ± 34.0 | 50.5, 63.5 |
| I8 | ¹²⁷I | -803.0 ± 5.7 | 122.0, 240.3 |
| I9 | ¹²⁷I | -315.6 ± 7.1 | 56.6, 91.4 |
| I10 | ¹²⁷I | -304.7 ± 0.6 | 47.2, 90.9 |
| I11 | ¹²⁷I | -317.0 ± 6.8 | 56.4, 91.9 |
| I12 | ¹²⁷I | -304.6 ± 0.5 | 47.1, 90.8 |
| I13 | ¹²⁷I | -374.5 ± 10.0 | 63.3, 109.8 |
| I14 | ¹²⁷I | -253.4 ± 10.1 | 41.3, 74.8 |
| I15 | ¹²⁷I | -317.6 ± 7.9 | 49.6, 94.6 |
| I16 | ¹²⁷I | -279.0 ± 13.5 | 42.6, 83.4 |
| I17 | ¹²⁷I | -215.4 ± 33.3 | 39.1, 62.2 |
| I18 | ¹²⁷I | -272.2 ± 6.4 | 44.8, 80.2 |
| I19 | ¹²⁷I | -317.6 ± 7.9 | 49.6, 94.6 |
| I20 | ¹²⁷I | -252.1 ± 10.3 | 41.2, 74.4 |
| Hg1 | ²⁰¹Hg | -542.2 ± 19.0 | 271.1 |
| Hg2 | ²⁰¹Hg | -542.6 ± 19.0 | 271.4 |

### Tl4HgI6, a competing phase

Within 0.02 Å its space group is P4/mnc, and its cell of 22 atoms has these vectors in Å, which fix x, y and z: a₁ = (0.0000, 0.0000, 9.3261); a₂ = (9.3315, 0.0000, 0.0000); a₃ = (0.0000, 9.3315, 0.0000). Each atom's number in VASP's tables for this cell (a supercell has its own), its site and its fractional coordinates are:

(This output is printed above, under “NMR shieldings of RbMg2Tl4HgI10, polymorph F1”.)

(This table is printed above, under “NMR shieldings of RbMg2Tl4HgI10, polymorph F1”.)

The main run is in r²SCAN, on a 3×3×3 mesh of k-points. Its settings, its last cycles and its gradients are:

```
ENCUT = 600
LASPH = True
EDIFF = 4.4e-06
ISMEAR = 0
SIGMA = 0.03
METAGGA = R2SCAN
LEFG = True

       N       E                     dE             d eps       ncg     rms          rms(c)
DAV:   7    -0.832375377798E+03   -0.46717E-04   -0.40117E-04  2175   0.521E-02    0.607E-02
DAV:   8    -0.832375384548E+03   -0.67502E-05   -0.35076E-05  2445   0.312E-02    0.462E-02
DAV:   9    -0.832375387753E+03   -0.32052E-05   -0.10599E-05  1530   0.102E-02
   1 F= -.83237539E+03 E0= -.83237539E+03  d E =-.439206E-35

Electric field gradients (V/A^2)
---------------------------------------------------------------------
 ion       V_xx      V_yy      V_zz      V_xy      V_xz      V_yz
---------------------------------------------------------------------
   1      39.807   -25.887   -13.920    -8.025    -0.000    -0.000
   2      39.807   -25.887   -13.920    -8.025     0.000    -0.000
   3     -25.887    39.807   -13.920     8.025     0.000    -0.000
   4     -25.887    39.807   -13.920     8.025    -0.000    -0.000
   5     -25.887    39.807   -13.920    -8.025    -0.000     0.000
   6      39.807   -25.887   -13.920     8.025    -0.000     0.000
   7      39.807   -25.887   -13.920     8.025     0.000     0.000
   8     -25.887    39.807   -13.920    -8.025     0.000    -0.000
   9    -271.516  -271.516   543.032    -0.000     0.000     0.000
  10    -271.516  -271.516   543.032     0.000    -0.000     0.000
  11    -271.516  -271.516   543.032    -0.000     0.000     0.000
  12    -271.516  -271.516   543.032     0.000    -0.000     0.000
  13     213.127   213.127  -426.255    -0.000    -0.000    -0.000
  14     213.127   213.127  -426.255     0.000    -0.000    -0.000
  15       3.651     3.651    -7.303   -15.273   -18.865    18.865
  16       3.651     3.651    -7.303    15.273    18.865    18.865
  17       3.651     3.651    -7.303    15.273   -18.865   -18.865
  18       3.651     3.651    -7.303   -15.273    18.865   -18.865
  19       3.651     3.651    -7.303   -15.273   -18.865    18.865
  20       3.651     3.651    -7.303    15.273    18.865    18.865
  21       3.651     3.651    -7.303    15.273   -18.865   -18.865
  22       3.651     3.651    -7.303   -15.273    18.865   -18.865
```

For an error bar it is repeated in LAK, on a 3×3×3 mesh of k-points. Its settings, its last cycles and its gradients are:

```
ENCUT = 600
LASPH = True
EDIFF = 4.4e-06
ISMEAR = 0
SIGMA = 0.03
METAGGA = LAK
LEFG = True

       N       E                     dE             d eps       ncg     rms          rms(c)
DAV:   6     0.951153219698E+03    0.27419E-03   -0.15186E-03  2670   0.209E-01    0.881E-02
DAV:   7     0.951153192786E+03   -0.26911E-04   -0.27211E-04  2610   0.630E-02    0.545E-02
DAV:   8     0.951153188646E+03   -0.41407E-05   -0.26314E-05  2070   0.251E-02
   1 F= 0.95115319E+03 E0= 0.95115319E+03  d E =-.381486E-30

Electric field gradients (V/A^2)
---------------------------------------------------------------------
 ion       V_xx      V_yy      V_zz      V_xy      V_xz      V_yz
---------------------------------------------------------------------
   1      34.815   -22.665   -12.149    -9.084    -0.000    -0.000
   2      34.815   -22.665   -12.149    -9.084     0.000    -0.000
   3     -22.665    34.815   -12.149     9.084     0.000    -0.000
   4     -22.665    34.815   -12.149     9.084    -0.000     0.000
   5     -22.665    34.815   -12.149    -9.084    -0.000     0.000
   6      34.815   -22.665   -12.149     9.084    -0.000     0.000
   7      34.815   -22.665   -12.149     9.084     0.000     0.000
   8     -22.665    34.815   -12.149    -9.084     0.000    -0.000
   9    -280.991  -280.991   561.981    -0.000    -0.000     0.000
  10    -280.991  -280.991   561.981    -0.000    -0.000     0.000
  11    -280.991  -280.991   561.981    -0.000     0.000     0.000
  12    -280.991  -280.991   561.981     0.000    -0.000     0.000
  13     225.867   225.867  -451.734    -0.000    -0.000    -0.000
  14     225.867   225.867  -451.734     0.000    -0.000    -0.000
  15       4.464     4.464    -8.927   -15.742   -18.111    18.111
  16       4.464     4.464    -8.927    15.742    18.111    18.111
  17       4.464     4.464    -8.927    15.742   -18.111   -18.111
  18       4.464     4.464    -8.927   -15.742    18.111   -18.111
  19       4.464     4.464    -8.927   -15.742   -18.111    18.111
  20       4.464     4.464    -8.927    15.742    18.111    18.111
  21       4.464     4.464    -8.927    15.742   -18.111   -18.111
  22       4.464     4.464    -8.927   -15.742    18.111   -18.111
```

At I2, atom 9 of the table, the tensor's principal values are -271.52, -271.52 and 543.03 V/Å². As 1 V/Å² is 10²⁰ V/m², Vzz = 54.303×10²¹ V/m², and η = |-27.152 − (-27.152)|/54.303 = 0.00. Its coupling is C_Q = eQVzz/h = 0.02418 × (-688) × (54.303) = -903.375 MHz.

| Site | Atoms | Vzz (10²¹ V/m²) | η |
| --- | --- | --- | --- |
| I1 | 8 | +4.077 ± 0.456 | 0.32 ± 0.01 |
| I2 | 4 | +54.303 ± 1.895 | 0.00 ± <0.01 |
| Hg1 | 2 | -42.626 ± 2.548 | 0.00 ± <0.01 |
| Tl1 | 8 | +3.554 ± 0.043 | 0.35 ± 0.01 |

| Site | Nucleus | C_Q (MHz) | Lines with no applied or hyperfine field (MHz) |
| --- | --- | --- | --- |
| I1 | ¹²⁷I | -67.8 ± 7.6 | 11.2, 20.0 |
| I2 | ¹²⁷I | -903.4 ± 31.5 | 135.5, 271.0 |
| Hg1 | ²⁰¹Hg | -398.9 ± 23.8 | 199.4 |

### MgTl4I6, a competing phase

Within 0.02 Å its space group is P4/mnc, and its cell of 22 atoms has these vectors in Å, which fix x, y and z: a₁ = (9.0413, 0.0000, 0.0000); a₂ = (0.0000, 9.0413, 0.0000); a₃ = (0.0000, 0.0000, 9.8275). Each atom's number in VASP's tables for this cell (a supercell has its own), its site and its fractional coordinates are:

(This output is printed above, under “NMR shieldings of RbMg2Tl4HgI10, polymorph F1”.)

(This table is printed above, under “NMR shieldings of RbMg2Tl4HgI10, polymorph F1”.)

The main run is in r²SCAN, on a 3×3×3 mesh of k-points. Its settings, its last cycles and its gradients are:

```
ENCUT = 600
LASPH = True
EDIFF = 4.4e-06
ISMEAR = 0
SIGMA = 0.03
METAGGA = R2SCAN
LEFG = True

       N       E                     dE             d eps       ncg     rms          rms(c)
DAV:   6    -0.775493655585E+03    0.26914E-03   -0.85403E-04  2340   0.180E-01    0.557E-02
DAV:   7    -0.775493632713E+03    0.22872E-04   -0.16235E-04  1950   0.484E-02    0.550E-02
DAV:   8    -0.775493628872E+03    0.38405E-05   -0.75212E-06  1170   0.153E-02
   1 F= -.77549363E+03 E0= -.77549363E+03  d E =-.360059E-31

Electric field gradients (V/A^2)
---------------------------------------------------------------------
 ion       V_xx      V_yy      V_zz      V_xy      V_xz      V_yz
---------------------------------------------------------------------
   1       7.050     7.050   -14.100    -0.000     0.000     0.000
   2       7.050     7.050   -14.100     0.000    -0.000    -0.000
   3      36.549   -39.944     3.395     8.108    -0.000     0.000
   4      36.549   -39.944     3.395     8.108     0.000     0.000
   5     -39.944    36.549     3.395    -8.108     0.000     0.000
   6     -39.944    36.549     3.395    -8.108    -0.000     0.000
   7     -39.944    36.549     3.395     8.108    -0.000     0.000
   8      36.549   -39.944     3.395    -8.108    -0.000    -0.000
   9      36.549   -39.944     3.395    -8.108    -0.000    -0.000
  10     -39.944    36.549     3.395     8.108     0.000    -0.000
  11     -24.142   -24.142    48.284     0.000     0.000     0.000
  12     -24.142   -24.142    48.284    -0.000     0.000     0.000
  13     -24.142   -24.142    48.284    -0.000     0.000     0.000
  14     -24.142   -24.142    48.284     0.000    -0.000    -0.000
  15      -6.611    -6.611    13.223     6.812   -21.359    21.359
  16      -6.611    -6.611    13.223    -6.812    21.359    21.359
  17      -6.611    -6.611    13.223    -6.812   -21.359   -21.359
  18      -6.611    -6.611    13.223     6.812    21.359   -21.359
  19      -6.611    -6.611    13.223     6.812   -21.359    21.359
  20      -6.611    -6.611    13.223    -6.812    21.359    21.359
  21      -6.611    -6.611    13.223    -6.812   -21.359   -21.359
  22      -6.611    -6.611    13.223     6.812    21.359   -21.359
```

For an error bar it is repeated in LAK, on a 3×3×3 mesh of k-points. Its settings, its last cycles and its gradients are:

```
ENCUT = 600
LASPH = True
EDIFF = 4.4e-06
ISMEAR = 0
SIGMA = 0.03
METAGGA = LAK
LEFG = True

       N       E                     dE             d eps       ncg     rms          rms(c)
DAV:  10     0.800000270180E+03    0.60513E-05   -0.76902E-06  1305   0.170E-02    0.841E-03
DAV:  11     0.800000274922E+03    0.47419E-05   -0.19506E-06  1080   0.152E-02    0.395E-03
DAV:  12     0.800000274722E+03   -0.19989E-06   -0.11314E-06  1080   0.816E-03
   1 F= 0.80000027E+03 E0= 0.80000027E+03  d E =-.153691E-46

Electric field gradients (V/A^2)
---------------------------------------------------------------------
 ion       V_xx      V_yy      V_zz      V_xy      V_xz      V_yz
---------------------------------------------------------------------
   1       7.560     7.560   -15.119    -0.000    -0.000     0.000
   2       7.560     7.560   -15.119     0.000    -0.000     0.000
   3      45.762   -39.286    -6.476    17.368    -0.000     0.000
   4      45.762   -39.286    -6.476    17.368     0.000    -0.000
   5     -39.286    45.762    -6.476   -17.368     0.000    -0.000
   6     -39.286    45.762    -6.476   -17.368    -0.000     0.000
   7     -39.286    45.762    -6.476    17.368    -0.000     0.000
   8      45.762   -39.286    -6.476   -17.368    -0.000    -0.000
   9      45.762   -39.286    -6.476   -17.368    -0.000    -0.000
  10     -39.286    45.762    -6.476    17.368     0.000    -0.000
  11     -36.727   -36.727    73.453     0.000     0.000     0.000
  12     -36.727   -36.727    73.453    -0.000     0.000     0.000
  13     -36.727   -36.727    73.453    -0.000     0.000     0.000
  14     -36.727   -36.727    73.453     0.000    -0.000     0.000
  15      -6.009    -6.009    12.018     6.187   -19.500    19.500
  16      -6.009    -6.009    12.018    -6.187    19.500    19.500
  17      -6.009    -6.009    12.018    -6.187   -19.500   -19.500
  18      -6.009    -6.009    12.018     6.187    19.500   -19.500
  19      -6.009    -6.009    12.018     6.187   -19.500    19.500
  20      -6.009    -6.009    12.018    -6.187    19.500    19.500
  21      -6.009    -6.009    12.018    -6.187   -19.500   -19.500
  22      -6.009    -6.009    12.018     6.187    19.500   -19.500
```

At I2, atom 11 of the table, the tensor's principal values are -24.14, -24.14 and 48.28 V/Å². As 1 V/Å² is 10²⁰ V/m², Vzz = 4.828×10²¹ V/m², and η = |-2.414 − (-2.414)|/4.828 = 0.00. Its coupling is C_Q = eQVzz/h = 0.02418 × (-688) × (4.828) = -80.324 MHz.

| Site | Atoms | Vzz (10²¹ V/m²) | η |
| --- | --- | --- | --- |
| Mg1 | 2 | -1.410 ± 0.102 | 0.00 ± <0.01 |
| I1 | 8 | -4.079 ± 0.838 | 0.83 ± 0.10 |
| I2 | 4 | +4.828 ± 2.517 | 0.00 ± <0.01 |
| Tl1 | 8 | -3.311 ± 0.291 | 0.99 ± <0.01 |

| Site | Nucleus | C_Q (MHz) | Lines with no applied or hyperfine field (MHz) |
| --- | --- | --- | --- |
| Mg1 | ²⁵Mg | -6.78 ± 0.49 | 1.02, 2.04 |
| I1 | ¹²⁷I | +67.9 ± 13.9 | 16.0, 18.4 |
| I2 | ¹²⁷I | -80.3 ± 41.9 | 12.0, 24.1 |

### RbMgI3, a competing phase

Within 0.02 Å its space group is Pnma, and its cell of 20 atoms has these vectors in Å, which fix x, y and z: a₁ = (0.0000, -4.3878, 0.0000); a₂ = (-10.1933, 0.0000, 0.0000); a₃ = (0.0000, 0.0000, -16.6306). Each atom's number in VASP's tables for this cell (a supercell has its own), its site and its fractional coordinates are:

```
  1 Mg1   0.25000 0.33957 0.44487
  2 Mg1   0.75000 0.66043 0.55513
  3 Mg1   0.75000 0.16043 0.94487
  4 Mg1   0.25000 0.83957 0.05513
  5 Rb1   0.25000 0.06450 0.67336
  6 Rb1   0.75000 0.93550 0.32664
  7 Rb1   0.75000 0.43550 0.17336
  8 Rb1   0.25000 0.56450 0.82664
  9 I1    0.75000 0.77871 0.70822
 10 I2    0.25000 0.32826 0.00424
 11 I3    0.25000 0.97428 0.89807
 12 I3    0.25000 0.47428 0.60193
 13 I2    0.25000 0.82826 0.49576
 14 I3    0.75000 0.52572 0.39807
 15 I1    0.25000 0.72129 0.20822
 16 I3    0.75000 0.02572 0.10193
 17 I2    0.75000 0.67174 0.99576
 18 I1    0.75000 0.27871 0.79178
 19 I2    0.75000 0.17174 0.50424
 20 I1    0.25000 0.22129 0.29178
```

(This table is printed above, under “NMR shieldings of RbMg2Tl4HgI10, polymorph F1”.)

The main run is in r²SCAN, on a 5×3×2 mesh of k-points. Its settings, its last cycles and its gradients are:

```
ENCUT = 600
LASPH = True
EDIFF = 4e-06
ISMEAR = 0
SIGMA = 0.03
METAGGA = R2SCAN
LEFG = True

       N       E                     dE             d eps       ncg     rms          rms(c)
DAV:  17    -0.461213543983E+03    0.26998E-04   -0.27384E-05  3480   0.212E-02    0.812E-01
DAV:  18    -0.461213520251E+03    0.23733E-04   -0.29632E-05  3015   0.138E-02    0.464E-01
DAV:  19    -0.461213519816E+03    0.43428E-06   -0.11251E-06  1815   0.916E-03
   1 F= -.46121352E+03 E0= -.46121352E+03  d E =-.215931E-55

Electric field gradients (V/A^2)
---------------------------------------------------------------------
 ion       V_xx      V_yy      V_zz      V_xy      V_xz      V_yz
---------------------------------------------------------------------
   1       3.372     2.060    -5.432     0.000    -4.911     0.000
   2       3.372     2.060    -5.432     0.000    -4.911     0.000
   3       3.372     2.060    -5.432     0.000     4.911     0.000
   4       3.372     2.060    -5.432     0.000     4.911     0.000
   5     -12.760    15.144    -2.384     0.000   -10.147    -0.000
   6     -12.760    15.144    -2.384    -0.000   -10.147    -0.000
   7     -12.760    15.144    -2.384    -0.000    10.147    -0.000
   8     -12.760    15.144    -2.384     0.000    10.147    -0.000
   9      18.753  -147.720   128.967    -0.000    71.219     0.000
  10     -48.063   141.441   -93.378     0.000   100.601    -0.000
  11     -20.707    37.964   -17.257     0.000   -45.785     0.000
  12     -20.707    37.964   -17.257     0.000    45.785     0.000
  13     -48.063   141.441   -93.378     0.000  -100.601    -0.000
  14     -20.707    37.964   -17.257    -0.000    45.785     0.000
  15      18.753  -147.720   128.967    -0.000   -71.219     0.000
  16     -20.707    37.964   -17.257     0.000   -45.785    -0.000
  17     -48.063   141.441   -93.378     0.000   100.601     0.000
  18      18.753  -147.720   128.967    -0.000   -71.219    -0.000
  19     -48.063   141.441   -93.378     0.000  -100.601    -0.000
  20      18.753  -147.720   128.967     0.000    71.219     0.000
```

For an error bar it is repeated in LAK, on a 5×3×2 mesh of k-points. Its settings, its last cycles and its gradients are:

```
ENCUT = 600
LASPH = True
EDIFF = 4e-06
ISMEAR = 0
SIGMA = 0.03
METAGGA = LAK
LEFG = True

       N       E                     dE             d eps       ncg     rms          rms(c)
DAV:  18     0.386013216120E+03    0.17812E-04   -0.23646E-05  2925   0.126E-02    0.229E-01
DAV:  19     0.386013222569E+03    0.64492E-05   -0.16705E-05  3000   0.110E-02    0.806E-02
DAV:  20     0.386013224296E+03    0.17274E-05   -0.19255E-06  2025   0.745E-03
   1 F= 0.38601322E+03 E0= 0.38601322E+03  d E =-.260500E-41

Electric field gradients (V/A^2)
---------------------------------------------------------------------
 ion       V_xx      V_yy      V_zz      V_xy      V_xz      V_yz
---------------------------------------------------------------------
   1       3.417     2.313    -5.730     0.000    -5.151    -0.000
   2       3.417     2.313    -5.730    -0.000    -5.151     0.000
   3       3.417     2.313    -5.730    -0.000     5.151     0.000
   4       3.417     2.313    -5.730    -0.000     5.151     0.000
   5     -13.148    14.382    -1.234    -0.000   -11.162    -0.000
   6     -13.148    14.382    -1.234    -0.000   -11.162    -0.000
   7     -13.148    14.382    -1.234    -0.000    11.162    -0.000
   8     -13.148    14.382    -1.234     0.000    11.162    -0.000
   9      20.972  -152.716   131.745    -0.000    70.814     0.000
  10     -50.684   139.242   -88.558     0.000    99.413     0.000
  11     -22.249    41.341   -19.092     0.000   -45.153     0.000
  12     -22.249    41.341   -19.092     0.000    45.153     0.000
  13     -50.684   139.242   -88.558    -0.000   -99.413    -0.000
  14     -22.249    41.341   -19.092    -0.000    45.153     0.000
  15      20.972  -152.716   131.745     0.000   -70.814     0.000
  16     -22.249    41.341   -19.092     0.000   -45.153     0.000
  17     -50.684   139.242   -88.558     0.000    99.413     0.000
  18      20.972  -152.716   131.745     0.000   -70.814    -0.000
  19     -50.684   139.242   -88.558     0.000   -99.413    -0.000
  20      20.972  -152.716   131.745    -0.000    70.814     0.000
```

At I2, atom 10 of the table, the tensor's principal values are 32.40, 141.44 and -173.84 V/Å². As 1 V/Å² is 10²⁰ V/m², Vzz = -17.384×10²¹ V/m², and η = |3.240 − (14.144)|/17.384 = 0.63. Its coupling is C_Q = eQVzz/h = 0.02418 × (-688) × (-17.384) = 289.199 MHz.

| Site | Atoms | Vzz (10²¹ V/m²) | η |
| --- | --- | --- | --- |
| Mg1 | 4 | -0.763 ± 0.042 | 0.46 ± 0.03 |
| Rb1 | 4 | -1.897 ± 0.087 | 0.60 ± 0.15 |
| I1 | 4 | +16.391 ± 0.235 | 0.80 ± 0.03 |
| I2 | 4 | -17.384 ± 0.302 | 0.63 ± <0.01 |
| I3 | 4 | -6.480 ± 0.105 | 0.17 ± 0.08 |

| Site | Nucleus | C_Q (MHz) | Lines with no applied or hyperfine field (MHz) |
| --- | --- | --- | --- |
| Mg1 | ²⁵Mg | -3.67 ± 0.20 | 0.66, 1.06 |
| Rb1 | ⁸⁷Rb | -6.12 ± 0.28 | 3.24 |
| I1 | ¹²⁷I | -272.7 ± 3.9 | 63.1, 74.5 |
| I2 | ¹²⁷I | +289.2 ± 5.0 | 59.0, 81.4 |
| I3 | ¹²⁷I | +107.8 ± 1.7 | 16.7, 32.1 |

### MgI2, a competing phase

Within 0.02 Å its space group is P-3m1, and its cell of 3 atoms has these vectors in Å, which fix x, y and z: a₁ = (4.1564, 0.0000, 0.0000); a₂ = (-2.0782, 3.5996, 0.0000); a₃ = (0.0000, 0.0000, 6.8996). Each atom's number in VASP's tables for this cell (a supercell has its own), its site and its fractional coordinates are:

```
  1 Mg1   0.00000 0.00000 0.00000
  2 I1    0.66667 0.33333 0.24156
  3 I1    0.33333 0.66667 0.75844
```

| Site | Atoms in the cell | Neighbours (within 1.2 times either atom's nearest, as they are or scaled by covalent radii, with no atom but hydrogen between; a cation among anions lists only those) |
| --- | --- | --- |
| Mg1 | 1 | 6 I at 2.92 Å |
| I1 | 2 | 3 Mg at 2.92 Å |

The main run is in r²SCAN, on a 7×7×4 mesh of k-points. Its settings, its last cycles and its gradients are:

```
ENCUT = 600
LASPH = True
EDIFF = 6e-07
ISMEAR = 0
SIGMA = 0.03
METAGGA = R2SCAN
LEFG = True

       N       E                     dE             d eps       ncg     rms          rms(c)
DAV:   8    -0.711195472790E+02   -0.19503E-05   -0.71877E-07  1040   0.642E-03    0.276E-03
DAV:   9    -0.711195458560E+02    0.14230E-05   -0.18781E-07   724   0.560E-03    0.710E-04
DAV:  10    -0.711195459825E+02   -0.12646E-06   -0.34757E-08   692   0.214E-03
   1 F= -.71119546E+02 E0= -.71119546E+02  d E =-.958336E-67

Electric field gradients (V/A^2)
---------------------------------------------------------------------
 ion       V_xx      V_yy      V_zz      V_xy      V_xz      V_yz
---------------------------------------------------------------------
   1      -0.031    -0.024     0.055     0.006     0.000     0.000
   2      22.008    22.008   -44.016    -0.000     0.000     0.000
   3      22.008    22.008   -44.016    -0.000     0.000     0.000
```

For an error bar it is repeated in LAK, on a 7×7×4 mesh of k-points. Its settings, its last cycles and its gradients are:

```
ENCUT = 600
LASPH = True
EDIFF = 6e-07
ISMEAR = 0
SIGMA = 0.03
METAGGA = LAK
LEFG = True

       N       E                     dE             d eps       ncg     rms          rms(c)
DAV:   8     0.488045293378E+02   -0.12271E-04   -0.19264E-06  1228   0.121E-02    0.146E-02
DAV:   9     0.488045211648E+02   -0.81730E-05   -0.62236E-07  1052   0.797E-03    0.155E-03
DAV:  10     0.488045210064E+02   -0.15842E-06   -0.54718E-08   720   0.350E-03
   1 F= 0.48804521E+02 E0= 0.48804521E+02  d E =-.446665E-29

Electric field gradients (V/A^2)
---------------------------------------------------------------------
 ion       V_xx      V_yy      V_zz      V_xy      V_xz      V_yz
---------------------------------------------------------------------
   1       0.119     0.127    -0.246     0.007     0.000     0.000
   2      22.509    22.509   -45.017    -0.000    -0.000     0.000
   3      22.509    22.509   -45.017    -0.000    -0.000     0.000
```

At I1, atom 2 of the table, the tensor's principal values are 22.01, 22.01 and -44.02 V/Å². As 1 V/Å² is 10²⁰ V/m², Vzz = -4.402×10²¹ V/m², and η = |2.201 − (2.201)|/4.402 = 0.00. Its coupling is C_Q = eQVzz/h = 0.02418 × (-688) × (-4.402) = 73.224 MHz.

| Site | Atoms | Vzz (10²¹ V/m²) | η |
| --- | --- | --- | --- |
| Mg1 | 1 | +0.005 ± 0.030 | 0.25 ± 0.19 |
| I1 | 2 | -4.402 ± 0.100 | 0.00 ± <0.01 |

| Site | Nucleus | C_Q (MHz) | Lines with no applied or hyperfine field (MHz) |
| --- | --- | --- | --- |
| Mg1 | ²⁵Mg | +0.026 ± 0.145 | 0.004, 0.008 |
| I1 | ¹²⁷I | +73.2 ± 1.7 | 11.0, 22.0 |

### Hg, a competing phase

Within 0.02 Å its space group is C2, and its cell of 3 atoms has these vectors in Å, which fix x, y and z: a₁ = (3.0680, 0.0324, 0.2321); a₂ = (1.0331, 2.8904, 0.2368); a₃ = (1.8014, 1.2464, 8.8057). Each atom's number in VASP's tables for this cell (a supercell has its own), its site and its fractional coordinates are:

```
  1 Hg1   0.15682 0.34215 0.16640
  2 Hg1   0.49192 0.67899 0.83347
  3 Hg2   0.82803 0.00505 0.49979
```

| Site | Atoms in the cell | Neighbours (within 1.2 times either atom's nearest, as they are or scaled by covalent radii, with no atom but hydrogen between; a cation among anions lists only those) |
| --- | --- | --- |
| Hg1 | 2 | 6 Hg at 2.94–3.08 Å; 2 Hg at 3.51 Å |
| Hg2 | 1 | 6 Hg at 2.94–3.08 Å; 2 Hg at 3.51 Å |

The main run is in r²SCAN, on a 15×15×5 mesh of k-points. Its settings, its last cycles and its gradients are:

```
ENCUT = 600
LASPH = True
EDIFF = 6e-07
ISMEAR = 0
SIGMA = 0.1
METAGGA = R2SCAN
LEFG = True

       N       E                     dE             d eps       ncg     rms          rms(c)
DAV:   7    -0.147817108330E+03   -0.26062E-05   -0.15684E-06 34482   0.120E-02    0.532E-03
DAV:   8    -0.147817111106E+03   -0.27760E-05   -0.41200E-07 28126   0.831E-03    0.181E-03
DAV:   9    -0.147817110982E+03    0.12388E-06   -0.18601E-07 27531   0.623E-03
   1 F= -.14781711E+03 E0= -.14781472E+03  d E =-.477419E-02

Electric field gradients (V/A^2)
---------------------------------------------------------------------
 ion       V_xx      V_yy      V_zz      V_xy      V_xz      V_yz
---------------------------------------------------------------------
   1       1.611    46.627   -48.238   -65.708    60.314    45.474
   2       1.603    47.118   -48.720   -65.316    61.186    43.596
   3       2.271    47.238   -49.509   -64.907    60.266    43.844
```

For an error bar it is repeated in LAK, on a 15×15×5 mesh of k-points. Its settings, its last cycles and its gradients are:

```
ENCUT = 600
LASPH = True
EDIFF = 6e-07
ISMEAR = 0
SIGMA = 0.1
METAGGA = LAK
LEFG = True

       N       E                     dE             d eps       ncg     rms          rms(c)
DAV:   8     0.174943492827E+03   -0.97550E-05   -0.25374E-06 39584   0.133E-02    0.929E-03
DAV:   9     0.174943490817E+03   -0.20102E-05   -0.43253E-07 32568   0.751E-03    0.371E-03
DAV:  10     0.174943490264E+03   -0.55243E-06   -0.10402E-07 27186   0.387E-03
   1 F= 0.17494349E+03 E0= 0.17494597E+03  d E =-.494965E-02

Electric field gradients (V/A^2)
---------------------------------------------------------------------
 ion       V_xx      V_yy      V_zz      V_xy      V_xz      V_yz
---------------------------------------------------------------------
   1       7.248    48.267   -55.515   -59.747    59.920    45.107
   2       7.346    48.725   -56.071   -59.387    60.785    43.296
   3       8.025    48.914   -56.940   -58.974    59.937    43.571
```

At Hg1, atom 1 of the table, the tensor's principal values are 28.55, 93.57 and -122.12 V/Å². As 1 V/Å² is 10²⁰ V/m², Vzz = -12.212×10²¹ V/m², and η = |2.855 − (9.357)|/12.212 = 0.53. Its coupling is C_Q = eQVzz/h = 0.02418 × (387) × (-12.212) = -114.275 MHz.

| Site | Atoms | Vzz (10²¹ V/m²) | η |
| --- | --- | --- | --- |
| Hg1 | 2 | -12.212 ± 0.114 | 0.53 ± 0.03 |
| Hg2 | 1 | -12.130 ± 0.087 | 0.54 ± 0.03 |

| Site | Nucleus | C_Q (MHz) | Lines with no applied or hyperfine field (MHz) |
| --- | --- | --- | --- |
| Hg1 | ²⁰¹Hg | -114.3 ± 1.1 | 59.8 |
| Hg2 | ²⁰¹Hg | -113.5 ± 0.8 | 59.5 |

### Mössbauer parameters from our DFT code

A Mössbauer spectrum senses three things at a nucleus. The electrons' density there moves the centre of the lines, which is the isomer shift. An electric field gradient splits them through the nucleus's quadrupole moment, and a magnetic field splits them through its magnetic moment.

The VASP runs don't give the electrons' total density at a nucleus, so a second plane-wave program, our DFT code, was given the same cell and atomic positions for F1-1, F1-2, Tl4HgI6, MgTl4I6, RbMgI3 and MgI2. It was set to use r²SCAN and HSE06, a cutoff of 500 eV, Gaussian smearing and no spin–orbit coupling, with the atoms held still. Its PAW datasets are its own defaults, not VASP's. It was given no Hubbard U.

Our DFT code returns values at every nucleus. Those at I, which this study treats as a Mössbauer element, are listed below, rounded and with the atoms numbered as in VASP's tables. The column 'density' is the electrons' density at the nucleus in e/Å³. The last six columns are the Cartesian components of the electric field gradient in 10²¹ V/m².

```
F1-1, r²SCAN, 2×2×2 k-points, smearing of 0.03 eV
warnings on these values: gradients_without_spin_orbit
atom site       density       xx       yy       zz       xy       xz       yz
   7 I1     1602952.852   -1.455   -1.767    3.222    2.176   -7.742   -7.503
   8 I2     1602948.659  -13.150   22.172   -9.022    1.747    6.838   -0.251
   9 I3     1602949.980   -9.011   18.080   -9.069    2.407    0.908    1.571
  10 I4     1602948.657   -1.835   -4.697    6.533    8.831    9.759    8.119
  11 I5     1602952.595   -7.382   -2.385    9.766   -9.448   -2.106    2.594
  12 I6     1602960.972   22.716   -0.312  -22.404   36.932    0.436   -2.432
  13 I5     1602952.614   -7.428   -2.395    9.823   -9.480    2.085   -2.586
  14 I6     1602960.973   22.938   -0.531  -22.407   36.901   -0.444    2.394
  15 I7     1602949.290   19.951  -11.490   -8.461   -7.519   -2.538   -5.710
  16 I8     1602949.577   18.176   -8.952   -9.224   -3.954   -0.301   -0.817
  17 I7     1602949.290   19.980  -11.470   -8.510   -7.497    2.510    5.768
  18 I8     1602949.582   18.166   -8.949   -9.217   -3.963    0.304    0.817
  19 I2     1602948.670  -13.162   22.181   -9.019    1.788   -6.851    0.299
  20 I9     1602949.030   -1.001   -6.117    7.117    7.068   -9.101   -6.722
  21 I10    1602950.693   -1.816   -2.933    4.749    4.516   13.138    7.952
  22 I3     1602949.983   -9.030   18.070   -9.040    2.448   -0.926   -1.619
  23 I1     1602952.838   -1.385   -1.866    3.251    2.213    7.738    7.517
  24 I4     1602948.659   -1.799   -4.747    6.547    8.812   -9.763   -8.112
  25 I10    1602950.706   -1.782   -2.963    4.745    4.470  -13.131   -7.950
  26 I9     1602949.027   -1.007   -6.129    7.135    7.071    9.092    6.736

F1-1, HSE06, 2×2×2 k-points, smearing of 0.03 eV
warnings on these values: gradients_without_spin_orbit
atom site       density       xx       yy       zz       xy       xz       yz
   7 I1     1601360.854   -1.452   -2.190    3.642    2.628   -8.273   -7.896
   8 I2     1601356.478  -13.733   23.663   -9.930    1.893    7.288   -0.166
   9 I3     1601357.829   -9.375   19.150   -9.774    2.532    0.831    1.536
  10 I4     1601356.576   -1.827   -5.140    6.967    9.543   10.221    8.492
  11 I5     1601360.636   -7.857   -2.498   10.355  -10.136   -2.189    2.702
  12 I6     1601368.616   22.854   -0.466  -22.387   37.192    0.513   -2.582
  13 I5     1601360.656   -7.905   -2.508   10.413  -10.173    2.168   -2.694
  14 I6     1601368.614   23.080   -0.688  -22.392   37.160   -0.524    2.546
  15 I7     1601357.041   21.240  -12.187   -9.053   -7.942   -2.588   -5.996
  16 I8     1601357.477   19.345   -9.067  -10.278   -4.130   -0.380   -0.844
  17 I7     1601357.041   21.272  -12.169   -9.103   -7.917    2.557    6.056
  18 I8     1601357.483   19.334   -9.064  -10.271   -4.139    0.382    0.845
  19 I2     1601356.488  -13.746   23.674   -9.928    1.939   -7.304    0.215
  20 I9     1601356.953   -1.114   -6.506    7.620    7.767   -9.525   -7.061
  21 I10    1601358.554   -2.018   -3.149    5.167    5.039   13.764    8.456
  22 I3     1601357.832   -9.397   19.137   -9.740    2.575   -0.848   -1.586
  23 I1     1601360.841   -1.379   -2.294    3.673    2.669    8.269    7.909
  24 I4     1601356.578   -1.793   -5.190    6.982    9.525  -10.225   -8.485
  25 I10    1601358.567   -1.982   -3.180    5.161    4.988  -13.757   -8.455
  26 I9     1601356.949   -1.117   -6.522    7.639    7.770    9.518    7.077
```

```
F1-2, r²SCAN, 2×2×2 k-points, smearing of 0.03 eV
warnings on these values: gradients_without_spin_orbit
atom site       density       xx       yy       zz       xy       xz       yz
   7 I1     1602951.442   -3.843   -0.262    4.105   -3.418    9.104   -6.469
   8 I2     1602947.153  -12.154   23.663  -11.509   -1.168   -4.057   -0.515
   9 I3     1602951.293   -9.660   17.384   -7.724   -2.736    0.522    1.324
  10 I4     1602950.370    0.029   -5.515    5.485   -6.881   -8.487    9.215
  11 I5     1602953.175   -7.497   -2.325    9.823    9.448    2.733    3.614
  12 I6     1602959.622   22.477   -0.138  -22.339  -36.697   -0.335   -1.149
  13 I7     1602953.184   -7.315   -2.338    9.652    9.166   -2.778   -3.669
  14 I8     1602959.617   22.436   -0.096  -22.340  -36.700    0.285    1.220
  15 I9     1602950.833   18.503  -12.115   -6.387    6.952    1.770   -2.065
  16 I10    1602948.286   18.592   -7.885  -10.707    4.463   -0.693    1.096
  17 I11    1602950.794   18.581  -12.020   -6.561    6.973   -1.831    2.077
  18 I12    1602948.302   18.587   -7.864  -10.723    4.410    0.725   -1.070
  19 I13    1602947.162  -12.140   23.655  -11.515   -1.219    4.073    0.558
  20 I14    1602950.499   -2.283   -4.004    6.287   -6.633    9.626   -5.802
  21 I15    1602949.239    0.124   -6.251    6.128   -5.169  -12.320    9.642
  22 I16    1602951.274   -9.602   17.443   -7.842   -2.731   -0.448   -1.330
  23 I17    1602951.447   -3.904   -0.225    4.129   -3.406   -9.095    6.455
  24 I18    1602950.405    0.050   -5.479    5.429   -6.770    8.436   -9.221
  25 I19    1602949.238    0.074   -6.253    6.178   -5.172   12.304   -9.643
  26 I20    1602950.535   -2.326   -3.909    6.234   -6.567   -9.650    5.724

F1-2, HSE06, 2×2×2 k-points, smearing of 0.03 eV
warnings on these values: gradients_without_spin_orbit
atom site       density       xx       yy       zz       xy       xz       yz
   7 I1     1601359.421   -3.878   -0.650    4.527   -3.849    9.668   -6.854
   8 I2     1601354.949  -12.760   25.166  -12.406   -1.308   -4.488   -0.427
   9 I3     1601359.170  -10.014   18.456   -8.442   -2.872    0.597    1.280
  10 I4     1601358.342    0.139   -6.037    5.898   -7.564   -8.890    9.615
  11 I5     1601361.254   -7.975   -2.454   10.428   10.099    2.807    3.713
  12 I6     1601367.276   22.624   -0.258  -22.366  -36.938   -0.439   -1.293
  13 I7     1601361.263   -7.788   -2.467   10.255    9.810   -2.853   -3.770
  14 I8     1601367.272   22.582   -0.216  -22.366  -36.940    0.388    1.365
  15 I9     1601358.635   19.761  -12.751   -7.011    7.326    1.798   -2.261
  16 I10    1601356.165   19.748   -8.014  -11.734    4.648   -0.612    1.060
  17 I11    1601358.593   19.846  -12.647   -7.199    7.350   -1.861    2.275
  18 I12    1601356.183   19.742   -7.993  -11.749    4.592    0.642   -1.031
  19 I13    1601354.959  -12.747   25.157  -12.411   -1.359    4.505    0.471
  20 I14    1601358.458   -2.463   -4.335    6.798   -7.372   10.058   -6.094
  21 I15    1601357.068   -0.044   -6.519    6.563   -5.669  -12.925   10.190
  22 I16    1601359.149   -9.950   18.522   -8.572   -2.867   -0.516   -1.286
  23 I17    1601359.426   -3.941   -0.609    4.550   -3.837   -9.658    6.841
  24 I18    1601358.381    0.167   -5.999    5.832   -7.442    8.836   -9.624
  25 I19    1601357.067   -0.094   -6.520    6.614   -5.674   12.909  -10.189
  26 I20    1601358.498   -2.509   -4.227    6.736   -7.299  -10.085    6.011
```

```
Tl4HgI6, r²SCAN, 2×2×2 k-points, smearing of 0.03 eV
warnings on these values: gradients_without_spin_orbit
atom site       density       xx       yy       zz       xy       xz       yz
   1 I1     1602957.239    4.493   -2.613   -1.880   -0.614    0.000    0.000
   2 I1     1602957.239    4.493   -2.613   -1.880   -0.614    0.000    0.000
   3 I1     1602957.239   -2.613    4.493   -1.880    0.614    0.000    0.000
   4 I1     1602957.239   -2.613    4.493   -1.880    0.614    0.000    0.000
   5 I1     1602957.239   -2.613    4.493   -1.880   -0.614    0.000    0.000
   6 I1     1602957.239    4.493   -2.613   -1.880    0.614    0.000    0.000
   7 I1     1602957.239    4.493   -2.613   -1.880    0.614    0.000    0.000
   8 I1     1602957.239   -2.613    4.493   -1.880   -0.614    0.000    0.000
   9 I2     1602965.967  -27.599  -27.599   55.199    0.000    0.000    0.000
  10 I2     1602965.967  -27.599  -27.599   55.199    0.000    0.000    0.000
  11 I2     1602965.967  -27.599  -27.599   55.199    0.000    0.000    0.000
  12 I2     1602965.967  -27.599  -27.599   55.199    0.000    0.000    0.000

Tl4HgI6, HSE06, 2×2×2 k-points, smearing of 0.03 eV
warnings on these values: gradients_without_spin_orbit
atom site       density       xx       yy       zz       xy       xz       yz
   1 I1     1601365.261    4.708   -2.901   -1.807   -0.704    0.000    0.000
   2 I1     1601365.261    4.708   -2.901   -1.807   -0.704    0.000    0.000
   3 I1     1601365.261   -2.901    4.708   -1.807    0.704    0.000    0.000
   4 I1     1601365.261   -2.901    4.708   -1.807    0.704    0.000    0.000
   5 I1     1601365.261   -2.901    4.708   -1.807   -0.704    0.000    0.000
   6 I1     1601365.261    4.708   -2.901   -1.807    0.704    0.000    0.000
   7 I1     1601365.261    4.708   -2.901   -1.807    0.704    0.000    0.000
   8 I1     1601365.261   -2.901    4.708   -1.807   -0.704    0.000    0.000
   9 I2     1601373.810  -28.106  -28.106   56.211    0.000    0.000    0.000
  10 I2     1601373.810  -28.106  -28.106   56.211    0.000    0.000    0.000
  11 I2     1601373.810  -28.106  -28.106   56.211    0.000    0.000    0.000
  12 I2     1601373.810  -28.106  -28.106   56.211    0.000    0.000    0.000
```

```
MgTl4I6, r²SCAN, 2×2×2 k-points, smearing of 0.03 eV
warnings on these values: gradients_without_spin_orbit
atom site       density       xx       yy       zz       xy       xz       yz
   3 I1     1602954.232    3.972   -4.093    0.122    0.938    0.000    0.000
   4 I1     1602954.232    3.972   -4.093    0.122    0.938    0.000    0.000
   5 I1     1602954.232   -4.093    3.972    0.122   -0.938    0.000    0.000
   6 I1     1602954.232   -4.093    3.972    0.122   -0.938    0.000    0.000
   7 I1     1602954.232   -4.093    3.972    0.122    0.938    0.000    0.000
   8 I1     1602954.232    3.972   -4.093    0.122   -0.938    0.000    0.000
   9 I1     1602954.232    3.972   -4.093    0.122   -0.938    0.000    0.000
  10 I1     1602954.232   -4.093    3.972    0.122    0.938    0.000    0.000
  11 I2     1602954.652   -2.712   -2.712    5.424    0.000    0.000    0.000
  12 I2     1602954.652   -2.712   -2.712    5.424    0.000    0.000    0.000
  13 I2     1602954.652   -2.712   -2.712    5.424    0.000    0.000    0.000
  14 I2     1602954.652   -2.712   -2.712    5.424    0.000    0.000    0.000

MgTl4I6, HSE06, 2×2×2 k-points, smearing of 0.03 eV
warnings on these values: gradients_without_spin_orbit
atom site       density       xx       yy       zz       xy       xz       yz
   3 I1     1601362.583    4.248   -4.260    0.011    1.160    0.000    0.000
   4 I1     1601362.583    4.248   -4.260    0.011    1.160    0.000    0.000
   5 I1     1601362.583   -4.260    4.248    0.011   -1.160    0.000    0.000
   6 I1     1601362.583   -4.260    4.248    0.011   -1.160    0.000    0.000
   7 I1     1601362.583   -4.260    4.248    0.011    1.160    0.000    0.000
   8 I1     1601362.583    4.248   -4.260    0.011   -1.160    0.000    0.000
   9 I1     1601362.583    4.248   -4.260    0.011   -1.160    0.000    0.000
  10 I1     1601362.583   -4.260    4.248    0.011    1.160    0.000    0.000
  11 I2     1601363.173   -3.043   -3.043    6.085    0.000    0.000    0.000
  12 I2     1601363.173   -3.043   -3.043    6.085    0.000    0.000    0.000
  13 I2     1601363.173   -3.043   -3.043    6.085    0.000    0.000    0.000
  14 I2     1601363.173   -3.043   -3.043    6.085    0.000    0.000    0.000
```

```
RbMgI3, r²SCAN, 4×2×1 k-points, smearing of 0.03 eV
warnings on these values: gradients_without_spin_orbit
atom site       density       xx       yy       zz       xy       xz       yz
   9 I1     1602942.909    2.032  -15.497   13.465    0.000    7.446    0.000
  10 I2     1602944.893   -4.861   14.524   -9.663    0.000   10.517    0.000
  11 I3     1602948.503   -2.096    3.714   -1.617    0.000   -4.751    0.000
  12 I3     1602948.503   -2.096    3.714   -1.617    0.000    4.751    0.000
  13 I2     1602944.893   -4.861   14.524   -9.663    0.000  -10.517    0.000
  14 I3     1602948.503   -2.096    3.714   -1.617    0.000    4.751    0.000
  15 I1     1602942.909    2.032  -15.497   13.465    0.000   -7.446    0.000
  16 I3     1602948.503   -2.096    3.714   -1.617    0.000   -4.751    0.000
  17 I2     1602944.893   -4.861   14.524   -9.663    0.000   10.517    0.000
  18 I1     1602942.909    2.032  -15.497   13.465    0.000   -7.446    0.000
  19 I2     1602944.893   -4.861   14.524   -9.663    0.000  -10.517    0.000
  20 I1     1602942.909    2.032  -15.497   13.465    0.000    7.446    0.000

RbMgI3, HSE06, 4×2×1 k-points, smearing of 0.03 eV
warnings on these values: gradients_without_spin_orbit
atom site       density       xx       yy       zz       xy       xz       yz
   9 I1     1601350.886    1.563  -15.864   14.302    0.000    8.228    0.000
  10 I2     1601353.197   -4.668   15.202  -10.534    0.000   10.981    0.000
  11 I3     1601357.192   -2.022    3.725   -1.703    0.000   -5.089    0.000
  12 I3     1601357.192   -2.022    3.725   -1.703    0.000    5.089    0.000
  13 I2     1601353.197   -4.668   15.202  -10.534    0.000  -10.981    0.000
  14 I3     1601357.192   -2.022    3.725   -1.703    0.000    5.089    0.000
  15 I1     1601350.886    1.563  -15.864   14.302    0.000   -8.228    0.000
  16 I3     1601357.192   -2.022    3.725   -1.703    0.000   -5.089    0.000
  17 I2     1601353.197   -4.668   15.202  -10.534    0.000   10.981    0.000
  18 I1     1601350.886    1.563  -15.864   14.302    0.000   -8.228    0.000
  19 I2     1601353.197   -4.668   15.202  -10.534    0.000  -10.981    0.000
  20 I1     1601350.886    1.563  -15.864   14.302    0.000    8.228    0.000
```

```
MgI2, r²SCAN, 5×5×3 k-points, smearing of 0.03 eV
warnings on these values: gradients_without_spin_orbit
atom site       density       xx       yy       zz       xy       xz       yz
   2 I1     1602950.416    2.196    2.196   -4.393    0.000    0.000    0.000
   3 I1     1602950.416    2.196    2.196   -4.393    0.000    0.000    0.000

MgI2, HSE06, 5×5×3 k-points, smearing of 0.03 eV
warnings on these values: gradients_without_spin_orbit
atom site       density       xx       yy       zz       xy       xz       yz
   2 I1     1601359.201    2.394    2.394   -4.789    0.000    0.000    0.000
   3 I1     1601359.201    2.394    2.394   -4.789    0.000    0.000    0.000
```

The warning gradients_without_spin_orbit means that spin–orbit coupling, which was left out, can change the field gradients at and near heavy atoms.

Where a site has several atoms, its value is their mean. Where r²SCAN gives a and HSE06 gives b, the result is (a + b)/2 ± |a − b|/2. That ± shows how much the choice of functional matters. It leaves out any error that both runs share, such as from the structure or from the atoms' vibrations.

The isomer shift between two sites of one isotope is δ = α Δρ, where Δρ is the difference between the electrons' densities at their nuclei. The factor α depends on how the nucleus's size changes when it is excited, and can have either sign. These runs don't give α, so no shift is stated in mm/s, and whether a spectrometer would resolve two sites is left open. The ratios between one element's differences in density are still those between its differences in isomer shift. A measured line also moves with the atoms' vibrations (the second-order Doppler shift), which isn't included.

Nearly all of the density at a nucleus comes from the innermost shells, which bonding hardly changes, and its total depends on the functional. So a difference is only taken within one functional, from a calculated site that serves as the element's zero. The zero for I is I1 of Tl4HgI6. There r²SCAN's total minus HSE06's is 1602957.239 − 1601365.261 = +1591.978 e/Å³.

| Phase | Site | Atoms | r²SCAN | HSE06 | Density difference Δρ (e/Å³) |
| --- | --- | --- | --- | --- | --- |
| F1-1 | I1 | 2 | 1602952.845 − 1602957.239 = -4.394 | 1601360.848 − 1601365.261 = -4.413 | -4.40 ± 0.01 |
| F1-1 | I2 | 2 | 1602948.664 − 1602957.239 = -8.575 | 1601356.483 − 1601365.261 = -8.778 | -8.68 ± 0.10 |
| F1-1 | I3 | 2 | 1602949.981 − 1602957.239 = -7.258 | 1601357.830 − 1601365.261 = -7.431 | -7.34 ± 0.09 |
| F1-1 | I4 | 2 | 1602948.658 − 1602957.239 = -8.581 | 1601356.577 − 1601365.261 = -8.684 | -8.63 ± 0.05 |
| F1-1 | I5 | 2 | 1602952.604 − 1602957.239 = -4.635 | 1601360.646 − 1601365.261 = -4.615 | -4.62 ± 0.01 |
| F1-1 | I6 | 2 | 1602960.973 − 1602957.239 = +3.734 | 1601368.615 − 1601365.261 = +3.354 | +3.54 ± 0.19 |
| F1-1 | I7 | 2 | 1602949.290 − 1602957.239 = -7.949 | 1601357.041 − 1601365.261 = -8.220 | -8.08 ± 0.14 |
| F1-1 | I8 | 2 | 1602949.579 − 1602957.239 = -7.660 | 1601357.480 − 1601365.261 = -7.781 | -7.72 ± 0.06 |
| F1-1 | I9 | 2 | 1602949.029 − 1602957.239 = -8.210 | 1601356.951 − 1601365.261 = -8.310 | -8.26 ± 0.05 |
| F1-1 | I10 | 2 | 1602950.700 − 1602957.239 = -6.539 | 1601358.561 − 1601365.261 = -6.700 | -6.62 ± 0.08 |
| F1-2 | I1 | 1 | 1602951.442 − 1602957.239 = -5.797 | 1601359.421 − 1601365.261 = -5.840 | -5.82 ± 0.02 |
| F1-2 | I2 | 1 | 1602947.153 − 1602957.239 = -10.086 | 1601354.949 − 1601365.261 = -10.312 | -10.20 ± 0.11 |
| F1-2 | I3 | 1 | 1602951.293 − 1602957.239 = -5.946 | 1601359.170 − 1601365.261 = -6.091 | -6.02 ± 0.07 |
| F1-2 | I4 | 1 | 1602950.370 − 1602957.239 = -6.869 | 1601358.342 − 1601365.261 = -6.919 | -6.89 ± 0.02 |
| F1-2 | I5 | 1 | 1602953.175 − 1602957.239 = -4.064 | 1601361.254 − 1601365.261 = -4.007 | -4.04 ± 0.03 |
| F1-2 | I6 | 1 | 1602959.622 − 1602957.239 = +2.383 | 1601367.276 − 1601365.261 = +2.015 | +2.20 ± 0.18 |
| F1-2 | I7 | 1 | 1602953.184 − 1602957.239 = -4.055 | 1601361.263 − 1601365.261 = -3.998 | -4.03 ± 0.03 |
| F1-2 | I8 | 1 | 1602959.617 − 1602957.239 = +2.378 | 1601367.272 − 1601365.261 = +2.011 | +2.19 ± 0.18 |
| F1-2 | I9 | 1 | 1602950.833 − 1602957.239 = -6.406 | 1601358.635 − 1601365.261 = -6.626 | -6.52 ± 0.11 |
| F1-2 | I10 | 1 | 1602948.286 − 1602957.239 = -8.953 | 1601356.165 − 1601365.261 = -9.096 | -9.02 ± 0.07 |
| F1-2 | I11 | 1 | 1602950.794 − 1602957.239 = -6.445 | 1601358.593 − 1601365.261 = -6.668 | -6.56 ± 0.11 |
| F1-2 | I12 | 1 | 1602948.302 − 1602957.239 = -8.937 | 1601356.183 − 1601365.261 = -9.078 | -9.01 ± 0.07 |
| F1-2 | I13 | 1 | 1602947.162 − 1602957.239 = -10.077 | 1601354.959 − 1601365.261 = -10.302 | -10.19 ± 0.11 |
| F1-2 | I14 | 1 | 1602950.499 − 1602957.239 = -6.740 | 1601358.458 − 1601365.261 = -6.803 | -6.77 ± 0.03 |
| F1-2 | I15 | 1 | 1602949.239 − 1602957.239 = -8.000 | 1601357.068 − 1601365.261 = -8.193 | -8.10 ± 0.10 |
| F1-2 | I16 | 1 | 1602951.274 − 1602957.239 = -5.965 | 1601359.149 − 1601365.261 = -6.112 | -6.04 ± 0.07 |
| F1-2 | I17 | 1 | 1602951.447 − 1602957.239 = -5.792 | 1601359.426 − 1601365.261 = -5.835 | -5.81 ± 0.02 |
| F1-2 | I18 | 1 | 1602950.405 − 1602957.239 = -6.834 | 1601358.381 − 1601365.261 = -6.880 | -6.86 ± 0.02 |
| F1-2 | I19 | 1 | 1602949.238 − 1602957.239 = -8.001 | 1601357.067 − 1601365.261 = -8.194 | -8.10 ± 0.10 |
| F1-2 | I20 | 1 | 1602950.535 − 1602957.239 = -6.704 | 1601358.498 − 1601365.261 = -6.763 | -6.73 ± 0.03 |
| Tl4HgI6 | I1 | 8 | 1602957.239 − 1602957.239 = +0.000 | 1601365.261 − 1601365.261 = +0.000 | 0 (by definition) |
| Tl4HgI6 | I2 | 4 | 1602965.967 − 1602957.239 = +8.728 | 1601373.810 − 1601365.261 = +8.549 | +8.64 ± 0.09 |
| MgTl4I6 | I1 | 8 | 1602954.232 − 1602957.239 = -3.007 | 1601362.583 − 1601365.261 = -2.678 | -2.84 ± 0.16 |
| MgTl4I6 | I2 | 4 | 1602954.652 − 1602957.239 = -2.587 | 1601363.173 − 1601365.261 = -2.088 | -2.34 ± 0.25 |
| RbMgI3 | I1 | 4 | 1602942.909 − 1602957.239 = -14.330 | 1601350.886 − 1601365.261 = -14.375 | -14.35 ± 0.02 |
| RbMgI3 | I2 | 4 | 1602944.893 − 1602957.239 = -12.346 | 1601353.197 − 1601365.261 = -12.064 | -12.21 ± 0.14 |
| RbMgI3 | I3 | 4 | 1602948.503 − 1602957.239 = -8.736 | 1601357.192 − 1601365.261 = -8.069 | -8.40 ± 0.33 |
| MgI2 | I1 | 2 | 1602950.416 − 1602957.239 = -6.823 | 1601359.201 − 1601365.261 = -6.060 | -6.44 ± 0.38 |

Among the sites of I in F1-1, I2 and I6 lie farthest apart in density, and so in isomer shift. Their difference is 1602948.664 − 1602960.973 = -12.309 e/Å³ in r²SCAN and 1601356.483 − 1601368.615 = -12.132 e/Å³ in HSE06, or -12.22 ± 0.09 e/Å³. Between F1-1 and a competing phase, the two sites of I in the table that an isomer shift would separate least are I9 of F1-1 and I3 of RbMgI3. Their difference is 1602949.029 − 1602948.503 = +0.526 e/Å³ in r²SCAN and 1601356.951 − 1601357.192 = -0.241 e/Å³ in HSE06, or +0.14 ± 0.38 e/Å³, so the runs disagree about which is the higher. Among the sites of I in F1-2, I2 and I6 lie farthest apart in density, and so in isomer shift. Their difference is 1602947.153 − 1602959.622 = -12.469 e/Å³ in r²SCAN and 1601354.949 − 1601367.276 = -12.327 e/Å³ in HSE06, or -12.40 ± 0.07 e/Å³. Between F1-2 and a competing phase, the two sites of I in the table that an isomer shift would separate least are I9 of F1-2 and I1 of MgI2. Their difference is 1602950.833 − 1602950.416 = +0.417 e/Å³ in r²SCAN and 1601358.635 − 1601359.201 = -0.566 e/Å³ in HSE06, or -0.07 ± 0.49 e/Å³, so the runs disagree about which is the higher.

The field gradient sets the quadrupole splitting, and our DFT code's is a second program's value to set beside VASP's. Each atom's tensor above is diagonalised by itself, and the site's eigenvalues are named so that |Vzz| ≥ |Vyy| ≥ |Vxx|. The asymmetry is η = (Vxx − Vyy)/Vzz. The eigenvalues are in 10²¹ V/m².

| Phase | Site | Functional | Vxx | Vyy | Vzz | η |
| --- | --- | --- | --- | --- | --- | --- |
| F1-1 | I1 | r²SCAN | -3.816 | -8.959 | +12.775 | (-3.816 − (-8.959))/12.775 = 0.403 |
| F1-1 | I1 | HSE06 | -4.485 | -9.290 | +13.775 | (-4.485 − (-9.290))/13.775 = 0.349 |
| F1-1 | I2 | r²SCAN | -3.965 | -18.300 | +22.265 | (-3.965 − (-18.300))/22.265 = 0.644 |
| F1-1 | I2 | HSE06 | -4.331 | -19.437 | +23.767 | (-4.331 − (-19.437))/23.767 = 0.636 |
| F1-1 | I3 | r²SCAN | -8.424 | -9.968 | +18.392 | (-8.424 − (-9.968))/18.392 = 0.084 |
| F1-1 | I3 | HSE06 | -9.023 | -10.437 | +19.461 | (-9.023 − (-10.437))/19.461 = 0.073 |
| F1-1 | I4 | r²SCAN | -6.594 | -12.212 | +18.806 | (-6.594 − (-12.212))/18.806 = 0.299 |
| F1-1 | I4 | HSE06 | -6.709 | -13.168 | +19.877 | (-6.709 − (-13.168))/19.877 = 0.325 |
| F1-1 | I5 | r²SCAN | +3.209 | +11.479 | -14.688 | (3.209 − 11.479)/(-14.688) = 0.563 |
| F1-1 | I5 | HSE06 | +3.553 | +12.144 | -15.697 | (3.553 − 12.144)/(-15.697) = 0.547 |
| F1-1 | I6 | r²SCAN | -21.597 | -28.325 | +49.922 | (-21.597 − (-28.325))/49.922 = 0.135 |
| F1-1 | I6 | HSE06 | -21.510 | -28.697 | +50.207 | (-21.510 − (-28.697))/50.207 = 0.143 |
| F1-1 | I7 | r²SCAN | -4.283 | -17.432 | +21.715 | (-4.283 − (-17.432))/21.715 = 0.606 |
| F1-1 | I7 | HSE06 | -4.664 | -18.423 | +23.087 | (-4.664 − (-18.423))/23.087 = 0.596 |
| F1-1 | I8 | r²SCAN | -8.505 | -10.233 | +18.738 | (-8.505 − (-10.233))/18.738 = 0.092 |
| F1-1 | I8 | HSE06 | -9.023 | -10.908 | +19.931 | (-9.023 − (-10.908))/19.931 = 0.095 |
| F1-1 | I9 | r²SCAN | -5.875 | -11.090 | +16.964 | (-5.875 − (-11.090))/16.964 = 0.307 |
| F1-1 | I9 | HSE06 | -5.941 | -12.044 | +17.986 | (-5.941 − (-12.044))/17.986 = 0.339 |
| F1-1 | I10 | r²SCAN | -6.427 | -12.348 | +18.775 | (-6.427 − (-12.348))/18.775 = 0.315 |
| F1-1 | I10 | HSE06 | -7.066 | -12.865 | +19.930 | (-7.066 − (-12.865))/19.930 = 0.291 |
| F1-2 | I1 | r²SCAN | -3.964 | -9.870 | +13.834 | (-3.964 − (-9.870))/13.834 = 0.427 |
| F1-2 | I1 | HSE06 | -4.580 | -10.261 | +14.840 | (-4.580 − (-10.261))/14.840 = 0.383 |
| F1-2 | I2 | r²SCAN | -7.767 | -15.938 | +23.705 | (-7.767 − (-15.938))/23.705 = 0.345 |
| F1-2 | I2 | HSE06 | -8.102 | -17.111 | +25.213 | (-8.102 − (-17.111))/25.213 = 0.357 |
| F1-2 | I3 | r²SCAN | -7.605 | -10.116 | +17.721 | (-7.605 − (-10.116))/17.721 = 0.142 |
| F1-2 | I3 | HSE06 | -8.244 | -10.553 | +18.797 | (-8.244 − (-10.553))/18.797 = 0.123 |
| F1-2 | I4 | r²SCAN | -6.155 | -11.280 | +17.434 | (-6.155 − (-11.280))/17.434 = 0.294 |
| F1-2 | I4 | HSE06 | -6.299 | -12.166 | +18.465 | (-6.299 − (-12.166))/18.465 = 0.318 |
| F1-2 | I5 | r²SCAN | +2.194 | +12.514 | -14.707 | (2.194 − 12.514)/(-14.707) = 0.702 |
| F1-2 | I5 | HSE06 | +2.517 | +13.166 | -15.684 | (2.517 − 13.166)/(-15.684) = 0.679 |
| F1-2 | I6 | r²SCAN | -22.096 | -27.476 | +49.571 | (-22.096 − (-27.476))/49.571 = 0.109 |
| F1-2 | I6 | HSE06 | -22.057 | -27.798 | +49.855 | (-22.057 − (-27.798))/49.855 = 0.115 |
| F1-2 | I7 | r²SCAN | +1.929 | +12.394 | -14.324 | (1.929 − 12.394)/(-14.324) = 0.731 |
| F1-2 | I7 | HSE06 | +2.246 | +13.046 | -15.292 | (2.246 − 13.046)/(-15.292) = 0.706 |
| F1-2 | I8 | r²SCAN | -22.086 | -27.478 | +49.564 | (-22.086 − (-27.478))/49.564 = 0.109 |
| F1-2 | I8 | HSE06 | -22.044 | -27.801 | +49.845 | (-22.044 − (-27.801))/49.845 = 0.115 |
| F1-2 | I9 | r²SCAN | -5.727 | -14.344 | +20.071 | (-5.727 − (-14.344))/20.071 = 0.429 |
| F1-2 | I9 | HSE06 | -6.242 | -15.153 | +21.394 | (-6.242 − (-15.153))/21.394 = 0.417 |
| F1-2 | I10 | r²SCAN | -8.077 | -11.255 | +19.333 | (-8.077 − (-11.255))/19.333 = 0.164 |
| F1-2 | I10 | HSE06 | -8.381 | -12.130 | +20.511 | (-8.381 − (-12.130))/20.511 = 0.183 |
| F1-2 | I11 | r²SCAN | -5.868 | -14.295 | +20.164 | (-5.868 − (-14.295))/20.164 = 0.418 |
| F1-2 | I11 | HSE06 | -6.391 | -15.104 | +21.494 | (-6.391 − (-15.104))/21.494 = 0.405 |
| F1-2 | I12 | r²SCAN | -8.065 | -11.248 | +19.313 | (-8.065 − (-11.248))/19.313 = 0.165 |
| F1-2 | I12 | HSE06 | -8.364 | -12.126 | +20.489 | (-8.364 − (-12.126))/20.489 = 0.184 |
| F1-2 | I13 | r²SCAN | -7.748 | -15.953 | +23.702 | (-7.748 − (-15.953))/23.702 = 0.346 |
| F1-2 | I13 | HSE06 | -8.082 | -17.127 | +25.208 | (-8.082 − (-17.127))/25.208 = 0.359 |
| F1-2 | I14 | r²SCAN | -5.807 | -10.341 | +16.148 | (-5.807 − (-10.341))/16.148 = 0.281 |
| F1-2 | I14 | HSE06 | -5.868 | -11.292 | +17.159 | (-5.868 − (-11.292))/17.159 = 0.316 |
| F1-2 | I15 | r²SCAN | -8.275 | -11.938 | +20.214 | (-8.275 − (-11.938))/20.214 = 0.181 |
| F1-2 | I15 | HSE06 | -8.947 | -12.431 | +21.379 | (-8.947 − (-12.431))/21.379 = 0.163 |
| F1-2 | I16 | r²SCAN | -7.749 | -10.032 | +17.780 | (-7.749 − (-10.032))/17.780 = 0.128 |
| F1-2 | I16 | HSE06 | -8.403 | -10.460 | +18.863 | (-8.403 − (-10.460))/18.863 = 0.109 |
| F1-2 | I17 | r²SCAN | -3.927 | -9.894 | +13.821 | (-3.927 − (-9.894))/13.821 = 0.432 |
| F1-2 | I17 | HSE06 | -4.539 | -10.286 | +14.825 | (-4.539 − (-10.286))/14.825 = 0.388 |
| F1-2 | I18 | r²SCAN | -6.115 | -11.216 | +17.331 | (-6.115 − (-11.216))/17.331 = 0.294 |
| F1-2 | I18 | HSE06 | -6.264 | -12.088 | +18.353 | (-6.264 − (-12.088))/18.353 = 0.317 |
| F1-2 | I19 | r²SCAN | -8.296 | -11.919 | +20.215 | (-8.296 − (-11.919))/20.215 = 0.179 |
| F1-2 | I19 | HSE06 | -8.970 | -12.410 | +21.380 | (-8.970 − (-12.410))/21.380 = 0.161 |
| F1-2 | I20 | r²SCAN | -5.756 | -10.311 | +16.066 | (-5.756 − (-10.311))/16.066 = 0.284 |
| F1-2 | I20 | HSE06 | -5.825 | -11.245 | +17.070 | (-5.825 − (-11.245))/17.070 = 0.318 |
| Tl4HgI6 | I1 | r²SCAN | -1.880 | -2.666 | +4.546 | (-1.880 − (-2.666))/4.546 = 0.173 |
| Tl4HgI6 | I1 | HSE06 | -1.807 | -2.966 | +4.773 | (-1.807 − (-2.966))/4.773 = 0.243 |
| Tl4HgI6 | I2 | r²SCAN | -27.599 | -27.599 | +55.199 | (-27.599 − (-27.599))/55.199 = 0.000 |
| Tl4HgI6 | I2 | HSE06 | -28.106 | -28.106 | +56.211 | (-28.106 − (-28.106))/56.211 = 0.000 |
| MgTl4I6 | I1 | r²SCAN | +0.122 | +4.080 | -4.201 | (0.122 − 4.080)/(-4.201) = 0.942 |
| MgTl4I6 | I1 | HSE06 | +0.011 | +4.403 | -4.415 | (0.011 − 4.403)/(-4.415) = 0.995 |
| MgTl4I6 | I2 | r²SCAN | -2.712 | -2.712 | +5.424 | (-2.712 − (-2.712))/5.424 = 0.000 |
| MgTl4I6 | I2 | HSE06 | -3.043 | -3.043 | +6.085 | (-3.043 − (-3.043))/6.085 = 0.000 |
| RbMgI3 | I1 | r²SCAN | -1.639 | -15.497 | +17.136 | (-1.639 − (-15.497))/17.136 = 0.809 |
| RbMgI3 | I1 | HSE06 | -2.473 | -15.864 | +18.338 | (-2.473 − (-15.864))/18.338 = 0.730 |
| RbMgI3 | I2 | r²SCAN | +3.526 | +14.524 | -18.050 | (3.526 − 14.524)/(-18.050) = 0.609 |
| RbMgI3 | I2 | HSE06 | +3.765 | +15.202 | -18.967 | (3.765 − 15.202)/(-18.967) = 0.603 |
| RbMgI3 | I3 | r²SCAN | +2.901 | +3.714 | -6.614 | (2.901 − 3.714)/(-6.614) = 0.123 |
| RbMgI3 | I3 | HSE06 | +3.229 | +3.725 | -6.954 | (3.229 − 3.725)/(-6.954) = 0.071 |
| MgI2 | I1 | r²SCAN | +2.196 | +2.196 | -4.393 | (2.196 − 2.196)/(-4.393) = 0.000 |
| MgI2 | I1 | HSE06 | +2.394 | +2.394 | -4.789 | (2.394 − 2.394)/(-4.789) = 0.000 |

Taken together, the runs give these gradients.

| Phase | Site | Atoms | Vzz (10²¹ V/m²) | η |
| --- | --- | --- | --- | --- |
| F1-1 | I1 | 2 | +13.28 ± 0.50 | 0.38 ± 0.03 |
| F1-1 | I2 | 2 | +23.02 ± 0.75 | 0.64 ± <0.01 |
| F1-1 | I3 | 2 | +18.93 ± 0.53 | 0.08 ± 0.01 |
| F1-1 | I4 | 2 | +19.34 ± 0.54 | 0.31 ± 0.01 |
| F1-1 | I5 | 2 | -15.19 ± 0.50 | 0.55 ± 0.01 |
| F1-1 | I6 | 2 | +50.06 ± 0.14 | 0.14 ± <0.01 |
| F1-1 | I7 | 2 | +22.40 ± 0.69 | 0.60 ± 0.01 |
| F1-1 | I8 | 2 | +19.33 ± 0.60 | 0.09 ± <0.01 |
| F1-1 | I9 | 2 | +17.48 ± 0.51 | 0.32 ± 0.02 |
| F1-1 | I10 | 2 | +19.35 ± 0.58 | 0.30 ± 0.01 |
| F1-2 | I1 | 1 | +14.34 ± 0.50 | 0.41 ± 0.02 |
| F1-2 | I2 | 1 | +24.46 ± 0.75 | 0.35 ± 0.01 |
| F1-2 | I3 | 1 | +18.26 ± 0.54 | 0.13 ± 0.01 |
| F1-2 | I4 | 1 | +17.95 ± 0.52 | 0.31 ± 0.01 |
| F1-2 | I5 | 1 | -15.20 ± 0.49 | 0.69 ± 0.01 |
| F1-2 | I6 | 1 | +49.71 ± 0.14 | 0.11 ± <0.01 |
| F1-2 | I7 | 1 | -14.81 ± 0.48 | 0.72 ± 0.01 |
| F1-2 | I8 | 1 | +49.70 ± 0.14 | 0.11 ± <0.01 |
| F1-2 | I9 | 1 | +20.73 ± 0.66 | 0.42 ± 0.01 |
| F1-2 | I10 | 1 | +19.92 ± 0.59 | 0.17 ± 0.01 |
| F1-2 | I11 | 1 | +20.83 ± 0.66 | 0.41 ± 0.01 |
| F1-2 | I12 | 1 | +19.90 ± 0.59 | 0.17 ± 0.01 |
| F1-2 | I13 | 1 | +24.45 ± 0.75 | 0.35 ± 0.01 |
| F1-2 | I14 | 1 | +16.65 ± 0.51 | 0.30 ± 0.02 |
| F1-2 | I15 | 1 | +20.80 ± 0.58 | 0.17 ± 0.01 |
| F1-2 | I16 | 1 | +18.32 ± 0.54 | 0.12 ± 0.01 |
| F1-2 | I17 | 1 | +14.32 ± 0.50 | 0.41 ± 0.02 |
| F1-2 | I18 | 1 | +17.84 ± 0.51 | 0.31 ± 0.01 |
| F1-2 | I19 | 1 | +20.80 ± 0.58 | 0.17 ± 0.01 |
| F1-2 | I20 | 1 | +16.57 ± 0.50 | 0.30 ± 0.02 |
| Tl4HgI6 | I1 | 8 | +4.66 ± 0.11 | 0.21 ± 0.04 |
| Tl4HgI6 | I2 | 4 | +55.70 ± 0.51 | 0.00 ± <0.01 |
| MgTl4I6 | I1 | 8 | -4.31 ± 0.11 | 0.97 ± 0.03 |
| MgTl4I6 | I2 | 4 | +5.75 ± 0.33 | 0.00 ± <0.01 |
| RbMgI3 | I1 | 4 | +17.74 ± 0.60 | 0.77 ± 0.04 |
| RbMgI3 | I2 | 4 | -18.51 ± 0.46 | 0.61 ± <0.01 |
| RbMgI3 | I3 | 4 | -6.78 ± 0.17 | 0.10 ± 0.03 |
| MgI2 | I1 | 2 | -4.59 ± 0.20 | 0.00 ± <0.01 |

The DFT code runs printed above had no spin, so they give no magnetic field at a nucleus.

### Pictures

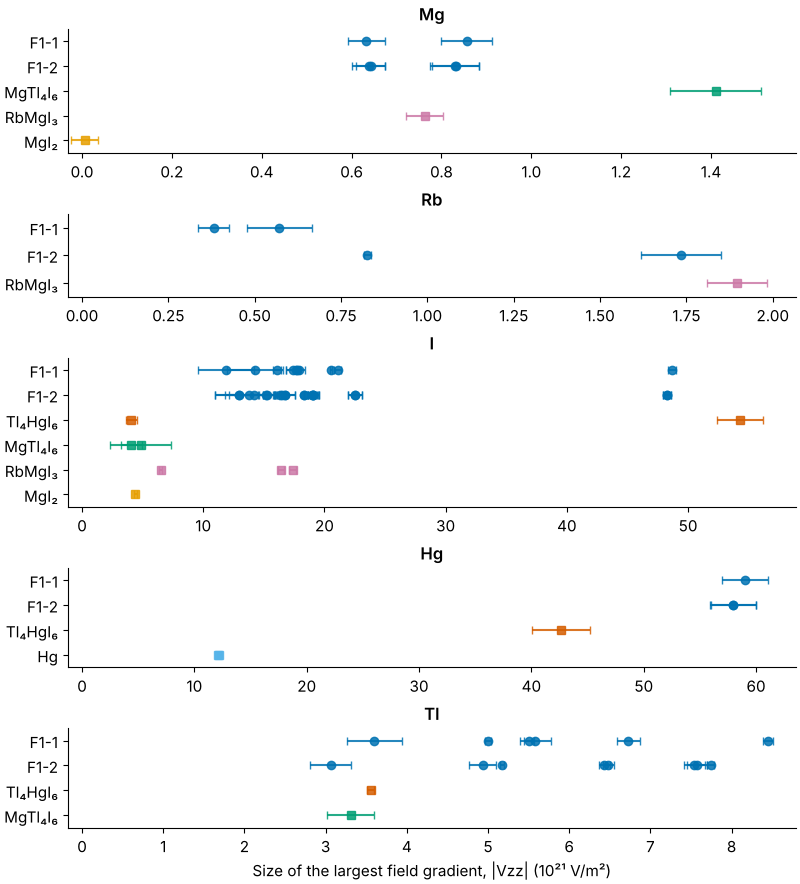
The size of the largest principal field gradient, |Vzz|, at each site of RbMg2Tl4HgI10 (F1), as circles, and of its competing phases, as squares, in VASP's r²SCAN. A bar is the change to LAK. Each element has its own scale.


Each is the whole time from the start to the converged result. Like runs can differ several times over from one machine to another.

```
Our DFT code, r²SCAN, densities at the nuclei, RbMg2Tl4HgI10 (F1-1), 36 atoms, 500 eV, 2×2×2 k-points: 0.47 min on 16 virtual CPU cores (Intel(R) Xeon(R) Processor)
Our DFT code, HSE06, densities at the nuclei, RbMg2Tl4HgI10 (F1-1), 36 atoms, 500 eV, 2×2×2 k-points: 21.9 min on 16 virtual CPU cores (Intel(R) Xeon(R) Processor @ 2.30GHz)
Our DFT code, r²SCAN, densities at the nuclei, RbMg2Tl4HgI10 (F1-2), 36 atoms, 500 eV, 2×2×2 k-points: 0.77 min on 16 virtual CPU cores (Intel(R) Xeon(R) Processor @ 2.30GHz)
Our DFT code, HSE06, densities at the nuclei, RbMg2Tl4HgI10 (F1-2), 36 atoms, 500 eV, 2×2×2 k-points: 17.8 min on 16 virtual CPU cores (Intel(R) Xeon(R) Processor @ 2.30GHz)
Our DFT code, r²SCAN, densities at the nuclei, Tl4HgI6, 22 atoms, 500 eV, 2×2×2 k-points: 0.33 min on 16 virtual CPU cores (Intel(R) Xeon(R) Processor @ 2.30GHz)
Our DFT code, HSE06, densities at the nuclei, Tl4HgI6, 22 atoms, 500 eV, 2×2×2 k-points: 2.4 min on 16 virtual CPU cores (Intel(R) Xeon(R) Processor @ 2.30GHz)
Our DFT code, r²SCAN, densities at the nuclei, MgTl4I6, 22 atoms, 500 eV, 2×2×2 k-points: 0.15 min on 16 virtual CPU cores (Intel(R) Xeon(R) Processor)
Our DFT code, HSE06, densities at the nuclei, MgTl4I6, 22 atoms, 500 eV, 2×2×2 k-points: 1.6 min on 16 virtual CPU cores (Intel(R) Xeon(R) Processor @ 2.30GHz)
Our DFT code, r²SCAN, densities at the nuclei, RbMgI3, 20 atoms, 500 eV, 4×2×1 k-points: 0.30 min on 16 virtual CPU cores (Intel(R) Xeon(R) Processor @ 2.30GHz)
Our DFT code, HSE06, densities at the nuclei, RbMgI3, 20 atoms, 500 eV, 4×2×1 k-points: 3.2 min on 16 virtual CPU cores (Intel(R) Xeon(R) Processor @ 2.30GHz)
Our DFT code, r²SCAN, densities at the nuclei, MgI2, 3 atoms, 500 eV, 5×5×3 k-points: 0.07 min on 16 virtual CPU cores (Intel(R) Xeon(R) Processor @ 2.50GHz)
Our DFT code, HSE06, densities at the nuclei, MgI2, 3 atoms, 500 eV, 5×5×3 k-points: 0.30 min on 16 virtual CPU cores (Intel(R) Xeon(R) Processor @ 2.30GHz)
```

Further known sources of error: the mesh of k-points or wave vectors; the PAW files or their frozen cores.

## Core-level photoemission of RbMg2Tl4HgI10, polymorph F1

A core electron's binding energy is the cost of taking it out, and has two parts. The first is the depth of its level in the ground state, which follows the electrostatic potential at the atom. The second is the energy that the other electrons gain as they screen the hole. The second's change between crystals can outweigh the first's, so both are calculated. What the hole adds to the depth is E(hole) − E(ground) + the level in that supercell + the images' correction, or in a metal less the Fermi level in place of that correction. Softer PAW files move the zero of all levels, so a supercell's level differs from that in the crystal's own cell.

The depths come from the crystal's own cell, in r²SCAN at a cutoff of 500 eV, on the structure that r²SCAN+rVV10 relaxed. They are repeated in LAK, a meta-GGA of another design, for an error bar. A level includes exchange and correlation, and feels the potential over its own shell, so its shifts differ from shell to shell, and from those of the electrostatic potential at the core. The holes are made one at a time in supercells, in the same functional at 450 eV with the atoms held, and with softer PAW files for the atoms that only screen. They are made on sites that are picked to differ in depth and in neighbours, and each other site takes the screening of the one that is most like it in both.

Every energy with a hole holds a constant of that atom's PAW file, so the sums below aren't binding energies, and only their differences between crystals or sites have meaning. Each crystal's energies are counted from its own valence top, or from its Fermi level if it has no gap. A spectrometer counts from the Fermi level, whose place in a gap depends on the sample, so a measurement would shift all of one insulator's lines together, and their spacings are the safer test. Spin–orbit partners, multiplets and satellites aren't calculated.

Orderings of polymorph F1: F1-1, P2, 36 atoms, standing for orderings with 72% of the polymorph's weight at 300 K; F1-2, P1, 36 atoms, standing for orderings with 27% of the polymorph's weight at 300 K. Taken as metals: Hg. Within 0.1 Å F1-2 has the symmetry P2, so small splittings between sites which that makes alike may be left over from the relaxation.

For reference, Tl4HgI6, MgTl4I6, RbMgI3, MgI2 and Hg are relaxed in the same way and put through the same calculation. They made up the lowest mixture of competing phases at 0 K in the learned potential of the structure search. DFT may favour another mixture, so a sample that split could hold other phases, with other spectra.

### RbMg2Tl4HgI10, polymorph F1, ordering F1-1

Within 0.02 Å its space group is P2, and its cell of 36 atoms has these vectors in Å, which fix x, y and z: a₁ = (10.5151, -0.0308, -0.0001); a₂ = (2.5294, 10.2237, -0.0009); a₃ = (0.0001, 0.0022, 13.0566). Each atom's number in VASP's tables for this cell (a supercell has its own), its site and its fractional coordinates are:

(This output is printed above, under “NMR shieldings of RbMg2Tl4HgI10, polymorph F1”.)

(This table is printed above, under “NMR shieldings of RbMg2Tl4HgI10, polymorph F1”.)

The ground state in r²SCAN, on a 3×3×2 mesh, where the highest filled level is at 1.2713 and the lowest empty one at 3.8636 eV. Its core levels, by atom, are:

```
       N       E                     dE             d eps       ncg     rms          rms(c)
DAV:  11    -0.109808449198E+04   -0.53485E-05   -0.25805E-05  3885   0.188E-02
   1 F= -.10980845E+04 E0= -.10980845E+04  d E =-.386990E-24

the core state eigenenergies are
   1-  1s  -1276.1131  2s    -80.4011  2p    -46.5233
   2-  1s  -1276.1601  2s    -80.4460  2p    -46.5683
   3-  1s  -1276.1125  2s    -80.4004  2p    -46.5227
   4-  1s  -1276.1591  2s    -80.4450  2p    -46.5673
   5-  1s -15107.2121  2s  -2029.2744  2p  -1802.9644  3s   -303.1280  3p   -229.2626
       3d   -106.6830
   6-  1s -15107.1323  2s  -2029.1958  2p  -1802.8857  3s   -303.0523  3p   -229.1870
       3d   -106.6075
   7-  1s -33095.8148  2s  -5134.1382  2p  -4613.7890  3s  -1041.6555  3p   -871.8474
       3d   -617.7647  4s   -181.5547  4p   -127.7770  4d    -48.7196
   8-  1s -33095.8317  2s  -5134.1577  2p  -4613.8082  3s  -1041.6785  3p   -871.8704
       3d   -617.7873  4s   -181.5827  4p   -127.8054  4d    -48.7497
   9-  1s -33095.9722  2s  -5134.2985  2p  -4613.9489  3s  -1041.8199  3p   -872.0118
       3d   -617.9287  4s   -181.7256  4p   -127.9485  4d    -48.8932
  10-  1s -33096.0129  2s  -5134.3401  2p  -4613.9904  3s  -1041.8625  3p   -872.0544
       3d   -617.9712  4s   -181.7697  4p   -127.9927  4d    -48.9379
  11-  1s -33095.3080  2s  -5133.6294  2p  -4613.2805  3s  -1041.1425  3p   -871.3344
       3d   -617.2521  4s   -181.0342  4p   -127.2557  4d    -48.1960
  12-  1s -33096.0776  2s  -5134.3948  2p  -4614.0463  3s  -1041.9065  3p   -872.0984
       3d   -618.0160  4s   -181.7974  4p   -128.0189  4d    -48.9574
  13-  1s -33095.3078  2s  -5133.6291  2p  -4613.2803  3s  -1041.1423  3p   -871.3342
       3d   -617.2519  4s   -181.0341  4p   -127.2555  4d    -48.1958
  14-  1s -33096.0786  2s  -5134.3957  2p  -4614.0472  3s  -1041.9074  3p   -872.0994
       3d   -618.0169  4s   -181.7983  4p   -128.0198  4d    -48.9583
  15-  1s -33095.8496  2s  -5134.1769  2p  -4613.8271  3s  -1041.6996  3p   -871.8915
       3d   -617.8083  4s   -181.6075  4p   -127.8306  4d    -48.7760
  16-  1s -33095.9703  2s  -5134.2958  2p  -4613.9463  3s  -1041.8159  3p   -872.0078
       3d   -617.9248  4s   -181.7193  4p   -127.9419  4d    -48.8859
  17-  1s -33095.8480  2s  -5134.1752  2p  -4613.8255  3s  -1041.6980  3p   -871.8898
       3d   -617.8066  4s   -181.6058  4p   -127.8289  4d    -48.7743
  18-  1s -33095.9714  2s  -5134.2969  2p  -4613.9474  3s  -1041.8170  3p   -872.0089
       3d   -617.9259  4s   -181.7204  4p   -127.9430  4d    -48.8870
  19-  1s -33095.8316  2s  -5134.1576  2p  -4613.8080  3s  -1041.6783  3p   -871.8702
       3d   -617.7872  4s   -181.5826  4p   -127.8053  4d    -48.7496
  20-  1s -33095.9538  2s  -5134.2802  2p  -4613.9306  3s  -1041.8016  3p   -871.9935
       3d   -617.9104  4s   -181.7071  4p   -127.9300  4d    -48.8747
  21-  1s -33095.9946  2s  -5134.3201  2p  -4613.9706  3s  -1041.8406  3p   -872.0325
       3d   -617.9494  4s   -181.7448  4p   -127.9675  4d    -48.9117
  22-  1s -33095.9732  2s  -5134.2995  2p  -4613.9499  3s  -1041.8209  3p   -872.0128
       3d   -617.9297  4s   -181.7267  4p   -127.9496  4d    -48.8943
  23-  1s -33095.8115  2s  -5134.1348  2p  -4613.7856  3s  -1041.6521  3p   -871.8440
       3d   -617.7612  4s   -181.5512  4p   -127.7735  4d    -48.7161
  24-  1s -33096.0126  2s  -5134.3397  2p  -4613.9900  3s  -1041.8621  3p   -872.0540
       3d   -617.9708  4s   -181.7693  4p   -127.9923  4d    -48.9375
  25-  1s -33095.9958  2s  -5134.3213  2p  -4613.9718  3s  -1041.8418  3p   -872.0337
       3d   -617.9507  4s   -181.7461  4p   -127.9688  4d    -48.9129
  26-  1s -33095.9532  2s  -5134.2796  2p  -4613.9300  3s  -1041.8010  3p   -871.9929
       3d   -617.9098  4s   -181.7065  4p   -127.9293  4d    -48.8741
  27-  1s -83357.9336  2s -14813.0809  2p -12780.9354  3s  -3531.7085  3p  -2942.9847
       3d  -2325.6032  4s   -784.8220  4p   -590.7556  4d   -360.2769  4f   -104.5612
  28-  1s -83357.9331  2s -14813.0803  2p -12780.9348  3s  -3531.7079  3p  -2942.9841
       3d  -2325.6027  4s   -784.8214  4p   -590.7550  4d   -360.2763  4f   -104.5606
  29-  1s -85808.6914  2s -15317.0034  2p -13180.9254  3s  -3672.0088  3p  -3055.5902
       3d  -2419.0803  4s   -827.1888  4p   -624.0645  4d   -385.7976  4f   -122.0270
       5p    -75.6535
  30-  1s -85808.6960  2s -15317.0078  2p -13180.9299  3s  -3672.0130  3p  -3055.5944
       3d  -2419.0846  4s   -827.1928  4p   -624.0685  4d   -385.8016  4f   -122.0310
       5p    -75.6573
  31-  1s -85808.6914  2s -15317.0033  2p -13180.9254  3s  -3672.0088  3p  -3055.5902
       3d  -2419.0803  4s   -827.1888  4p   -624.0646  4d   -385.7977  4f   -122.0271
       5p    -75.6536
  32-  1s -85808.6968  2s -15317.0085  2p -13180.9306  3s  -3672.0137  3p  -3055.5951
       3d  -2419.0852  4s   -827.1934  4p   -624.0691  4d   -385.8022  4f   -122.0316
       5p    -75.6578
  33-  1s -85808.8303  2s -15317.1385  2p -13181.0607  3s  -3672.1419  3p  -3055.7233
       3d  -2419.2134  4s   -827.3194  4p   -624.1949  4d   -385.9276  4f   -122.1567
       5p    -75.7814
  34-  1s -85808.6896  2s -15317.0009  2p -13180.9230  3s  -3672.0059  3p  -3055.5873
       3d  -2419.0774  4s   -827.1853  4p   -624.0610  4d   -385.7940  4f   -122.0233
       5p    -75.6492
  35-  1s -85808.6932  2s -15317.0058  2p -13180.9279  3s  -3672.0114  3p  -3055.5928
       3d  -2419.0829  4s   -827.1918  4p   -624.0676  4d   -385.8008  4f   -122.0302
       5p    -75.6578
  36-  1s -85808.5691  2s -15316.8795  2p -13180.8017  3s  -3671.8840  3p  -3055.4654
       3d  -2418.9555  4s   -827.0629  4p   -623.9385  4d   -385.6715  4f   -121.9007
       5p    -75.5269
```

The ground state in LAK, on a 3×3×2 mesh, where the highest filled level is at 1.4396 and the lowest empty one at 4.1217 eV. Its core levels, by atom, are:

```
       N       E                     dE             d eps       ncg     rms          rms(c)
DAV:  13     0.123099865995E+04   -0.18187E-06   -0.49433E-06  3225   0.111E-02
   1 F= 0.12309987E+04 E0= 0.12309987E+04  d E =-.200660E-29

the core state eigenenergies are
   1-  1s  -1277.6466  2s    -81.8857  2p    -47.5731
   2-  1s  -1277.6928  2s    -81.9292  2p    -47.6166
   3-  1s  -1277.6456  2s    -81.8847  2p    -47.5721
   4-  1s  -1277.6921  2s    -81.9285  2p    -47.6159
   5-  1s -15123.0555  2s  -2037.4929  2p  -1812.0681  3s   -306.9271  3p   -232.8223
       3d   -109.6832
   6-  1s -15122.9650  2s  -2037.4044  2p  -1811.9793  3s   -306.8427  3p   -232.7380
       3d   -109.5989
   7-  1s -33120.0479  2s  -5147.7355  2p  -4628.5666  3s  -1047.0015  3p   -877.3649
       3d   -623.9750  4s   -184.1613  4p   -130.2838  4d    -50.7362
   8-  1s -33120.0766  2s  -5147.7662  2p  -4628.5971  3s  -1047.0345  3p   -877.3980
       3d   -624.0079  4s   -184.1979  4p   -130.3205  4d    -50.7738
   9-  1s -33120.1994  2s  -5147.8903  2p  -4628.7210  3s  -1047.1608  3p   -877.5243
       3d   -624.1340  4s   -184.3283  4p   -130.4514  4d    -50.9062
  10-  1s -33120.2507  2s  -5147.9416  2p  -4628.7723  3s  -1047.2119  3p   -877.5754
       3d   -624.1852  4s   -184.3788  4p   -130.5018  4d    -50.9562
  11-  1s -33119.4942  2s  -5147.1827  2p  -4628.0139  3s  -1046.4486  3p   -876.8121
       3d   -623.4222  4s   -183.6083  4p   -129.7311  4d    -50.1840
  12-  1s -33120.2689  2s  -5147.9552  2p  -4628.7864  3s  -1047.2224  3p   -877.5859
       3d   -624.1957  4s   -184.3859  4p   -130.5093  4d    -50.9612
  13-  1s -33119.4938  2s  -5147.1823  2p  -4628.0135  3s  -1046.4482  3p   -876.8117
       3d   -623.4219  4s   -183.6080  4p   -129.7308  4d    -50.1837
  14-  1s -33120.2699  2s  -5147.9563  2p  -4628.7875  3s  -1047.2235  3p   -877.5869
       3d   -624.1967  4s   -184.3869  4p   -130.5103  4d    -50.9622
  15-  1s -33120.0849  2s  -5147.7761  2p  -4628.6068  3s  -1047.0471  3p   -877.4106
       3d   -624.0203  4s   -184.2153  4p   -130.3385  4d    -50.7933
  16-  1s -33120.2017  2s  -5147.8916  2p  -4628.7225  3s  -1047.1605  3p   -877.5240
       3d   -624.1339  4s   -184.3251  4p   -130.4479  4d    -50.9016
  17-  1s -33120.0833  2s  -5147.7745  2p  -4628.6052  3s  -1047.0455  3p   -877.4090
       3d   -624.0187  4s   -184.2137  4p   -130.3369  4d    -50.7918
  18-  1s -33120.2028  2s  -5147.8927  2p  -4628.7235  3s  -1047.1616  3p   -877.5251
       3d   -624.1350  4s   -184.3261  4p   -130.4489  4d    -50.9027
  19-  1s -33120.0766  2s  -5147.7661  2p  -4628.5971  3s  -1047.0345  3p   -877.3979
       3d   -624.0079  4s   -184.1979  4p   -130.3205  4d    -50.7737
  20-  1s -33120.1960  2s  -5147.8859  2p  -4628.7167  3s  -1047.1547  3p   -877.5182
       3d   -624.1281  4s   -184.3190  4p   -130.4417  4d    -50.8954
  21-  1s -33120.2121  2s  -5147.9029  2p  -4628.7337  3s  -1047.1736  3p   -877.5371
       3d   -624.1468  4s   -184.3413  4p   -130.4645  4d    -50.9194
  22-  1s -33120.2003  2s  -5147.8912  2p  -4628.7219  3s  -1047.1618  3p   -877.5253
       3d   -624.1350  4s   -184.3293  4p   -130.4525  4d    -50.9072
  23-  1s -33120.0447  2s  -5147.7322  2p  -4628.5634  3s  -1046.9982  3p   -877.3616
       3d   -623.9718  4s   -184.1579  4p   -130.2804  4d    -50.7327
  24-  1s -33120.2504  2s  -5147.9413  2p  -4628.7720  3s  -1047.2116  3p   -877.5751
       3d   -624.1848  4s   -184.3785  4p   -130.5015  4d    -50.9558
  25-  1s -33120.2131  2s  -5147.9040  2p  -4628.7347  3s  -1047.1747  3p   -877.5382
       3d   -624.1479  4s   -184.3425  4p   -130.4657  4d    -50.9206
  26-  1s -33120.1955  2s  -5147.8854  2p  -4628.7162  3s  -1047.1542  3p   -877.5176
       3d   -624.1276  4s   -184.3184  4p   -130.4412  4d    -50.8948
  27-  1s -83392.5279  2s -14834.9488  2p -12804.9922  3s  -3541.4834  3p  -2953.3464
       3d  -2337.3280  4s   -789.3949  4p   -595.2676  4d   -364.8529  4f   -108.5414
  28-  1s -83392.5273  2s -14834.9483  2p -12804.9917  3s  -3541.4828  3p  -2953.3458
       3d  -2337.3275  4s   -789.3943  4p   -595.2670  4d   -364.8523  4f   -108.5407
  29-  1s -85843.4719  2s -15339.1715  2p -13205.4231  3s  -3681.9985  3p  -3066.1890
       3d  -2431.0091  4s   -831.9059  4p   -628.7208  4d   -390.5256  4f   -126.2000
       5p    -77.0268
  30-  1s -85843.4776  2s -15339.1769  2p -13205.4286  3s  -3682.0036  3p  -3066.1941
       3d  -2431.0142  4s   -831.9106  4p   -628.7255  4d   -390.5302  4f   -126.2046
       5p    -77.0304
  31-  1s -85843.4723  2s -15339.1718  2p -13205.4234  3s  -3681.9988  3p  -3066.1893
       3d  -2431.0094  4s   -831.9063  4p   -628.7211  4d   -390.5260  4f   -126.2004
       5p    -77.0271
  32-  1s -85843.4781  2s -15339.1774  2p -13205.4291  3s  -3682.0041  3p  -3066.1946
       3d  -2431.0147  4s   -831.9111  4p   -628.7260  4d   -390.5308  4f   -126.2051
       5p    -77.0309
  33-  1s -85843.6004  2s -15339.2946  2p -13205.5465  3s  -3682.1186  3p  -3066.3090
       3d  -2431.1293  4s   -832.0217  4p   -628.8360  4d   -390.6401  4f   -126.3140
       5p    -77.1312
  34-  1s -85843.4690  2s -15339.1676  2p -13205.4192  3s  -3681.9939  3p  -3066.1844
       3d  -2431.0045  4s   -831.9004  4p   -628.7151  4d   -390.5198  4f   -126.1941
       5p    -77.0187
  35-  1s -85843.4864  2s -15339.1866  2p -13205.4382  3s  -3682.0137  3p  -3066.2041
       3d  -2431.0242  4s   -831.9212  4p   -628.7362  4d   -390.5411  4f   -126.2155
       5p    -77.0425
  36-  1s -85843.3342  2s -15339.0312  2p -13205.2829  3s  -3681.8566  3p  -3066.0470
       3d  -2430.8672  4s   -831.7617  4p   -628.5763  4d   -390.3808  4f   -126.0549
       5p    -76.8766
```

A level's depth is the highest filled level less its own energy:

| Site | Shell | Depth in r²SCAN (eV) | Depth in LAK (eV) |
| --- | --- | --- | --- |
| Mg1 | 2p | 47.794 | 49.012 |
| Mg2 | 2p | 47.839 | 49.056 |
| Rb1 | 3d | 107.954 | 111.123 |
| Rb2 | 3d | 107.879 | 111.038 |
| I1 | 3d | 619.034 | 625.413 |
| I2 | 3d | 619.059 | 625.447 |
| I3 | 3d | 619.201 | 625.574 |
| I4 | 3d | 619.242 | 625.625 |
| I5 | 3d | 618.523 | 624.862 |
| I6 | 3d | 619.288 | 625.636 |
| I7 | 3d | 619.079 | 625.459 |
| I8 | 3d | 619.197 | 625.574 |
| I9 | 3d | 619.181 | 625.567 |
| I10 | 3d | 619.221 | 625.587 |
| Hg1 | 4f | 105.832 | 109.981 |
| Tl1 | 4f | 123.298 | 127.640 |
| Tl2 | 4f | 123.303 | 127.644 |
| Tl3 | 4f | 123.428 | 127.754 |
| Tl4 | 4f | 123.295 | 127.634 |
| Tl5 | 4f | 123.301 | 127.655 |
| Tl6 | 4f | 123.172 | 127.495 |

Its holes are made in a supercell of 72 atoms, in which a hole's images lie at least 13.0 Å away. The electron leaves the cell, whose charge a uniform background cancels.

The charge's images are screened by the electrons' permittivity, which r²SCAN gives, for independent particles and at zero frequency, as:

```
  frequency dependent      REAL DIELECTRIC FUNCTION (independent particle, no local field effects) density-density
     E(ev)        X           Y           Z
  ------------------------------------------------
    0.000000    5.065339    4.979930    4.840492
```

Only the diagonal is shown and used.

With it, Ewald's sum for a point charge in this supercell gives 0.293 eV, which the images have taken off the hole's energy and is added back.

A hole in Mg1's 2p shell, on a 2×2×2 mesh. The settings with the hole are below, and then the last cycles without it and with it.

```
ENCUT = 450
LREAL = Auto
NBANDS = 221
ISMEAR = 0
SIGMA = 0.03
METAGGA = R2SCAN
ICORELEVEL = 2
CLNT = 1
CLN = 2
CLL = 1
CLZ = 1
NELECT = 420.0

       N       E                     dE             d eps       ncg     rms          rms(c)
DAV:   6    -0.218944858143E+04    0.31941E-03   -0.13920E-03  4275   0.595E-02    0.171E-01
DAV:   7    -0.218944861928E+04   -0.37853E-04   -0.58017E-04  3780   0.340E-02
   1 F= -.21894486E+04 E0= -.21894486E+04  d E =-.673169E-19
the core state eigenenergies are
   1-  1s  -1276.2259  2s    -80.5139  2p    -46.6361

       N       E                     dE             d eps       ncg     rms          rms(c)
DAV:  13    -0.218084777705E+04   -0.13580E-03   -0.33566E-03  4290   0.102E-01    0.171E-01
DAV:  14    -0.218084775384E+04    0.23209E-04   -0.54375E-04  3540   0.526E-02
   1 F= -.21808478E+04 E0= -.21808478E+04  d E =-.103836E-14
```

VASP's list of core levels for the supercell without the hole has it at -46.6361 eV. So the hole adds (-2180.848) − (-2189.449) + (-46.636) + 0.293 = -37.742 eV to the level's depth.

A hole in Rb2's 3d shell, on a 2×2×2 mesh. The settings with the hole are below, and then the last cycles without it and with it.

```
ENCUT = 450
LREAL = Auto
NBANDS = 222
ISMEAR = 0
SIGMA = 0.03
NELECT = 422.0
METAGGA = R2SCAN
ICORELEVEL = 2
CLNT = 2
CLN = 3
CLL = 2
CLZ = 1

       N       E                     dE             d eps       ncg     rms          rms(c)
DAV:   7    -0.219171723867E+04   -0.98369E-04   -0.22863E-03  4260   0.754E-02    0.238E-01
DAV:   8    -0.219171726122E+04   -0.22553E-04   -0.18302E-04  2685   0.296E-02
   1 F= -.21917173E+04 E0= -.21917173E+04  d E =-.472557E-12
the core state eigenenergies are
   9-  1s -15107.1855  2s  -2029.2479  2p  -1802.9379  3s   -303.1022  3p   -229.2368
       3d   -106.6572

       N       E                     dE             d eps       ncg     rms          rms(c)
DAV:  26    -0.229536392275E+04   -0.23351E-03   -0.19295E-03  3900   0.658E-02    0.179E-01
DAV:  27    -0.229536390299E+04    0.19758E-04   -0.74945E-05  2175   0.198E-02
   1 F= -.22953639E+04 E0= -.22953639E+04  d E =-.763366E-12
```

VASP's list of core levels for the supercell without the hole has it at -106.6572 eV. So the hole adds (-2295.364) − (-2191.717) + (-106.657) + 0.293 = -210.011 eV to the level's depth.

A hole in I1's 3d shell, on a 2×2×2 mesh. The settings with the hole are below, and then the last cycles without it and with it.

```
ENCUT = 450
LREAL = Auto
NBANDS = 221
ISMEAR = 0
SIGMA = 0.03
METAGGA = R2SCAN
ICORELEVEL = 2
CLNT = 3
CLN = 3
CLL = 2
CLZ = 1
NELECT = 420.0

       N       E                     dE             d eps       ncg     rms          rms(c)
DAV:   6    -0.218945054351E+04    0.32561E-03   -0.16425E-03  4080   0.619E-02    0.142E-01
DAV:   7    -0.218945055722E+04   -0.13712E-04   -0.62177E-04  3915   0.362E-02
   1 F= -.21894506E+04 E0= -.21894506E+04  d E =-.197200E-16
the core state eigenenergies are
  13-  1s -33095.9251  2s  -5134.2483  2p  -4613.8991  3s  -1041.7654  3p   -871.9573
       3d   -617.8745  4s   -181.6640  4p   -127.8863  4d    -48.8288

       N       E                     dE             d eps       ncg     rms          rms(c)
DAV:  32    -0.217266116979E+04    0.73078E-03   -0.13237E-03  4335   0.841E-02    0.509E-01
DAV:  33    -0.217266111678E+04    0.53000E-04   -0.41328E-04  3360   0.332E-02
   1 F= -.21726611E+04 E0= -.21726611E+04  d E =-.122288E-11
```

VASP's list of core levels for the supercell without the hole has it at -617.8745 eV. So the hole adds (-2172.661) − (-2189.451) + (-617.875) + 0.293 = -600.792 eV to the level's depth.

A hole in I2's 3d shell, on a 2×2×2 mesh. The settings with the hole are below, and then the last cycles without it and with it.

```
ENCUT = 450
LREAL = Auto
NBANDS = 221
ISMEAR = 0
SIGMA = 0.03
METAGGA = R2SCAN
ICORELEVEL = 2
CLNT = 3
CLN = 3
CLL = 2
CLZ = 1
NELECT = 420.0

       N       E                     dE             d eps       ncg     rms          rms(c)
DAV:   6    -0.218945028623E+04    0.31999E-03   -0.16189E-03  4065   0.618E-02    0.144E-01
DAV:   7    -0.218945029785E+04   -0.11622E-04   -0.63491E-04  3930   0.367E-02
   1 F= -.21894503E+04 E0= -.21894503E+04  d E =-.304157E-17
the core state eigenenergies are
  13-  1s -33095.9361  2s  -5134.2624  2p  -4613.9128  3s  -1041.7834  3p   -871.9753
       3d   -617.8922  4s   -181.6881  4p   -127.9109  4d    -48.8553

       N       E                     dE             d eps       ncg     rms          rms(c)
DAV:  36    -0.217256797484E+04    0.67585E-03   -0.10602E-03  4155   0.566E-02    0.481E-01
DAV:  37    -0.217256793828E+04    0.36569E-04   -0.15520E-04  2580   0.221E-02
   1 F= -.21725679E+04 E0= -.21725679E+04  d E =-.182010E-21
```

VASP's list of core levels for the supercell without the hole has it at -617.8922 eV. So the hole adds (-2172.568) − (-2189.450) + (-617.892) + 0.293 = -600.717 eV to the level's depth.

A hole in I4's 3d shell, on a 2×2×2 mesh. The settings with the hole are below, and then the last cycles without it and with it.

```
ENCUT = 450
LREAL = Auto
NBANDS = 221
ISMEAR = 0
SIGMA = 0.03
METAGGA = R2SCAN
ICORELEVEL = 2
CLNT = 3
CLN = 3
CLL = 2
CLZ = 1
NELECT = 420.0

       N       E                     dE             d eps       ncg     rms          rms(c)
DAV:   6    -0.218945083289E+04    0.31538E-03   -0.16607E-03  4065   0.625E-02    0.140E-01
DAV:   7    -0.218945084340E+04   -0.10506E-04   -0.61956E-04  3885   0.362E-02
   1 F= -.21894508E+04 E0= -.21894508E+04  d E =-.128302E-16
the core state eigenenergies are
  13-  1s -33096.1167  2s  -5134.4444  2p  -4614.0946  3s  -1041.9675  3p   -872.1594
       3d   -618.0761  4s   -181.8758  4p   -128.0990  4d    -49.0445

       N       E                     dE             d eps       ncg     rms          rms(c)
DAV:  15    -0.217239356298E+04    0.11110E-03   -0.26644E-04  3315   0.368E-02    0.299E-01
DAV:  16    -0.217239355580E+04    0.71836E-05   -0.17997E-04  2880   0.224E-02
   1 F= -.21723936E+04 E0= -.21723936E+04  d E =-.798115E-17
```

VASP's list of core levels for the supercell without the hole has it at -618.0761 eV. So the hole adds (-2172.394) − (-2189.451) + (-618.076) + 0.293 = -600.725 eV to the level's depth.

A hole in I5's 3d shell, on a 2×2×2 mesh. The settings with the hole are below, and then the last cycles without it and with it.

```
ENCUT = 450
LREAL = Auto
NBANDS = 221
ISMEAR = 0
SIGMA = 0.03
METAGGA = R2SCAN
ICORELEVEL = 2
CLNT = 3
CLN = 3
CLL = 2
CLZ = 1
NELECT = 420.0

       N       E                     dE             d eps       ncg     rms          rms(c)
DAV:   6    -0.218944951823E+04    0.32328E-03   -0.18711E-03  4140   0.667E-02    0.130E-01
DAV:   7    -0.218944955499E+04   -0.36758E-04   -0.54793E-04  3900   0.336E-02
   1 F= -.21894496E+04 E0= -.21894496E+04  d E =-.879332E-17
the core state eigenenergies are
  13-  1s -33095.4178  2s  -5133.7385  2p  -4613.3897  3s  -1041.2504  3p   -871.4424
       3d   -617.3602  4s   -181.1401  4p   -127.3613  4d    -48.3011

       N       E                     dE             d eps       ncg     rms          rms(c)
DAV:  35    -0.217332714799E+04    0.91945E-04   -0.11241E-04  2790   0.191E-02    0.336E-01
DAV:  36    -0.217332717080E+04   -0.22810E-04   -0.25271E-05  2070   0.994E-03
   1 F= -.21733272E+04 E0= -.21733272E+04  d E =-.134943E-13
```

VASP's list of core levels for the supercell without the hole has it at -617.3602 eV. So the hole adds (-2173.327) − (-2189.450) + (-617.360) + 0.293 = -600.944 eV to the level's depth.

A hole in I6's 3d shell, on a 2×2×2 mesh. The settings with the hole are below, and then the last cycles without it and with it.

```
ENCUT = 450
LREAL = Auto
NBANDS = 221
ISMEAR = 0
SIGMA = 0.03
METAGGA = R2SCAN
ICORELEVEL = 2
CLNT = 3
CLN = 3
CLL = 2
CLZ = 1
NELECT = 420.0

       N       E                     dE             d eps       ncg     rms          rms(c)
DAV:   6    -0.218945141066E+04    0.32594E-03   -0.16447E-03  4035   0.623E-02    0.143E-01
DAV:   7    -0.218945142464E+04   -0.13981E-04   -0.64143E-04  3945   0.368E-02
   1 F= -.21894514E+04 E0= -.21894514E+04  d E =-.320596E-17
the core state eigenenergies are
  13-  1s -33096.1831  2s  -5134.5004  2p  -4614.1519  3s  -1042.0123  3p   -872.2042
       3d   -618.1217  4s   -181.9034  4p   -128.1248  4d    -49.0634

       N       E                     dE             d eps       ncg     rms          rms(c)
DAV:  15    -0.217272575448E+04    0.50677E-03   -0.14119E-03  4440   0.653E-02    0.484E-01
DAV:  16    -0.217272572146E+04    0.33012E-04   -0.64505E-04  3540   0.330E-02
   1 F= -.21727257E+04 E0= -.21727257E+04  d E =-.198773E-14
```

VASP's list of core levels for the supercell without the hole has it at -618.1217 eV. So the hole adds (-2172.726) − (-2189.451) + (-618.122) + 0.293 = -601.103 eV to the level's depth.

A hole in I7's 3d shell, on a 2×2×2 mesh. The settings with the hole are below, and then the last cycles without it and with it.

```
ENCUT = 450
LREAL = Auto
NBANDS = 221
ISMEAR = 0
SIGMA = 0.03
METAGGA = R2SCAN
ICORELEVEL = 2
CLNT = 3
CLN = 3
CLL = 2
CLZ = 1
NELECT = 420.0

       N       E                     dE             d eps       ncg     rms          rms(c)
DAV:   6    -0.218945066801E+04    0.32239E-03   -0.18667E-03  4200   0.662E-02    0.123E-01
DAV:   7    -0.218945069971E+04   -0.31697E-04   -0.53162E-04  3780   0.337E-02
   1 F= -.21894507E+04 E0= -.21894507E+04  d E =-.679607E-17
the core state eigenenergies are
  13-  1s -33095.9494  2s  -5134.2772  2p  -4613.9274  3s  -1041.8007  3p   -871.9926
       3d   -617.9093  4s   -181.7099  4p   -127.9331  4d    -48.8789

       N       E                     dE             d eps       ncg     rms          rms(c)
DAV:  23    -0.217256815165E+04    0.29758E-03   -0.30823E-03  4605   0.929E-02    0.222E-01
DAV:  24    -0.217256818542E+04   -0.33780E-04   -0.39839E-04  3300   0.462E-02
   1 F= -.21725682E+04 E0= -.21725682E+04  d E =-.478204E-12
```

VASP's list of core levels for the supercell without the hole has it at -617.9093 eV. So the hole adds (-2172.568) − (-2189.451) + (-617.909) + 0.293 = -600.733 eV to the level's depth.

A hole in I8's 3d shell, on a 2×2×2 mesh. The settings with the hole are below, and then the last cycles without it and with it.

```
ENCUT = 450
LREAL = Auto
NBANDS = 221
ISMEAR = 0
SIGMA = 0.03
METAGGA = R2SCAN
ICORELEVEL = 2
CLNT = 3
CLN = 3
CLL = 2
CLZ = 1
NELECT = 420.0

       N       E                     dE             d eps       ncg     rms          rms(c)
DAV:   6    -0.218945028261E+04    0.32239E-03   -0.15041E-03  4065   0.595E-02    0.158E-01
DAV:   7    -0.218945028151E+04    0.11043E-05   -0.70189E-04  4005   0.383E-02
   1 F= -.21894503E+04 E0= -.21894503E+04  d E =-.944142E-16
the core state eigenenergies are
  13-  1s -33096.0749  2s  -5134.4007  2p  -4614.0512  3s  -1041.9212  3p   -872.1131
       3d   -618.0301  4s   -181.8252  4p   -128.0479  4d    -48.9920

       N       E                     dE             d eps       ncg     rms          rms(c)
DAV:  37    -0.217248122409E+04    0.82000E-04   -0.95656E-05  2160   0.203E-02    0.222E-01
DAV:  38    -0.217248122336E+04    0.73509E-06   -0.43580E-05  2160   0.127E-02
   1 F= -.21724812E+04 E0= -.21724812E+04  d E =-.359066E-21
```

VASP's list of core levels for the supercell without the hole has it at -618.0301 eV. So the hole adds (-2172.481) − (-2189.450) + (-618.030) + 0.293 = -600.768 eV to the level's depth.

A hole in I10's 3d shell, on a 2×2×2 mesh. The settings with the hole are below, and then the last cycles without it and with it.

```
ENCUT = 450
LREAL = Auto
NBANDS = 221
ISMEAR = 0
SIGMA = 0.03
METAGGA = R2SCAN
ICORELEVEL = 2
CLNT = 3
CLN = 3
CLL = 2
CLZ = 1
NELECT = 420.0

       N       E                     dE             d eps       ncg     rms          rms(c)
DAV:   6    -0.218945042155E+04    0.32349E-03   -0.16940E-03  4170   0.632E-02    0.140E-01
DAV:   7    -0.218945043424E+04   -0.12689E-04   -0.60237E-04  3810   0.356E-02
   1 F= -.21894504E+04 E0= -.21894504E+04  d E =-.136649E-16
the core state eigenenergies are
  13-  1s -33096.0942  2s  -5134.4203  2p  -4614.0708  3s  -1041.9416  3p   -872.1335
       3d   -618.0504  4s   -181.8472  4p   -128.0700  4d    -49.0146

       N       E                     dE             d eps       ncg     rms          rms(c)
DAV:  34    -0.217250635000E+04   -0.10126E-03   -0.91020E-04  4065   0.525E-02    0.506E-01
DAV:  35    -0.217250631401E+04    0.35990E-04   -0.92836E-05  2280   0.244E-02
   1 F= -.21725063E+04 E0= -.21725063E+04  d E =-.636740E-21
```

VASP's list of core levels for the supercell without the hole has it at -618.0504 eV. So the hole adds (-2172.506) − (-2189.450) + (-618.050) + 0.293 = -600.813 eV to the level's depth.

A hole in Hg1's 4f shell, on a 2×2×2 mesh. The settings with the hole are below, and then the last cycles without it and with it.

```
ENCUT = 450
LREAL = Auto
NBANDS = 225
ISMEAR = 0
SIGMA = 0.03
NELECT = 428.0
METAGGA = R2SCAN
ICORELEVEL = 2
CLNT = 4
CLN = 4
CLL = 3
CLZ = 1

       N       E                     dE             d eps       ncg     rms          rms(c)
DAV:   6    -0.218937853719E+04    0.32268E-03   -0.18361E-03  4200   0.776E-02    0.121E-01
DAV:   7    -0.218937855659E+04   -0.19401E-04   -0.61948E-04  4035   0.419E-02
   1 F= -.21893786E+04 E0= -.21893786E+04  d E =-.522624E-74
the core state eigenenergies are
  53-  1s -83357.9077  2s -14813.0678  2p -12780.9211  3s  -3531.7133  3p  -2942.9897
       3d  -2325.6063  4s   -784.8528  4p   -590.7890  4d   -360.3127  4f   -104.5996

       N       E                     dE             d eps       ncg     rms          rms(c)
DAV:  13    -0.258720669711E+04    0.20124E-04   -0.83446E-04  4485   0.582E-02    0.592E-01
DAV:  14    -0.258720668097E+04    0.16136E-04   -0.35592E-05  2160   0.155E-02
   1 F= -.25872067E+04 E0= -.25872067E+04  d E =-.786312E-75
```

VASP's list of core levels for the supercell without the hole has it at -104.5996 eV. So the hole adds (-2587.207) − (-2189.379) + (-104.600) + 0.293 = -502.134 eV to the level's depth.

A hole in Tl3's 4f shell, on a 2×2×2 mesh. The settings with the hole are below, and then the last cycles without it and with it.

```
ENCUT = 450
LREAL = Auto
NBANDS = 227
ISMEAR = 0
SIGMA = 0.03
NELECT = 432.0
METAGGA = R2SCAN
ICORELEVEL = 2
CLNT = 5
CLN = 4
CLL = 3
CLZ = 1

       N       E                     dE             d eps       ncg     rms          rms(c)
DAV:   6    -0.218931853101E+04    0.45394E-03   -0.18349E-03  4875   0.761E-02    0.169E-01
DAV:   7    -0.218931858816E+04   -0.57145E-04   -0.58015E-04  4185   0.361E-02
   1 F= -.21893186E+04 E0= -.21893186E+04  d E =-.140801E-12
the core state eigenenergies are
  57-  1s -85808.9314  2s -15317.2425  2p -13181.1645  3s  -3672.2499  3p  -3055.8313
       3d  -2419.3210  4s   -827.4335  4p   -624.3096  4d   -386.0429  4f   -122.2725
       5p    -75.9059

       N       E                     dE             d eps       ncg     rms          rms(c)
DAV:  16    -0.243530577844E+04    0.16738E-03   -0.87978E-04  4035   0.455E-02    0.177E-01
DAV:  17    -0.243530576735E+04    0.11090E-04   -0.13890E-04  2895   0.250E-02
   1 F= -.24353058E+04 E0= -.24353058E+04  d E =-.227266E-14
```

VASP's list of core levels for the supercell without the hole has it at -122.2725 eV. So the hole adds (-2435.306) − (-2189.319) + (-122.272) + 0.293 = -367.966 eV to the level's depth.

A hole in Tl5's 4f shell, on a 2×2×2 mesh. The settings with the hole are below, and then the last cycles without it and with it.

```
ENCUT = 450
LREAL = Auto
NBANDS = 227
ISMEAR = 0
SIGMA = 0.03
NELECT = 432.0
METAGGA = R2SCAN
ICORELEVEL = 2
CLNT = 5
CLN = 4
CLL = 3
CLZ = 1

       N       E                     dE             d eps       ncg     rms          rms(c)
DAV:   6    -0.218929958246E+04    0.46172E-03   -0.20905E-03  4920   0.788E-02    0.150E-01
DAV:   7    -0.218929964755E+04   -0.65096E-04   -0.52940E-04  4215   0.340E-02
   1 F= -.21892996E+04 E0= -.21892996E+04  d E =-.137026E-13
the core state eigenenergies are
  57-  1s -85808.7941  2s -15317.1095  2p -13181.0313  3s  -3672.1189  3p  -3055.7004
       3d  -2419.1900  4s   -827.3052  4p   -624.1816  4d   -385.9153  4f   -122.1453
       5p    -75.7812

       N       E                     dE             d eps       ncg     rms          rms(c)
DAV:  15    -0.243551702057E+04    0.17991E-03   -0.47354E-04  4260   0.371E-02    0.408E-01
DAV:  16    -0.243551707845E+04   -0.57886E-04   -0.65283E-05  2280   0.166E-02
   1 F= -.24355171E+04 E0= -.24355171E+04  d E =-.114456-129
```

VASP's list of core levels for the supercell without the hole has it at -122.1453 eV. So the hole adds (-2435.517) − (-2189.300) + (-122.145) + 0.293 = -368.069 eV to the level's depth.

A hole in Tl6's 4f shell, on a 2×2×2 mesh. The settings with the hole are below, and then the last cycles without it and with it.

```
ENCUT = 450
LREAL = Auto
NBANDS = 227
ISMEAR = 0
SIGMA = 0.03
NELECT = 432.0
METAGGA = R2SCAN
ICORELEVEL = 2
CLNT = 5
CLN = 4
CLL = 3
CLZ = 1

       N       E                     dE             d eps       ncg     rms          rms(c)
DAV:   7    -0.218931071452E+04   -0.73791E-04   -0.54118E-04  4200   0.356E-02    0.613E-02
DAV:   8    -0.218931071586E+04   -0.13422E-05   -0.14911E-05  2385   0.132E-02
   1 F= -.21893107E+04 E0= -.21893107E+04  d E =-.167554E-15
the core state eigenenergies are
  57-  1s -85808.6680  2s -15316.9812  2p -13180.9031  3s  -3671.9896  3p  -3055.5711
       3d  -2419.0607  4s   -827.1746  4p   -624.0508  4d   -385.7843  4f   -122.0141
       5p    -75.6489

       N       E                     dE             d eps       ncg     rms          rms(c)
DAV:  15    -0.243558679645E+04    0.65255E-04   -0.32487E-03  4860   0.844E-02    0.354E-01
DAV:  16    -0.243558673240E+04    0.64049E-04   -0.33213E-04  3975   0.340E-02
   1 F= -.24355867E+04 E0= -.24355867E+04  d E =-.882160E-14
```

VASP's list of core levels for the supercell without the hole has it at -122.0141 eV. So the hole adds (-2435.587) − (-2189.311) + (-122.014) + 0.293 = -367.997 eV to the level's depth.

| Site | Depth (eV) | Hole taken from | What it adds (eV) | Sum (eV) |
| --- | --- | --- | --- | --- |
| Mg1 | 47.794 | Mg1 | -37.742 | 10.052 |
| Mg2 | 47.839 | Mg1 | -37.742 | 10.097 |
| Rb1 | 107.954 | Rb2 | -210.011 | -102.056 |
| Rb2 | 107.879 | Rb2 | -210.011 | -102.132 |
| I1 | 619.034 | I1 | -600.792 | 18.243 |
| I2 | 619.059 | I2 | -600.717 | 18.342 |
| I3 | 619.201 | I2 | -600.717 | 18.484 |
| I4 | 619.242 | I4 | -600.725 | 18.517 |
| I5 | 618.523 | I5 | -600.944 | 17.579 |
| I6 | 619.288 | I6 | -601.103 | 18.185 |
| I7 | 619.079 | I7 | -600.733 | 18.345 |
| I8 | 619.197 | I8 | -600.768 | 18.429 |
| I9 | 619.181 | I4 | -600.725 | 18.456 |
| I10 | 619.221 | I10 | -600.813 | 18.408 |
| Hg1 | 105.832 | Hg1 | -502.134 | -396.302 |
| Tl1 | 123.298 | Tl5 | -368.069 | -244.771 |
| Tl2 | 123.303 | Tl5 | -368.069 | -244.767 |
| Tl3 | 123.428 | Tl3 | -367.966 | -244.538 |
| Tl4 | 123.295 | Tl5 | -368.069 | -244.775 |
| Tl5 | 123.301 | Tl5 | -368.069 | -244.768 |
| Tl6 | 123.172 | Tl6 | -367.997 | -244.825 |

### RbMg2Tl4HgI10, polymorph F1, ordering F1-2

Within 0.02 Å its space group is P1, and its cell of 36 atoms has these vectors in Å, which fix x, y and z: a₁ = (10.4910, 0.0297, 0.0003); a₂ = (-2.5046, 10.2202, 0.0001); a₃ = (-0.0004, -0.0013, 13.0450). Each atom's number in VASP's tables for this cell (a supercell has its own), its site and its fractional coordinates are:

(This output is printed above, under “Field gradients at the nuclei of RbMg2Tl4HgI10, polymorph F1”.)

(This table is printed above, under “NMR shieldings of RbMg2Tl4HgI10, polymorph F1”.)

The ground state in r²SCAN, on a 3×3×2 mesh, where the highest filled level is at 1.3060 and the lowest empty one at 3.9650 eV. Its core levels, by atom, are:

```
       N       E                     dE             d eps       ncg     rms          rms(c)
DAV:   5    -0.109802968057E+04    0.64890E-06   -0.50674E-06  3195   0.124E-02
   1 F= -.10980297E+04 E0= -.10980297E+04  d E =-.275146E-23

the core state eigenenergies are
   1-  1s  -1276.0789  2s    -80.3703  2p    -46.4926
   2-  1s  -1276.1319  2s    -80.4202  2p    -46.5425
   3-  1s  -1276.0791  2s    -80.3705  2p    -46.4927
   4-  1s  -1276.1315  2s    -80.4199  2p    -46.5422
   5-  1s -15107.1724  2s  -2029.2348  2p  -1802.9248  3s   -303.0887  3p   -229.2233
       3d   -106.6438
   6-  1s -15107.1767  2s  -2029.2417  2p  -1802.9313  3s   -303.1009  3p   -229.2356
       3d   -106.6562
   7-  1s -33095.7701  2s  -5134.0950  2p  -4613.7456  3s  -1041.6145  3p   -871.8064
       3d   -617.7235  4s   -181.5172  4p   -127.7398  4d    -48.6836
   8-  1s -33095.7664  2s  -5134.0941  2p  -4613.7443  3s  -1041.6171  3p   -871.8090
       3d   -617.7258  4s   -181.5250  4p   -127.7481  4d    -48.6936
   9-  1s -33095.9608  2s  -5134.2860  2p  -4613.9365  3s  -1041.8060  3p   -871.9979
       3d   -617.9149  4s   -181.7096  4p   -127.9323  4d    -48.8763
  10-  1s -33096.0162  2s  -5134.3426  2p  -4613.9930  3s  -1041.8644  3p   -872.0562
       3d   -617.9731  4s   -181.7706  4p   -127.9936  4d    -48.9384
  11-  1s -33095.2662  2s  -5133.5884  2p  -4613.2395  3s  -1041.1031  3p   -871.2950
       3d   -617.2125  4s   -180.9974  4p   -127.2191  4d    -48.1602
  12-  1s -33096.0520  2s  -5134.3693  2p  -4614.0208  3s  -1041.8808  3p   -872.0727
       3d   -617.9903  4s   -181.7712  4p   -127.9925  4d    -48.9309
  13-  1s -33095.2696  2s  -5133.5917  2p  -4613.2427  3s  -1041.1062  3p   -871.2981
       3d   -617.2157  4s   -181.0003  4p   -127.2221  4d    -48.1631
  14-  1s -33096.0509  2s  -5134.3682  2p  -4614.0197  3s  -1041.8797  3p   -872.0716
       3d   -617.9892  4s   -181.7701  4p   -127.9914  4d    -48.9298
  15-  1s -33095.8722  2s  -5134.1983  2p  -4613.8488  3s  -1041.7198  3p   -871.9117
       3d   -617.8285  4s   -181.6257  4p   -127.8486  4d    -48.7932
  16-  1s -33095.9329  2s  -5134.2598  2p  -4613.9102  3s  -1041.7819  3p   -871.9737
       3d   -617.8906  4s   -181.6883  4p   -127.9112  4d    -48.8562
  17-  1s -33095.8697  2s  -5134.1958  2p  -4613.8463  3s  -1041.7172  3p   -871.9091
       3d   -617.8260  4s   -181.6231  4p   -127.8460  4d    -48.7906
  18-  1s -33095.9322  2s  -5134.2592  2p  -4613.9095  3s  -1041.7812  3p   -871.9731
       3d   -617.8900  4s   -181.6877  4p   -127.9106  4d    -48.8556
  19-  1s -33095.7652  2s  -5134.0929  2p  -4613.7432  3s  -1041.6160  3p   -871.8078
       3d   -617.7246  4s   -181.5240  4p   -127.7470  4d    -48.6926
  20-  1s -33095.9474  2s  -5134.2732  2p  -4613.9237  3s  -1041.7940  3p   -871.9858
       3d   -617.9028  4s   -181.6986  4p   -127.9214  4d    -48.8658
  21-  1s -33095.9453  2s  -5134.2722  2p  -4613.9225  3s  -1041.7944  3p   -871.9863
       3d   -617.9031  4s   -181.7014  4p   -127.9244  4d    -48.8695
  22-  1s -33095.9594  2s  -5134.2846  2p  -4613.9351  3s  -1041.8046  3p   -871.9965
       3d   -617.9135  4s   -181.7081  4p   -127.9307  4d    -48.8746
  23-  1s -33095.7714  2s  -5134.0963  2p  -4613.7469  3s  -1041.6158  3p   -871.8077
       3d   -617.7247  4s   -181.5184  4p   -127.7410  4d    -48.6848
  24-  1s -33096.0180  2s  -5134.3444  2p  -4613.9948  3s  -1041.8663  3p   -872.0581
       3d   -617.9750  4s   -181.7727  4p   -127.9957  4d    -48.9406
  25-  1s -33095.9456  2s  -5134.2724  2p  -4613.9228  3s  -1041.7947  3p   -871.9866
       3d   -617.9034  4s   -181.7017  4p   -127.9247  4d    -48.8698
  26-  1s -33095.9500  2s  -5134.2758  2p  -4613.9263  3s  -1041.7967  3p   -871.9886
       3d   -617.9055  4s   -181.7016  4p   -127.9244  4d    -48.8688
  27-  1s -83357.9131  2s -14813.0598  2p -12780.9143  3s  -3531.6875  3p  -2942.9637
       3d  -2325.5822  4s   -784.8013  4p   -590.7349  4d   -360.2561  4f   -104.5404
  28-  1s -83357.9137  2s -14813.0603  2p -12780.9148  3s  -3531.6881  3p  -2942.9642
       3d  -2325.5828  4s   -784.8018  4p   -590.7354  4d   -360.2567  4f   -104.5410
  29-  1s -85808.7499  2s -15317.0577  2p -13180.9800  3s  -3672.0611  3p  -3055.6425
       3d  -2419.1326  4s   -827.2386  4p   -624.1141  4d   -385.8468  4f   -122.0759
       5p    -75.7011
  30-  1s -85808.6576  2s -15316.9699  2p -13180.8919  3s  -3671.9754  3p  -3055.5568
       3d  -2419.0469  4s   -827.1556  4p   -624.0314  4d   -385.7645  4f   -121.9940
       5p    -75.6207
  31-  1s -85808.6557  2s -15316.9677  2p -13180.8898  3s  -3671.9731  3p  -3055.5545
       3d  -2419.0446  4s   -827.1531  4p   -624.0289  4d   -385.7619  4f   -121.9913
       5p    -75.6179
  32-  1s -85808.6566  2s -15316.9688  2p -13180.8909  3s  -3671.9744  3p  -3055.5558
       3d  -2419.0459  4s   -827.1546  4p   -624.0304  4d   -385.7635  4f   -121.9930
       5p    -75.6197
  33-  1s -85808.6550  2s -15316.9671  2p -13180.8891  3s  -3671.9725  3p  -3055.5539
       3d  -2419.0440  4s   -827.1525  4p   -624.0282  4d   -385.7613  4f   -121.9907
       5p    -75.6173
  34-  1s -85808.6039  2s -15316.9159  2p -13180.8380  3s  -3671.9213  3p  -3055.5027
       3d  -2418.9928  4s   -827.1013  4p   -623.9771  4d   -385.7102  4f   -121.9396
       5p    -75.5663
  35-  1s -85808.7068  2s -15317.0190  2p -13180.9411  3s  -3672.0244  3p  -3055.6058
       3d  -2419.0959  4s   -827.2045  4p   -624.0802  4d   -385.8133  4f   -122.0428
       5p    -75.6699
  36-  1s -85808.4819  2s -15316.7932  2p -13180.7153  3s  -3671.7980  3p  -3055.3794
       3d  -2418.8695  4s   -826.9774  4p   -623.8531  4d   -385.5862  4f   -121.8155
       5p    -75.4425
```

The ground state in LAK, on a 3×3×2 mesh, where the highest filled level is at 1.4716 and the lowest empty one at 4.2338 eV. Its core levels, by atom, are:

```
       N       E                     dE             d eps       ncg     rms          rms(c)
DAV:  27     0.123110550496E+04   -0.67239E-05   -0.13411E-05  3435   0.100E-02
   1 F= 0.12311055E+04 E0= 0.12311055E+04  d E =-.169722E-26

the core state eigenenergies are
   1-  1s  -1277.6116  2s    -81.8535  2p    -47.5409
   2-  1s  -1277.6645  2s    -81.9027  2p    -47.5902
   3-  1s  -1277.6119  2s    -81.8536  2p    -47.5411
   4-  1s  -1277.6645  2s    -81.9028  2p    -47.5902
   5-  1s -15123.0297  2s  -2037.4651  2p  -1812.0405  3s   -306.8959  3p   -232.7910
       3d   -109.6517
   6-  1s -15123.0080  2s  -2037.4470  2p  -1812.0219  3s   -306.8851  3p   -232.7803
       3d   -109.6412
   7-  1s -33120.0108  2s  -5147.6991  2p  -4628.5301  3s  -1046.9660  3p   -877.3295
       3d   -623.9395  4s   -184.1273  4p   -130.2499  4d    -50.7026
   8-  1s -33120.0182  2s  -5147.7086  2p  -4628.5394  3s  -1046.9781  3p   -877.3416
       3d   -623.9515  4s   -184.1435  4p   -130.2662  4d    -50.7199
   9-  1s -33120.1776  2s  -5147.8682  2p  -4628.6990  3s  -1047.1386  3p   -877.5020
       3d   -624.1118  4s   -184.3059  4p   -130.4291  4d    -50.8839
  10-  1s -33120.2388  2s  -5147.9302  2p  -4628.7609  3s  -1047.2016  3p   -877.5651
       3d   -624.1747  4s   -184.3706  4p   -130.4940  4d    -50.9492
  11-  1s -33119.4443  2s  -5147.1343  2p  -4627.9652  3s  -1046.4025  3p   -876.7660
       3d   -623.3759  4s   -183.5665  4p   -129.6898  4d    -50.1442
  12-  1s -33120.2458  2s  -5147.9317  2p  -4628.7630  3s  -1047.1980  3p   -877.5614
       3d   -624.1713  4s   -184.3596  4p   -130.4828  4d    -50.9343
  13-  1s -33119.4473  2s  -5147.1372  2p  -4627.9682  3s  -1046.4054  3p   -876.7688
       3d   -623.3788  4s   -183.5692  4p   -129.6925  4d    -50.1468
  14-  1s -33120.2445  2s  -5147.9304  2p  -4628.7617  3s  -1047.1967  3p   -877.5602
       3d   -624.1701  4s   -184.3584  4p   -130.4816  4d    -50.9331
  15-  1s -33120.0961  2s  -5147.7871  2p  -4628.6178  3s  -1047.0582  3p   -877.4216
       3d   -624.0313  4s   -184.2266  4p   -130.3499  4d    -50.8050
  16-  1s -33120.1692  2s  -5147.8599  2p  -4628.6907  3s  -1047.1299  3p   -877.4934
       3d   -624.1032  4s   -184.2963  4p   -130.4192  4d    -50.8733
  17-  1s -33120.0940  2s  -5147.7850  2p  -4628.6157  3s  -1047.0560  3p   -877.4194
       3d   -624.0291  4s   -184.2243  4p   -130.3476  4d    -50.8026
  18-  1s -33120.1684  2s  -5147.8592  2p  -4628.6899  3s  -1047.1292  3p   -877.4927
       3d   -624.1025  4s   -184.2956  4p   -130.4185  4d    -50.8727
  19-  1s -33120.0170  2s  -5147.7075  2p  -4628.5383  3s  -1046.9770  3p   -877.3405
       3d   -623.9504  4s   -184.1424  4p   -130.2652  4d    -50.7189
  20-  1s -33120.1750  2s  -5147.8654  2p  -4628.6962  3s  -1047.1352  3p   -877.4987
       3d   -624.1085  4s   -184.3016  4p   -130.4246  4d    -50.8790
  21-  1s -33120.1717  2s  -5147.8630  2p  -4628.6936  3s  -1047.1341  3p   -877.4976
       3d   -624.1073  4s   -184.3025  4p   -130.4257  4d    -50.8806
  22-  1s -33120.1767  2s  -5147.8672  2p  -4628.6980  3s  -1047.1375  3p   -877.5010
       3d   -624.1107  4s   -184.3046  4p   -130.4278  4d    -50.8825
  23-  1s -33120.0121  2s  -5147.7003  2p  -4628.5314  3s  -1046.9673  3p   -877.3308
       3d   -623.9408  4s   -184.1286  4p   -130.2511  4d    -50.7038
  24-  1s -33120.2400  2s  -5147.9315  2p  -4628.7622  3s  -1047.2031  3p   -877.5665
       3d   -624.1762  4s   -184.3724  4p   -130.4957  4d    -50.9510
  25-  1s -33120.1718  2s  -5147.8632  2p  -4628.6938  3s  -1047.1343  3p   -877.4978
       3d   -624.1075  4s   -184.3027  4p   -130.4259  4d    -50.8808
  26-  1s -33120.1770  2s  -5147.8675  2p  -4628.6982  3s  -1047.1375  3p   -877.5009
       3d   -624.1107  4s   -184.3040  4p   -130.4271  4d    -50.8816
  27-  1s -83392.5085  2s -14834.9287  2p -12804.9721  3s  -3541.4633  3p  -2953.3263
       3d  -2337.3079  4s   -789.3749  4p   -595.2476  4d   -364.8328  4f   -108.5213
  28-  1s -83392.5092  2s -14834.9293  2p -12804.9728  3s  -3541.4639  3p  -2953.3269
       3d  -2337.3086  4s   -789.3755  4p   -595.2481  4d   -364.8334  4f   -108.5219
  29-  1s -85843.5245  2s -15339.2181  2p -13205.4700  3s  -3682.0419  3p  -3066.2323
       3d  -2431.0526  4s   -831.9448  4p   -628.7590  4d   -390.5631  4f   -126.2369
       5p    -77.0538
  30-  1s -85843.4372  2s -15339.1370  2p -13205.3886  3s  -3681.9642  3p  -3066.1547
       3d  -2430.9748  4s   -831.8719  4p   -628.6868  4d   -390.4917  4f   -126.1661
       5p    -76.9934
  31-  1s -85843.4358  2s -15339.1354  2p -13205.3871  3s  -3681.9623  3p  -3066.1528
       3d  -2430.9729  4s   -831.8696  4p   -628.6845  4d   -390.4893  4f   -126.1637
       5p    -76.9901
  32-  1s -85843.4362  2s -15339.1361  2p -13205.3877  3s  -3681.9633  3p  -3066.1537
       3d  -2430.9738  4s   -831.8709  4p   -628.6859  4d   -390.4907  4f   -126.1651
       5p    -76.9925
  33-  1s -85843.4351  2s -15339.1347  2p -13205.3864  3s  -3681.9616  3p  -3066.1521
       3d  -2430.9722  4s   -831.8689  4p   -628.6838  4d   -390.4886  4f   -126.1630
       5p    -76.9894
  34-  1s -85843.3869  2s -15339.0865  2p -13205.3381  3s  -3681.9133  3p  -3066.1038
       3d  -2430.9239  4s   -831.8206  4p   -628.6355  4d   -390.4403  4f   -126.1146
       5p    -76.9411
  35-  1s -85843.4965  2s -15339.1962  2p -13205.4478  3s  -3682.0230  3p  -3066.2134
       3d  -2431.0335  4s   -831.9301  4p   -628.7451  4d   -390.5499  4f   -126.2242
       5p    -77.0503
  36-  1s -85843.2516  2s -15338.9496  2p -13205.2013  3s  -3681.7755  3p  -3065.9660
       3d  -2430.7861  4s   -831.6814  4p   -628.4962  4d   -390.3008  4f   -125.9750
       5p    -76.7983
```

A level's depth is the highest filled level less its own energy:

| Site | Shell | Depth in r²SCAN (eV) | Depth in LAK (eV) |
| --- | --- | --- | --- |
| Mg1 | 2p | 47.799 | 49.013 |
| Mg2 | 2p | 47.848 | 49.062 |
| Mg3 | 2p | 47.799 | 49.013 |
| Mg4 | 2p | 47.848 | 49.062 |
| Rb1 | 3d | 107.950 | 111.123 |
| Rb2 | 3d | 107.962 | 111.113 |
| I1 | 3d | 619.029 | 625.411 |
| I2 | 3d | 619.032 | 625.423 |
| I3 | 3d | 619.221 | 625.583 |
| I4 | 3d | 619.279 | 625.646 |
| I5 | 3d | 618.519 | 624.847 |
| I6 | 3d | 619.296 | 625.643 |
| I7 | 3d | 618.522 | 624.850 |
| I8 | 3d | 619.295 | 625.642 |
| I9 | 3d | 619.135 | 625.503 |
| I10 | 3d | 619.197 | 625.575 |
| I11 | 3d | 619.132 | 625.501 |
| I12 | 3d | 619.196 | 625.574 |
| I13 | 3d | 619.031 | 625.422 |
| I14 | 3d | 619.209 | 625.580 |
| I15 | 3d | 619.209 | 625.579 |
| I16 | 3d | 619.220 | 625.582 |
| I17 | 3d | 619.031 | 625.412 |
| I18 | 3d | 619.281 | 625.648 |
| I19 | 3d | 619.209 | 625.579 |
| I20 | 3d | 619.212 | 625.582 |
| Hg1 | 4f | 105.846 | 109.993 |
| Hg2 | 4f | 105.847 | 109.993 |
| Tl1 | 4f | 123.382 | 127.709 |
| Tl2 | 4f | 123.300 | 127.638 |
| Tl3 | 4f | 123.297 | 127.635 |
| Tl4 | 4f | 123.299 | 127.637 |
| Tl5 | 4f | 123.297 | 127.635 |
| Tl6 | 4f | 123.246 | 127.586 |
| Tl7 | 4f | 123.349 | 127.696 |
| Tl8 | 4f | 123.121 | 127.447 |

Its holes are made in a supercell of 72 atoms, in which a hole's images lie at least 13.0 Å away. The electron leaves the cell, whose charge a uniform background cancels.

The charge's images are screened by the electrons' permittivity, which r²SCAN gives, for independent particles and at zero frequency, as:

```
  frequency dependent      REAL DIELECTRIC FUNCTION (independent particle, no local field effects) density-density
     E(ev)        X           Y           Z
  ------------------------------------------------
    0.000000    5.072909    4.984289    4.850713
```

Only the diagonal is shown and used.

With it, Ewald's sum for a point charge in this supercell gives 0.293 eV, which the images have taken off the hole's energy and is added back.

A hole in Mg2's 2p shell, on a 2×2×2 mesh. The settings with the hole are below, and then the last cycles without it and with it.

```
ENCUT = 450
LREAL = Auto
NBANDS = 221
ISMEAR = 0
SIGMA = 0.03
METAGGA = R2SCAN
ICORELEVEL = 2
CLNT = 1
CLN = 2
CLL = 1
CLZ = 1
NELECT = 420.0

       N       E                     dE             d eps       ncg     rms          rms(c)
DAV:   7    -0.218935001638E+04   -0.17809E-04   -0.92011E-04  3960   0.430E-02    0.961E-02
DAV:   8    -0.218935002036E+04   -0.39841E-05   -0.53088E-05  2072   0.153E-02
   1 F= -.21893500E+04 E0= -.21893500E+04  d E =-.222518E-14
the core state eigenenergies are
   1-  1s  -1276.2461  2s    -80.5339  2p    -46.6562

       N       E                     dE             d eps       ncg     rms          rms(c)
DAV:  13    -0.218075157915E+04   -0.17953E-03   -0.37123E-03  4400   0.103E-01    0.239E-01
DAV:  14    -0.218075156531E+04    0.13844E-04   -0.53783E-04  3592   0.494E-02
   1 F= -.21807516E+04 E0= -.21807516E+04  d E =-.145451E-16
```

VASP's list of core levels for the supercell without the hole has it at -46.6562 eV. So the hole adds (-2180.752) − (-2189.350) + (-46.656) + 0.293 = -37.764 eV to the level's depth.

A hole in Mg3's 2p shell, on a 2×2×2 mesh. The settings with the hole are below, and then the last cycles without it and with it.

```
ENCUT = 450
LREAL = Auto
NBANDS = 221
ISMEAR = 0
SIGMA = 0.03
METAGGA = R2SCAN
ICORELEVEL = 2
CLNT = 1
CLN = 2
CLL = 1
CLZ = 1
NELECT = 420.0

       N       E                     dE             d eps       ncg     rms          rms(c)
DAV:   7    -0.218934999429E+04   -0.32879E-04   -0.75735E-04  3784   0.398E-02    0.943E-02
DAV:   8    -0.218934999680E+04   -0.25052E-05   -0.40010E-05  2064   0.142E-02
   1 F= -.21893500E+04 E0= -.21893500E+04  d E =-.356283E-17
the core state eigenenergies are
   1-  1s  -1276.1934  2s    -80.4844  2p    -46.6067

       N       E                     dE             d eps       ncg     rms          rms(c)
DAV:  13    -0.218078235106E+04   -0.35117E-03   -0.47005E-03  4216   0.116E-01    0.185E-01
DAV:  14    -0.218078233749E+04    0.13566E-04   -0.49501E-04  3720   0.461E-02
   1 F= -.21807823E+04 E0= -.21807823E+04  d E =-.171944E-13
```

VASP's list of core levels for the supercell without the hole has it at -46.6067 eV. So the hole adds (-2180.782) − (-2189.350) + (-46.607) + 0.293 = -37.746 eV to the level's depth.

A hole in Rb1's 3d shell, on a 2×2×2 mesh. The settings with the hole are below, and then the last cycles without it and with it.

```
ENCUT = 450
LREAL = Auto
NBANDS = 222
ISMEAR = 0
SIGMA = 0.03
NELECT = 422.0
METAGGA = R2SCAN
ICORELEVEL = 2
CLNT = 2
CLN = 3
CLL = 2
CLZ = 1

       N       E                     dE             d eps       ncg     rms          rms(c)
DAV:   7    -0.219161622625E+04    0.15716E-03   -0.47870E-04  3568   0.439E-02    0.995E-02
DAV:   8    -0.219161618714E+04    0.39115E-04   -0.17399E-04  2608   0.286E-02
   1 F= -.21916162E+04 E0= -.21916162E+04  d E =-.575734E-11
the core state eigenenergies are
   9-  1s -15107.2281  2s  -2029.2891  2p  -1802.9793  3s   -303.1405  3p   -229.2750
       3d   -106.6953

       N       E                     dE             d eps       ncg     rms          rms(c)
DAV:  26    -0.229519572632E+04   -0.12071E-03   -0.87200E-04  3768   0.593E-02    0.223E-01
DAV:  27    -0.229519572166E+04    0.46558E-05   -0.11205E-04  2168   0.205E-02
   1 F= -.22951957E+04 E0= -.22951957E+04  d E =-.272140E-11
```

VASP's list of core levels for the supercell without the hole has it at -106.6953 eV. So the hole adds (-2295.196) − (-2191.616) + (-106.695) + 0.293 = -209.982 eV to the level's depth.

A hole in Rb2's 3d shell, on a 2×2×2 mesh. The settings with the hole are below, and then the last cycles without it and with it.

```
ENCUT = 450
LREAL = Auto
NBANDS = 222
ISMEAR = 0
SIGMA = 0.03
NELECT = 422.0
METAGGA = R2SCAN
ICORELEVEL = 2
CLNT = 2
CLN = 3
CLL = 2
CLZ = 1

       N       E                     dE             d eps       ncg     rms          rms(c)
DAV:   8    -0.219162046161E+04    0.18600E-04   -0.80492E-04  3888   0.534E-02    0.318E-01
DAV:   9    -0.219162041853E+04    0.43077E-04   -0.15921E-04  2360   0.280E-02
   1 F= -.21916204E+04 E0= -.21916204E+04  d E =-.818530E-11
the core state eigenenergies are
   9-  1s -15107.2353  2s  -2029.2988  2p  -1802.9887  3s   -303.1555  3p   -229.2901
       3d   -106.7105

       N       E                     dE             d eps       ncg     rms          rms(c)
DAV:  32    -0.229523917882E+04    0.20506E-03   -0.97639E-04  3800   0.656E-02    0.261E-01
DAV:  33    -0.229523919787E+04   -0.19049E-04   -0.30808E-04  3168   0.312E-02
   1 F= -.22952392E+04 E0= -.22952392E+04  d E =-.160673E-23
```

VASP's list of core levels for the supercell without the hole has it at -106.7105 eV. So the hole adds (-2295.239) − (-2191.620) + (-106.710) + 0.293 = -210.036 eV to the level's depth.

A hole in I1's 3d shell, on a 2×2×2 mesh. The settings with the hole are below, and then the last cycles without it and with it.

```
ENCUT = 450
LREAL = Auto
NBANDS = 221
ISMEAR = 0
SIGMA = 0.03
METAGGA = R2SCAN
ICORELEVEL = 2
CLNT = 3
CLN = 3
CLL = 2
CLZ = 1
NELECT = 420.0

       N       E                     dE             d eps       ncg     rms          rms(c)
DAV:   6    -0.218935172005E+04    0.28258E-03   -0.21830E-03  4184   0.725E-02    0.973E-02
DAV:   7    -0.218935176746E+04   -0.47410E-04   -0.44196E-04  3232   0.320E-02
   1 F= -.21893518E+04 E0= -.21893518E+04  d E =-.103268E-17
the core state eigenenergies are
  13-  1s -33095.8800  2s  -5134.2049  2p  -4613.8555  3s  -1041.7242  3p   -871.9161
       3d   -617.8332  4s   -181.6267  4p   -127.8493  4d    -48.7931

       N       E                     dE             d eps       ncg     rms          rms(c)
DAV:  36    -0.217254996696E+04    0.59629E-03   -0.82293E-04  3864   0.577E-02    0.492E-01
DAV:  37    -0.217254994107E+04    0.25884E-04   -0.15875E-04  2304   0.243E-02
   1 F= -.21725499E+04 E0= -.21725499E+04  d E =-.802719E-13
```

VASP's list of core levels for the supercell without the hole has it at -617.8332 eV. So the hole adds (-2172.550) − (-2189.352) + (-617.833) + 0.293 = -600.738 eV to the level's depth.

A hole in I3's 3d shell, on a 2×2×2 mesh. The settings with the hole are below, and then the last cycles without it and with it.

```
ENCUT = 450
LREAL = Auto
NBANDS = 221
ISMEAR = 0
SIGMA = 0.03
METAGGA = R2SCAN
ICORELEVEL = 2
CLNT = 3
CLN = 3
CLL = 2
CLZ = 1
NELECT = 420.0

       N       E                     dE             d eps       ncg     rms          rms(c)
DAV:   6    -0.218935160331E+04    0.28904E-03   -0.21566E-03  4136   0.726E-02    0.103E-01
DAV:   7    -0.218935164933E+04   -0.46017E-04   -0.46998E-04  3360   0.327E-02
   1 F= -.21893516E+04 E0= -.21893516E+04  d E =-.976803E-18
the core state eigenenergies are
  13-  1s -33096.0637  2s  -5134.3893  2p  -4614.0398  3s  -1041.9099  3p   -872.1018
       3d   -618.0187  4s   -181.8143  4p   -128.0371  4d    -48.9813

       N       E                     dE             d eps       ncg     rms          rms(c)
DAV:  39    -0.217245281237E+04    0.20568E-03   -0.28902E-04  2792   0.348E-02    0.325E-01
DAV:  40    -0.217245276982E+04    0.42551E-04   -0.11051E-04  1984   0.191E-02
   1 F= -.21724528E+04 E0= -.21724528E+04  d E =-.124017E-17
```

VASP's list of core levels for the supercell without the hole has it at -618.0187 eV. So the hole adds (-2172.453) − (-2189.352) + (-618.019) + 0.293 = -600.827 eV to the level's depth.

A hole in I5's 3d shell, on a 2×2×2 mesh. The settings with the hole are below, and then the last cycles without it and with it.

```
ENCUT = 450
LREAL = Auto
NBANDS = 221
ISMEAR = 0
SIGMA = 0.03
METAGGA = R2SCAN
ICORELEVEL = 2
CLNT = 3
CLN = 3
CLL = 2
CLZ = 1
NELECT = 420.0

       N       E                     dE             d eps       ncg     rms          rms(c)
DAV:   6    -0.218935068448E+04    0.28256E-03   -0.21038E-03  4184   0.716E-02    0.107E-01
DAV:   7    -0.218935073278E+04   -0.48305E-04   -0.43772E-04  3256   0.318E-02
   1 F= -.21893507E+04 E0= -.21893507E+04  d E =-.838182E-18
the core state eigenenergies are
  13-  1s -33095.3733  2s  -5133.6949  2p  -4613.3460  3s  -1041.2084  3p   -871.4003
       3d   -617.3180  4s   -181.1008  4p   -127.3223  4d    -48.2629

       N       E                     dE             d eps       ncg     rms          rms(c)
DAV:  27    -0.217329413990E+04   -0.56919E-03   -0.64597E-03  3960   0.109E-01    0.358E-01
DAV:  28    -0.217329413614E+04    0.37521E-05   -0.27476E-04  2904   0.309E-02
   1 F= -.21732941E+04 E0= -.21732941E+04  d E =-.273535E-20
```

VASP's list of core levels for the supercell without the hole has it at -617.3180 eV. So the hole adds (-2173.294) − (-2189.351) + (-617.318) + 0.293 = -600.968 eV to the level's depth.

A hole in I6's 3d shell, on a 2×2×2 mesh. The settings with the hole are below, and then the last cycles without it and with it.

```
ENCUT = 450
LREAL = Auto
NBANDS = 221
ISMEAR = 0
SIGMA = 0.03
METAGGA = R2SCAN
ICORELEVEL = 2
CLNT = 3
CLN = 3
CLL = 2
CLZ = 1
NELECT = 420.0

       N       E                     dE             d eps       ncg     rms          rms(c)
DAV:   6    -0.218935265550E+04    0.28748E-03   -0.22082E-03  4184   0.731E-02    0.958E-02
DAV:   7    -0.218935270568E+04   -0.50175E-04   -0.44704E-04  3280   0.322E-02
   1 F= -.21893527E+04 E0= -.21893527E+04  d E =-.807925E-18
the core state eigenenergies are
  13-  1s -33096.1598  2s  -5134.4772  2p  -4614.1287  3s  -1041.9888  3p   -872.1807
       3d   -618.0983  4s   -181.8792  4p   -128.1006  4d    -49.0390

       N       E                     dE             d eps       ncg     rms          rms(c)
DAV:  14    -0.217263828280E+04   -0.37577E-03   -0.40649E-03  3928   0.104E-01    0.208E-01
DAV:  15    -0.217263821891E+04    0.63894E-04   -0.31371E-04  3376   0.381E-02
   1 F= -.21726382E+04 E0= -.21726382E+04  d E =-.392260E-17
```

VASP's list of core levels for the supercell without the hole has it at -618.0983 eV. So the hole adds (-2172.638) − (-2189.353) + (-618.098) + 0.293 = -601.091 eV to the level's depth.

A hole in I10's 3d shell, on a 2×2×2 mesh. The settings with the hole are below, and then the last cycles without it and with it.

```
ENCUT = 450
LREAL = Auto
NBANDS = 221
ISMEAR = 0
SIGMA = 0.03
METAGGA = R2SCAN
ICORELEVEL = 2
CLNT = 3
CLN = 3
CLL = 2
CLZ = 1
NELECT = 420.0

       N       E                     dE             d eps       ncg     rms          rms(c)
DAV:   6    -0.218935186905E+04    0.25494E-03   -0.21794E-03  4200   0.737E-02    0.976E-02
DAV:   7    -0.218935191352E+04   -0.44474E-04   -0.41008E-04  3184   0.317E-02
   1 F= -.21893519E+04 E0= -.21893519E+04  d E =-.996390E-18
the core state eigenenergies are
  13-  1s -33096.0332  2s  -5134.3608  2p  -4614.0111  3s  -1041.8837  3p   -872.0756
       3d   -617.9924  4s   -181.7917  4p   -128.0148  4d    -48.9602

       N       E                     dE             d eps       ncg     rms          rms(c)
DAV:  15    -0.217236109956E+04    0.21724E-03   -0.20895E-03  4304   0.814E-02    0.427E-01
DAV:  16    -0.217236115529E+04   -0.55735E-04   -0.39792E-04  3216   0.334E-02
   1 F= -.21723612E+04 E0= -.21723612E+04  d E =-.448853E-11
```

VASP's list of core levels for the supercell without the hole has it at -617.9924 eV. So the hole adds (-2172.361) − (-2189.352) + (-617.992) + 0.293 = -600.708 eV to the level's depth.

A hole in I11's 3d shell, on a 2×2×2 mesh. The settings with the hole are below, and then the last cycles without it and with it.

```
ENCUT = 450
LREAL = Auto
NBANDS = 221
ISMEAR = 0
SIGMA = 0.03
METAGGA = R2SCAN
ICORELEVEL = 2
CLNT = 3
CLN = 3
CLL = 2
CLZ = 1
NELECT = 420.0

       N       E                     dE             d eps       ncg     rms          rms(c)
DAV:   6    -0.218935195225E+04    0.28095E-03   -0.21501E-03  4176   0.719E-02    0.100E-01
DAV:   7    -0.218935199792E+04   -0.45666E-04   -0.43696E-04  3208   0.317E-02
   1 F= -.21893520E+04 E0= -.21893520E+04  d E =-.972280E-18
the core state eigenenergies are
  13-  1s -33095.9766  2s  -5134.3027  2p  -4613.9531  3s  -1041.8239  3p   -872.0158
       3d   -617.9327  4s   -181.7295  4p   -127.9524  4d    -48.8970

       N       E                     dE             d eps       ncg     rms          rms(c)
DAV:  36    -0.217251576239E+04    0.29945E-03   -0.53227E-04  3624   0.396E-02    0.377E-01
DAV:  37    -0.217251573623E+04    0.26155E-04   -0.73548E-05  1984   0.170E-02
   1 F= -.21725157E+04 E0= -.21725157E+04  d E =-.213980E-14
```

VASP's list of core levels for the supercell without the hole has it at -617.9327 eV. So the hole adds (-2172.516) − (-2189.352) + (-617.933) + 0.293 = -600.803 eV to the level's depth.

A hole in I18's 3d shell, on a 2×2×2 mesh. The settings with the hole are below, and then the last cycles without it and with it.

```
ENCUT = 450
LREAL = Auto
NBANDS = 221
ISMEAR = 0
SIGMA = 0.03
METAGGA = R2SCAN
ICORELEVEL = 2
CLNT = 3
CLN = 3
CLL = 2
CLZ = 1
NELECT = 420.0

       N       E                     dE             d eps       ncg     rms          rms(c)
DAV:   6    -0.218935193168E+04    0.24893E-03   -0.22771E-03  4184   0.751E-02    0.961E-02
DAV:   7    -0.218935197741E+04   -0.45726E-04   -0.41683E-04  3200   0.321E-02
   1 F= -.21893520E+04 E0= -.21893520E+04  d E =-.983968E-18
the core state eigenenergies are
  13-  1s -33096.1215  2s  -5134.4484  2p  -4614.0988  3s  -1041.9708  3p   -872.1627
       3d   -618.0795  4s   -181.8782  4p   -128.1013  4d    -49.0464

       N       E                     dE             d eps       ncg     rms          rms(c)
DAV:  15    -0.217235459393E+04    0.87573E-04   -0.40939E-04  3536   0.425E-02    0.231E-01
DAV:  16    -0.217235463523E+04   -0.41306E-04   -0.10661E-04  2448   0.203E-02
   1 F= -.21723546E+04 E0= -.21723546E+04  d E =-.103764E-17
```

VASP's list of core levels for the supercell without the hole has it at -618.0795 eV. So the hole adds (-2172.355) − (-2189.352) + (-618.080) + 0.293 = -600.789 eV to the level's depth.

A hole in I19's 3d shell, on a 2×2×2 mesh. The settings with the hole are below, and then the last cycles without it and with it.

```
ENCUT = 450
LREAL = Auto
NBANDS = 221
ISMEAR = 0
SIGMA = 0.03
METAGGA = R2SCAN
ICORELEVEL = 2
CLNT = 3
CLN = 3
CLL = 2
CLZ = 1
NELECT = 420.0

       N       E                     dE             d eps       ncg     rms          rms(c)
DAV:   6    -0.218935215209E+04    0.26594E-03   -0.22463E-03  4184   0.742E-02    0.986E-02
DAV:   7    -0.218935219852E+04   -0.46429E-04   -0.42890E-04  3224   0.321E-02
   1 F= -.21893522E+04 E0= -.21893522E+04  d E =-.103010E-17
the core state eigenenergies are
  13-  1s -33096.0472  2s  -5134.3746  2p  -4614.0249  3s  -1041.8976  3p   -872.0894
       3d   -618.0062  4s   -181.8058  4p   -128.0289  4d    -48.9744

       N       E                     dE             d eps       ncg     rms          rms(c)
DAV:   4    -0.217239827165E+04    0.63913E-06   -0.28072E-06  2024   0.387E-03    0.549E-03
DAV:   5    -0.217239827181E+04   -0.15666E-06   -0.12285E-06  1984   0.256E-03
   1 F= -.21723983E+04 E0= -.21723983E+04  d E =-.748491E-20
```

VASP's list of core levels for the supercell without the hole has it at -618.0062 eV. So the hole adds (-2172.398) − (-2189.352) + (-618.006) + 0.293 = -600.759 eV to the level's depth.

A hole in Hg1's 4f shell, on a 2×2×2 mesh. The settings with the hole are below, and then the last cycles without it and with it.

```
ENCUT = 450
LREAL = Auto
NBANDS = 225
ISMEAR = 0
SIGMA = 0.03
NELECT = 428.0
METAGGA = R2SCAN
ICORELEVEL = 2
CLNT = 4
CLN = 4
CLL = 3
CLZ = 1

       N       E                     dE             d eps       ncg     rms          rms(c)
DAV:   7    -0.218927951613E+04    0.33279E-03   -0.22308E-03  4344   0.886E-02    0.137E-01
DAV:   8    -0.218927955822E+04   -0.42086E-04   -0.40605E-04  3344   0.398E-02
   1 F= -.21892796E+04 E0= -.21892796E+04  d E =-.327719E-28
the core state eigenenergies are
  53-  1s -83357.8907  2s -14813.0501  2p -12780.9035  3s  -3531.6954  3p  -2942.9719
       3d  -2325.5884  4s   -784.8345  4p   -590.7708  4d   -360.2943  4f   -104.5812

       N       E                     dE             d eps       ncg     rms          rms(c)
DAV:  15    -0.258713135083E+04    0.17835E-03   -0.82684E-04  4160   0.903E-02    0.187E-01
DAV:  16    -0.258713137031E+04   -0.19485E-04   -0.39246E-04  3688   0.400E-02
   1 F= -.25871314E+04 E0= -.25871314E+04  d E =-.177254E-20
```

VASP's list of core levels for the supercell without the hole has it at -104.5812 eV. So the hole adds (-2587.131) − (-2189.280) + (-104.581) + 0.293 = -502.140 eV to the level's depth.

A hole in Tl1's 4f shell, on a 2×2×2 mesh. The settings with the hole are below, and then the last cycles without it and with it.

```
ENCUT = 450
LREAL = Auto
NBANDS = 227
ISMEAR = 0
SIGMA = 0.03
NELECT = 432.0
METAGGA = R2SCAN
ICORELEVEL = 2
CLNT = 5
CLN = 4
CLL = 3
CLZ = 1

       N       E                     dE             d eps       ncg     rms          rms(c)
DAV:   7    -0.218922060180E+04   -0.59060E-04   -0.10611E-03  4184   0.489E-02    0.805E-02
DAV:   8    -0.218922060493E+04   -0.31371E-05   -0.36342E-05  2112   0.230E-02
   1 F= -.21892206E+04 E0= -.21892206E+04  d E =-.201674E-27
the core state eigenenergies are
  57-  1s -85808.8509  2s -15317.1615  2p -13181.0835  3s  -3672.1688  3p  -3055.7503
       3d  -2419.2399  4s   -827.3524  4p   -624.2285  4d   -385.9618  4f   -122.1914
       5p    -75.8252

       N       E                     dE             d eps       ncg     rms          rms(c)
DAV:  13    -0.243526858228E+04    0.15220E-03   -0.21677E-03  4448   0.124E-01    0.998E-02
DAV:  14    -0.243526864085E+04   -0.58571E-04   -0.63541E-04  3872   0.423E-02
   1 F= -.24352686E+04 E0= -.24352686E+04  d E =-.320559E-35
```

VASP's list of core levels for the supercell without the hole has it at -122.1914 eV. So the hole adds (-2435.269) − (-2189.221) + (-122.191) + 0.293 = -367.946 eV to the level's depth.

A hole in Tl7's 4f shell, on a 2×2×2 mesh. The settings with the hole are below, and then the last cycles without it and with it.

```
ENCUT = 450
LREAL = Auto
NBANDS = 227
ISMEAR = 0
SIGMA = 0.03
NELECT = 432.0
METAGGA = R2SCAN
ICORELEVEL = 2
CLNT = 5
CLN = 4
CLL = 3
CLZ = 1

       N       E                     dE             d eps       ncg     rms          rms(c)
DAV:   7    -0.218920278503E+04   -0.66159E-04   -0.94258E-04  4100   0.466E-02    0.746E-02
DAV:   8    -0.218920278724E+04   -0.22086E-05   -0.30260E-05  2104   0.221E-02
   1 F= -.21892028E+04 E0= -.21892028E+04  d E =-.129952E-25
the core state eigenenergies are
  57-  1s -85808.8087  2s -15317.1237  2p -13181.0456  3s  -3672.1330  3p  -3055.7145
       3d  -2419.2041  4s   -827.3191  4p   -624.1955  4d   -385.9292  4f   -122.1591
       5p    -75.7947

       N       E                     dE             d eps       ncg     rms          rms(c)
DAV:  13    -0.243540002611E+04   -0.16959E-03   -0.11830E-03  4288   0.579E-02    0.245E-01
DAV:  14    -0.243540002222E+04    0.38895E-05   -0.45987E-05  2088   0.217E-02
   1 F= -.24354000E+04 E0= -.24354000E+04  d E =-.155206E-20
```

VASP's list of core levels for the supercell without the hole has it at -122.1591 eV. So the hole adds (-2435.400) − (-2189.203) + (-122.159) + 0.293 = -368.063 eV to the level's depth.

A hole in Tl8's 4f shell, on a 2×2×2 mesh. The settings with the hole are below, and then the last cycles without it and with it.

```
ENCUT = 450
LREAL = Auto
NBANDS = 227
ISMEAR = 0
SIGMA = 0.03
NELECT = 432.0
METAGGA = R2SCAN
ICORELEVEL = 2
CLNT = 5
CLN = 4
CLL = 3
CLZ = 1

       N       E                     dE             d eps       ncg     rms          rms(c)
DAV:   7    -0.218920826781E+04   -0.61495E-04   -0.10795E-03  4336   0.530E-02    0.807E-02
DAV:   8    -0.218920827093E+04   -0.31179E-05   -0.36616E-05  2112   0.232E-02
   1 F= -.21892083E+04 E0= -.21892083E+04  d E =-.469967E-33
the core state eigenenergies are
  57-  1s -85808.5788  2s -15316.8928  2p -13180.8147  3s  -3671.9017  3p  -3055.4832
       3d  -2418.9728  4s   -827.0873  4p   -623.9637  4d   -385.6973  4f   -121.9272
       5p    -75.5631

       N       E                     dE             d eps       ncg     rms          rms(c)
DAV:  11    -0.243557998698E+04    0.11751E-03   -0.22049E-03  5288   0.115E-01    0.588E-01
DAV:  12    -0.243557997604E+04    0.10943E-04   -0.90144E-05  2208   0.273E-02
   1 F= -.24355800E+04 E0= -.24355800E+04  d E =-.407963E-13
```

VASP's list of core levels for the supercell without the hole has it at -121.9272 eV. So the hole adds (-2435.580) − (-2189.208) + (-121.927) + 0.293 = -368.006 eV to the level's depth.

| Site | Depth (eV) | Hole taken from | What it adds (eV) | Sum (eV) |
| --- | --- | --- | --- | --- |
| Mg1 | 47.799 | Mg3 | -37.746 | 10.053 |
| Mg2 | 47.848 | Mg2 | -37.764 | 10.084 |
| Mg3 | 47.799 | Mg3 | -37.746 | 10.053 |
| Mg4 | 47.848 | Mg2 | -37.764 | 10.084 |
| Rb1 | 107.950 | Rb1 | -209.982 | -102.032 |
| Rb2 | 107.962 | Rb2 | -210.036 | -102.074 |
| I1 | 619.029 | I1 | -600.738 | 18.291 |
| I2 | 619.032 | I1 | -600.738 | 18.294 |
| I3 | 619.221 | I3 | -600.827 | 18.394 |
| I4 | 619.279 | I18 | -600.789 | 18.490 |
| I5 | 618.519 | I5 | -600.968 | 17.550 |
| I6 | 619.296 | I6 | -601.091 | 18.206 |
| I7 | 618.522 | I5 | -600.968 | 17.554 |
| I8 | 619.295 | I6 | -601.091 | 18.205 |
| I9 | 619.135 | I11 | -600.803 | 18.331 |
| I10 | 619.197 | I10 | -600.708 | 18.488 |
| I11 | 619.132 | I11 | -600.803 | 18.329 |
| I12 | 619.196 | I10 | -600.708 | 18.488 |
| I13 | 619.031 | I1 | -600.738 | 18.293 |
| I14 | 619.209 | I18 | -600.789 | 18.420 |
| I15 | 619.209 | I19 | -600.759 | 18.450 |
| I16 | 619.220 | I3 | -600.827 | 18.393 |
| I17 | 619.031 | I1 | -600.738 | 18.293 |
| I18 | 619.281 | I18 | -600.789 | 18.492 |
| I19 | 619.209 | I19 | -600.759 | 18.450 |
| I20 | 619.212 | I18 | -600.789 | 18.423 |
| Hg1 | 105.846 | Hg1 | -502.140 | -396.293 |
| Hg2 | 105.847 | Hg1 | -502.140 | -396.293 |
| Tl1 | 123.382 | Tl1 | -367.946 | -244.564 |
| Tl2 | 123.300 | Tl7 | -368.063 | -244.763 |
| Tl3 | 123.297 | Tl7 | -368.063 | -244.766 |
| Tl4 | 123.299 | Tl7 | -368.063 | -244.764 |
| Tl5 | 123.297 | Tl7 | -368.063 | -244.766 |
| Tl6 | 123.246 | Tl7 | -368.063 | -244.817 |
| Tl7 | 123.349 | Tl7 | -368.063 | -244.714 |
| Tl8 | 123.121 | Tl8 | -368.006 | -244.884 |

### Tl4HgI6, a competing phase

Within 0.02 Å its space group is P4/mnc, and its cell of 22 atoms has these vectors in Å, which fix x, y and z: a₁ = (0.0000, 0.0000, 9.3261); a₂ = (9.3315, 0.0000, 0.0000); a₃ = (0.0000, 9.3315, 0.0000). Each atom's number in VASP's tables for this cell (a supercell has its own), its site and its fractional coordinates are:

(This output is printed above, under “NMR shieldings of RbMg2Tl4HgI10, polymorph F1”.)

(This table is printed above, under “NMR shieldings of RbMg2Tl4HgI10, polymorph F1”.)

The ground state in r²SCAN, on a 3×3×3 mesh, where the highest filled level is at 2.1034 and the lowest empty one at 3.4638 eV. Its core levels, by atom, are:

```
       N       E                     dE             d eps       ncg     rms          rms(c)
DAV:   7    -0.832371191705E+03    0.28429E-05   -0.34296E-05  1830   0.191E-02
   1 F= -.83237119E+03 E0= -.83237119E+03  d E =-.879381E-21

the core state eigenenergies are
   1-  1s -33095.2473  2s  -5133.5665  2p  -4613.2179  3s  -1041.0776  3p   -871.2695
       3d   -617.1873  4s   -180.9666  4p   -127.1878  4d    -48.1269
   2-  1s -33095.2473  2s  -5133.5665  2p  -4613.2179  3s  -1041.0776  3p   -871.2695
       3d   -617.1873  4s   -180.9666  4p   -127.1878  4d    -48.1269
   3-  1s -33095.2473  2s  -5133.5665  2p  -4613.2179  3s  -1041.0776  3p   -871.2695
       3d   -617.1873  4s   -180.9666  4p   -127.1878  4d    -48.1269
   4-  1s -33095.2473  2s  -5133.5665  2p  -4613.2179  3s  -1041.0776  3p   -871.2695
       3d   -617.1873  4s   -180.9666  4p   -127.1878  4d    -48.1269
   5-  1s -33095.2473  2s  -5133.5665  2p  -4613.2179  3s  -1041.0776  3p   -871.2695
       3d   -617.1873  4s   -180.9666  4p   -127.1878  4d    -48.1269
   6-  1s -33095.2473  2s  -5133.5665  2p  -4613.2179  3s  -1041.0776  3p   -871.2695
       3d   -617.1873  4s   -180.9666  4p   -127.1878  4d    -48.1269
   7-  1s -33095.2473  2s  -5133.5665  2p  -4613.2179  3s  -1041.0776  3p   -871.2695
       3d   -617.1873  4s   -180.9666  4p   -127.1878  4d    -48.1269
   8-  1s -33095.2473  2s  -5133.5665  2p  -4613.2179  3s  -1041.0776  3p   -871.2695
       3d   -617.1873  4s   -180.9666  4p   -127.1878  4d    -48.1269
   9-  1s -33095.9639  2s  -5134.2792  2p  -4613.9309  3s  -1041.7898  3p   -871.9817
       3d   -617.8993  4s   -181.6797  4p   -127.9011  4d    -48.8389
  10-  1s -33095.9639  2s  -5134.2792  2p  -4613.9309  3s  -1041.7898  3p   -871.9817
       3d   -617.8993  4s   -181.6797  4p   -127.9011  4d    -48.8389
  11-  1s -33095.9639  2s  -5134.2792  2p  -4613.9309  3s  -1041.7898  3p   -871.9817
       3d   -617.8993  4s   -181.6797  4p   -127.9011  4d    -48.8389
  12-  1s -33095.9639  2s  -5134.2792  2p  -4613.9309  3s  -1041.7898  3p   -871.9817
       3d   -617.8993  4s   -181.6797  4p   -127.9011  4d    -48.8389
  13-  1s -83357.7389  2s -14812.8691  2p -12780.7231  3s  -3531.5060  3p  -2942.7823
       3d  -2325.3987  4s   -784.6313  4p   -590.5653  4d   -360.0864  4f   -104.3726
  14-  1s -83357.7389  2s -14812.8691  2p -12780.7231  3s  -3531.5060  3p  -2942.7823
       3d  -2325.3987  4s   -784.6313  4p   -590.5653  4d   -360.0864  4f   -104.3726
  15-  1s -85808.0242  2s -15316.3366  2p -13180.2586  3s  -3671.3420  3p  -3054.9234
       3d  -2418.4135  4s   -826.5219  4p   -623.3977  4d   -385.1308  4f   -121.3602
       5p    -74.9862
  16-  1s -85808.0242  2s -15316.3366  2p -13180.2586  3s  -3671.3420  3p  -3054.9234
       3d  -2418.4135  4s   -826.5219  4p   -623.3977  4d   -385.1308  4f   -121.3602
       5p    -74.9862
  17-  1s -85808.0242  2s -15316.3366  2p -13180.2586  3s  -3671.3420  3p  -3054.9234
       3d  -2418.4135  4s   -826.5219  4p   -623.3977  4d   -385.1308  4f   -121.3602
       5p    -74.9862
  18-  1s -85808.0242  2s -15316.3366  2p -13180.2586  3s  -3671.3420  3p  -3054.9234
       3d  -2418.4135  4s   -826.5219  4p   -623.3977  4d   -385.1308  4f   -121.3602
       5p    -74.9862
  19-  1s -85808.0242  2s -15316.3366  2p -13180.2586  3s  -3671.3420  3p  -3054.9234
       3d  -2418.4135  4s   -826.5219  4p   -623.3977  4d   -385.1308  4f   -121.3602
       5p    -74.9862
  20-  1s -85808.0242  2s -15316.3366  2p -13180.2586  3s  -3671.3420  3p  -3054.9234
       3d  -2418.4135  4s   -826.5219  4p   -623.3977  4d   -385.1308  4f   -121.3602
       5p    -74.9862
  21-  1s -85808.0242  2s -15316.3366  2p -13180.2586  3s  -3671.3420  3p  -3054.9234
       3d  -2418.4135  4s   -826.5219  4p   -623.3977  4d   -385.1308  4f   -121.3602
       5p    -74.9862
  22-  1s -85808.0242  2s -15316.3366  2p -13180.2586  3s  -3671.3420  3p  -3054.9234
       3d  -2418.4135  4s   -826.5219  4p   -623.3977  4d   -385.1308  4f   -121.3602
       5p    -74.9862
```

The ground state in LAK, on a 3×3×3 mesh, where the highest filled level is at 2.2968 and the lowest empty one at 3.7877 eV. Its core levels, by atom, are:

```
       N       E                     dE             d eps       ncg     rms          rms(c)
DAV:  10     0.950785255354E+03    0.25057E-05   -0.42033E-06  1305   0.118E-02
   1 F= 0.95078526E+03 E0= 0.95078526E+03  d E =-.857112E-36

the core state eigenenergies are
   1-  1s -33119.3338  2s  -5147.0236  2p  -4627.8545  3s  -1046.2924  3p   -876.6558
       3d   -623.2656  4s   -183.4578  4p   -129.5815  4d    -50.0369
   2-  1s -33119.3338  2s  -5147.0236  2p  -4627.8545  3s  -1046.2924  3p   -876.6558
       3d   -623.2656  4s   -183.4578  4p   -129.5815  4d    -50.0369
   3-  1s -33119.3338  2s  -5147.0236  2p  -4627.8545  3s  -1046.2924  3p   -876.6558
       3d   -623.2656  4s   -183.4578  4p   -129.5815  4d    -50.0369
   4-  1s -33119.3338  2s  -5147.0236  2p  -4627.8545  3s  -1046.2924  3p   -876.6558
       3d   -623.2656  4s   -183.4578  4p   -129.5815  4d    -50.0369
   5-  1s -33119.3338  2s  -5147.0236  2p  -4627.8545  3s  -1046.2924  3p   -876.6558
       3d   -623.2656  4s   -183.4578  4p   -129.5815  4d    -50.0369
   6-  1s -33119.3338  2s  -5147.0236  2p  -4627.8545  3s  -1046.2924  3p   -876.6558
       3d   -623.2656  4s   -183.4578  4p   -129.5815  4d    -50.0369
   7-  1s -33119.3338  2s  -5147.0236  2p  -4627.8545  3s  -1046.2924  3p   -876.6558
       3d   -623.2656  4s   -183.4578  4p   -129.5815  4d    -50.0369
   8-  1s -33119.3338  2s  -5147.0236  2p  -4627.8545  3s  -1046.2924  3p   -876.6558
       3d   -623.2656  4s   -183.4578  4p   -129.5815  4d    -50.0369
   9-  1s -33120.0972  2s  -5147.7840  2p  -4628.6151  3s  -1047.0533  3p   -877.4167
       3d   -624.0262  4s   -184.2210  4p   -130.3451  4d    -50.7975
  10-  1s -33120.0972  2s  -5147.7840  2p  -4628.6151  3s  -1047.0533  3p   -877.4167
       3d   -624.0262  4s   -184.2210  4p   -130.3451  4d    -50.7975
  11-  1s -33120.0972  2s  -5147.7840  2p  -4628.6151  3s  -1047.0533  3p   -877.4167
       3d   -624.0262  4s   -184.2210  4p   -130.3451  4d    -50.7975
  12-  1s -33120.0972  2s  -5147.7840  2p  -4628.6151  3s  -1047.0533  3p   -877.4167
       3d   -624.0262  4s   -184.2210  4p   -130.3451  4d    -50.7975
  13-  1s -83392.3066  2s -14834.7088  2p -12804.7516  3s  -3541.2540  3p  -2953.1172
       3d  -2337.0966  4s   -789.1794  4p   -595.0517  4d   -364.6364  4f   -108.3281
  14-  1s -83392.3066  2s -14834.7088  2p -12804.7516  3s  -3541.2540  3p  -2953.1172
       3d  -2337.0966  4s   -789.1794  4p   -595.0517  4d   -364.6364  4f   -108.3281
  15-  1s -85842.7501  2s -15338.4505  2p -13204.7021  3s  -3681.2777  3p  -3065.4681
       3d  -2430.2882  4s   -831.1854  4p   -628.0003  4d   -389.8052  4f   -125.4796
       5p    -76.3069
  16-  1s -85842.7501  2s -15338.4505  2p -13204.7021  3s  -3681.2777  3p  -3065.4681
       3d  -2430.2882  4s   -831.1854  4p   -628.0003  4d   -389.8052  4f   -125.4796
       5p    -76.3069
  17-  1s -85842.7501  2s -15338.4505  2p -13204.7021  3s  -3681.2777  3p  -3065.4681
       3d  -2430.2882  4s   -831.1854  4p   -628.0003  4d   -389.8052  4f   -125.4796
       5p    -76.3069
  18-  1s -85842.7501  2s -15338.4505  2p -13204.7021  3s  -3681.2777  3p  -3065.4681
       3d  -2430.2882  4s   -831.1854  4p   -628.0003  4d   -389.8052  4f   -125.4796
       5p    -76.3069
  19-  1s -85842.7501  2s -15338.4505  2p -13204.7021  3s  -3681.2777  3p  -3065.4681
       3d  -2430.2882  4s   -831.1854  4p   -628.0003  4d   -389.8052  4f   -125.4796
       5p    -76.3069
  20-  1s -85842.7501  2s -15338.4505  2p -13204.7021  3s  -3681.2777  3p  -3065.4681
       3d  -2430.2882  4s   -831.1854  4p   -628.0003  4d   -389.8052  4f   -125.4796
       5p    -76.3069
  21-  1s -85842.7501  2s -15338.4505  2p -13204.7021  3s  -3681.2777  3p  -3065.4681
       3d  -2430.2882  4s   -831.1854  4p   -628.0003  4d   -389.8052  4f   -125.4796
       5p    -76.3069
  22-  1s -85842.7501  2s -15338.4505  2p -13204.7021  3s  -3681.2777  3p  -3065.4681
       3d  -2430.2882  4s   -831.1854  4p   -628.0003  4d   -389.8052  4f   -125.4796
       5p    -76.3069
```

A level's depth is the highest filled level less its own energy:

| Site | Shell | Depth in r²SCAN (eV) | Depth in LAK (eV) |
| --- | --- | --- | --- |
| I1 | 3d | 619.291 | 625.562 |
| I2 | 3d | 620.003 | 626.323 |
| Hg1 | 4f | 106.476 | 110.625 |
| Tl1 | 4f | 123.464 | 127.776 |

Its holes are made in a supercell of 44 atoms, in which a hole's images lie at least 13.2 Å away. The electron leaves the cell, whose charge a uniform background cancels.

The charge's images are screened by the electrons' permittivity, which r²SCAN gives, for independent particles and at zero frequency, as:

```
  frequency dependent      REAL DIELECTRIC FUNCTION (independent particle, no local field effects) density-density
     E(ev)        X           Y           Z          XY          YZ          ZX
  --------------------------------------------------------------------------------------------------------------
    0.000000    6.257867    6.257867    6.983740    0.000000    0.000000    0.000000
```

With it, Ewald's sum for a point charge in this supercell gives 0.273 eV, which the images have taken off the hole's energy and is added back.

A hole in I1's 3d shell, on a 3×2×2 mesh. The settings with the hole are below, and then the last cycles without it and with it.

```
ENCUT = 450
LREAL = Auto
NBANDS = 140
ISMEAR = 0
SIGMA = 0.03
METAGGA = R2SCAN
ICORELEVEL = 2
CLNT = 1
CLN = 3
CLL = 2
CLZ = 1
NELECT = 264.0

       N       E                     dE             d eps       ncg     rms          rms(c)
DAV:   5    -0.166722440801E+04   -0.17669E-03   -0.13773E-03  2550   0.145E-01    0.138E-01
DAV:   6    -0.166722439416E+04    0.13855E-04   -0.18491E-04  1800   0.418E-02
   1 F= -.16672244E+04 E0= -.16672244E+04  d E =-.274573E-13
the core state eigenenergies are
   1-  1s -33095.0608  2s  -5133.3802  2p  -4613.0316  3s  -1040.8912  3p   -871.0831
       3d   -617.0009  4s   -180.7800  4p   -127.0013  4d    -47.9404

       N       E                     dE             d eps       ncg     rms          rms(c)
DAV:  13    -0.165167785010E+04    0.51185E-04   -0.12129E-03  2570   0.798E-02    0.619E-02
DAV:  14    -0.165167787624E+04   -0.26140E-04   -0.35680E-04  1850   0.304E-02
   1 F= -.16516779E+04 E0= -.16516779E+04  d E =-.747179E-18
```

VASP's list of core levels for the supercell without the hole has it at -617.0009 eV. So the hole adds (-1651.678) − (-1667.224) + (-617.001) + 0.273 = -601.182 eV to the level's depth.

A hole in I2's 3d shell, on a 3×2×2 mesh. The settings with the hole are below, and then the last cycles without it and with it.

```
ENCUT = 450
LREAL = Auto
NBANDS = 140
ISMEAR = 0
SIGMA = 0.03
METAGGA = R2SCAN
ICORELEVEL = 2
CLNT = 1
CLN = 3
CLL = 2
CLZ = 1
NELECT = 264.0

       N       E                     dE             d eps       ncg     rms          rms(c)
DAV:   5    -0.166722659568E+04   -0.17802E-03   -0.14189E-03  2230   0.147E-01    0.131E-01
DAV:   6    -0.166722658685E+04    0.88273E-05   -0.16582E-04  1580   0.401E-02
   1 F= -.16672266E+04 E0= -.16672266E+04  d E =-.248142E-13
the core state eigenenergies are
   1-  1s -33095.7788  2s  -5134.0944  2p  -4613.7461  3s  -1041.6054  3p   -871.7973
       3d   -617.7148  4s   -181.4958  4p   -127.7173  4d    -48.6553

       N       E                     dE             d eps       ncg     rms          rms(c)
DAV:  13    -0.165105257751E+04   -0.15656E-03   -0.16937E-03  2240   0.815E-02    0.127E-01
DAV:  14    -0.165105258219E+04   -0.46803E-05   -0.24347E-04  1710   0.311E-02
   1 F= -.16510526E+04 E0= -.16510526E+04  d E =-.824401E-21
```

VASP's list of core levels for the supercell without the hole has it at -617.7148 eV. So the hole adds (-1651.053) − (-1667.227) + (-617.715) + 0.273 = -601.268 eV to the level's depth.

A hole in Hg1's 4f shell, on a 3×2×2 mesh. The settings with the hole are below, and then the last cycles without it and with it.

```
ENCUT = 450
LREAL = Auto
NBANDS = 144
ISMEAR = 0
SIGMA = 0.03
NELECT = 272.0
METAGGA = R2SCAN
ICORELEVEL = 2
CLNT = 2
CLN = 4
CLL = 3
CLZ = 1

       N       E                     dE             d eps       ncg     rms          rms(c)
DAV:   7    -0.166715801119E+04   -0.15809E-04   -0.64148E-04  2470   0.536E-02    0.773E-02
DAV:   8    -0.166715801162E+04   -0.43027E-06   -0.22307E-05  1210   0.163E-02
   1 F= -.16671580E+04 E0= -.16671580E+04  d E =-.694400E-16
the core state eigenenergies are
  25-  1s -83357.4142  2s -14812.5575  2p -12780.4104  3s  -3531.2122  3p  -2942.4887
       3d  -2325.1032  4s   -784.3632  4p   -590.2999  4d   -359.8234  4f   -104.1122

       N       E                     dE             d eps       ncg     rms          rms(c)
DAV:  17    -0.206566094950E+04    0.72932E-04   -0.34860E-04  2530   0.592E-02    0.474E-01
DAV:  18    -0.206566092607E+04    0.23435E-04   -0.13987E-04  1610   0.319E-02
   1 F= -.20656609E+04 E0= -.20656609E+04  d E =-.117032E-14
```

VASP's list of core levels for the supercell without the hole has it at -104.1122 eV. So the hole adds (-2065.661) − (-1667.158) + (-104.112) + 0.273 = -502.343 eV to the level's depth.

A hole in Tl1's 4f shell, on a 3×2×2 mesh. The settings with the hole are below, and then the last cycles without it and with it.

```
ENCUT = 450
LREAL = Auto
NBANDS = 146
ISMEAR = 0
SIGMA = 0.03
NELECT = 276.0
METAGGA = R2SCAN
ICORELEVEL = 2
CLNT = 3
CLN = 4
CLL = 3
CLZ = 1

       N       E                     dE             d eps       ncg     rms          rms(c)
DAV:   6    -0.166707464175E+04    0.33988E-03   -0.17565E-03  3000   0.915E-02    0.811E-02
DAV:   7    -0.166707467684E+04   -0.35087E-04   -0.40164E-04  2430   0.464E-02
   1 F= -.16670747E+04 E0= -.16670747E+04  d E =-.868858E-38
the core state eigenenergies are
  29-  1s -85807.8455  2s -15316.1607  2p -13180.0825  3s  -3671.1701  3p  -3054.7516
       3d  -2418.2412  4s   -826.3561  4p   -623.2325  4d   -384.9662  4f   -121.1961
       5p    -74.8308

       N       E                     dE             d eps       ncg     rms          rms(c)
DAV:  11    -0.191434559913E+04    0.19826E-04   -0.45209E-04  2590   0.462E-02    0.218E-01
DAV:  12    -0.191434558801E+04    0.11125E-04   -0.74999E-05  1630   0.329E-02
   1 F= -.19143456E+04 E0= -.19143456E+04  d E =-.322383-101
```

VASP's list of core levels for the supercell without the hole has it at -121.1961 eV. So the hole adds (-1914.346) − (-1667.075) + (-121.196) + 0.273 = -368.194 eV to the level's depth.

| Site | Depth (eV) | Hole taken from | What it adds (eV) | Sum (eV) |
| --- | --- | --- | --- | --- |
| I1 | 619.291 | I1 | -601.182 | 18.109 |
| I2 | 620.003 | I2 | -601.268 | 18.734 |
| Hg1 | 106.476 | Hg1 | -502.343 | -395.867 |
| Tl1 | 123.464 | Tl1 | -368.194 | -244.731 |

### MgTl4I6, a competing phase

Within 0.02 Å its space group is P4/mnc, and its cell of 22 atoms has these vectors in Å, which fix x, y and z: a₁ = (9.0413, 0.0000, 0.0000); a₂ = (0.0000, 9.0413, 0.0000); a₃ = (0.0000, 0.0000, 9.8275). Each atom's number in VASP's tables for this cell (a supercell has its own), its site and its fractional coordinates are:

(This output is printed above, under “NMR shieldings of RbMg2Tl4HgI10, polymorph F1”.)

(This table is printed above, under “NMR shieldings of RbMg2Tl4HgI10, polymorph F1”.)

The ground state in r²SCAN, on a 3×3×3 mesh, where the highest filled level is at 1.8604 and the lowest empty one at 4.2157 eV. Its core levels, by atom, are:

```
       N       E                     dE             d eps       ncg     rms          rms(c)
DAV:   8    -0.747121002845E+03   -0.76791E-06   -0.14034E-06  1080   0.108E-02
   1 F= -.74712100E+03 E0= -.74712100E+03  d E =-.152836E-88

the core state eigenenergies are
   1-  1s  -1276.1887  2s    -80.2904  2p    -46.4111
   2-  1s  -1276.1887  2s    -80.2904  2p    -46.4111
   3-  1s -33095.5254  2s  -5133.8476  2p  -4613.4986  3s  -1041.3635  3p   -871.5554
       3d   -617.4727  4s   -181.2602  4p   -127.4823  4d    -48.4238
   4-  1s -33095.5254  2s  -5133.8476  2p  -4613.4986  3s  -1041.3635  3p   -871.5554
       3d   -617.4727  4s   -181.2602  4p   -127.4823  4d    -48.4238
   5-  1s -33095.5254  2s  -5133.8476  2p  -4613.4986  3s  -1041.3635  3p   -871.5554
       3d   -617.4727  4s   -181.2602  4p   -127.4823  4d    -48.4238
   6-  1s -33095.5254  2s  -5133.8476  2p  -4613.4986  3s  -1041.3635  3p   -871.5554
       3d   -617.4727  4s   -181.2602  4p   -127.4823  4d    -48.4238
   7-  1s -33095.5254  2s  -5133.8476  2p  -4613.4986  3s  -1041.3635  3p   -871.5554
       3d   -617.4727  4s   -181.2602  4p   -127.4823  4d    -48.4238
   8-  1s -33095.5254  2s  -5133.8476  2p  -4613.4986  3s  -1041.3635  3p   -871.5554
       3d   -617.4727  4s   -181.2602  4p   -127.4823  4d    -48.4238
   9-  1s -33095.5254  2s  -5133.8476  2p  -4613.4986  3s  -1041.3635  3p   -871.5554
       3d   -617.4727  4s   -181.2602  4p   -127.4823  4d    -48.4238
  10-  1s -33095.5254  2s  -5133.8476  2p  -4613.4986  3s  -1041.3635  3p   -871.5554
       3d   -617.4727  4s   -181.2602  4p   -127.4823  4d    -48.4238
  11-  1s -33095.4057  2s  -5133.7320  2p  -4613.3824  3s  -1041.2548  3p   -871.4467
       3d   -617.3634  4s   -181.1637  4p   -127.3871  4d    -48.3324
  12-  1s -33095.4057  2s  -5133.7320  2p  -4613.3824  3s  -1041.2548  3p   -871.4467
       3d   -617.3634  4s   -181.1637  4p   -127.3871  4d    -48.3324
  13-  1s -33095.4057  2s  -5133.7320  2p  -4613.3824  3s  -1041.2548  3p   -871.4467
       3d   -617.3634  4s   -181.1637  4p   -127.3871  4d    -48.3324
  14-  1s -33095.4057  2s  -5133.7320  2p  -4613.3824  3s  -1041.2548  3p   -871.4467
       3d   -617.3634  4s   -181.1637  4p   -127.3871  4d    -48.3324
  15-  1s -85808.2222  2s -15316.5351  2p -13180.4571  3s  -3671.5411  3p  -3055.1225
       3d  -2418.6126  4s   -826.7217  4p   -623.5975  4d   -385.3307  4f   -121.5602
       5p    -75.1868
  16-  1s -85808.2222  2s -15316.5351  2p -13180.4571  3s  -3671.5411  3p  -3055.1225
       3d  -2418.6126  4s   -826.7217  4p   -623.5975  4d   -385.3307  4f   -121.5602
       5p    -75.1868
  17-  1s -85808.2222  2s -15316.5351  2p -13180.4571  3s  -3671.5411  3p  -3055.1225
       3d  -2418.6126  4s   -826.7217  4p   -623.5975  4d   -385.3307  4f   -121.5602
       5p    -75.1868
  18-  1s -85808.2222  2s -15316.5351  2p -13180.4571  3s  -3671.5411  3p  -3055.1225
       3d  -2418.6126  4s   -826.7217  4p   -623.5975  4d   -385.3307  4f   -121.5602
       5p    -75.1868
  19-  1s -85808.2222  2s -15316.5351  2p -13180.4571  3s  -3671.5411  3p  -3055.1225
       3d  -2418.6126  4s   -826.7217  4p   -623.5975  4d   -385.3307  4f   -121.5602
       5p    -75.1868
  20-  1s -85808.2222  2s -15316.5351  2p -13180.4571  3s  -3671.5411  3p  -3055.1225
       3d  -2418.6126  4s   -826.7217  4p   -623.5975  4d   -385.3307  4f   -121.5602
       5p    -75.1868
  21-  1s -85808.2222  2s -15316.5351  2p -13180.4571  3s  -3671.5411  3p  -3055.1225
       3d  -2418.6126  4s   -826.7217  4p   -623.5975  4d   -385.3307  4f   -121.5602
       5p    -75.1868
  22-  1s -85808.2222  2s -15316.5351  2p -13180.4571  3s  -3671.5411  3p  -3055.1225
       3d  -2418.6126  4s   -826.7217  4p   -623.5975  4d   -385.3307  4f   -121.5602
       5p    -75.1868
```

The ground state in LAK, on a 3×3×3 mesh, where the highest filled level is at 2.0413 and the lowest empty one at 4.5754 eV. Its core levels, by atom, are:

```
       N       E                     dE             d eps       ncg     rms          rms(c)
DAV:   9     0.828007421398E+03   -0.11996E-05   -0.97943E-07  1080   0.749E-03
   1 F= 0.82800742E+03 E0= 0.82800742E+03  d E =-.317609E-16

the core state eigenenergies are
   1-  1s  -1277.7490  2s    -81.8156  2p    -47.4972
   2-  1s  -1277.7490  2s    -81.8156  2p    -47.4972
   3-  1s -33119.6715  2s  -5147.3618  2p  -4628.1927  3s  -1046.6318  3p   -876.9953
       3d   -623.6050  4s   -183.7989  4p   -129.9224  4d    -50.3776
   4-  1s -33119.6715  2s  -5147.3618  2p  -4628.1927  3s  -1046.6318  3p   -876.9953
       3d   -623.6050  4s   -183.7989  4p   -129.9224  4d    -50.3776
   5-  1s -33119.6715  2s  -5147.3618  2p  -4628.1927  3s  -1046.6318  3p   -876.9953
       3d   -623.6050  4s   -183.7989  4p   -129.9224  4d    -50.3776
   6-  1s -33119.6715  2s  -5147.3618  2p  -4628.1927  3s  -1046.6318  3p   -876.9953
       3d   -623.6050  4s   -183.7989  4p   -129.9224  4d    -50.3776
   7-  1s -33119.6715  2s  -5147.3618  2p  -4628.1927  3s  -1046.6318  3p   -876.9953
       3d   -623.6050  4s   -183.7989  4p   -129.9224  4d    -50.3776
   8-  1s -33119.6715  2s  -5147.3618  2p  -4628.1927  3s  -1046.6318  3p   -876.9953
       3d   -623.6050  4s   -183.7989  4p   -129.9224  4d    -50.3776
   9-  1s -33119.6715  2s  -5147.3618  2p  -4628.1927  3s  -1046.6318  3p   -876.9953
       3d   -623.6050  4s   -183.7989  4p   -129.9224  4d    -50.3776
  10-  1s -33119.6715  2s  -5147.3618  2p  -4628.1927  3s  -1046.6318  3p   -876.9953
       3d   -623.6050  4s   -183.7989  4p   -129.9224  4d    -50.3776
  11-  1s -33119.5677  2s  -5147.2609  2p  -4628.0913  3s  -1046.5362  3p   -876.8996
       3d   -623.5088  4s   -183.7126  4p   -129.8370  4d    -50.2948
  12-  1s -33119.5677  2s  -5147.2609  2p  -4628.0913  3s  -1046.5362  3p   -876.8996
       3d   -623.5088  4s   -183.7126  4p   -129.8370  4d    -50.2948
  13-  1s -33119.5677  2s  -5147.2609  2p  -4628.0913  3s  -1046.5362  3p   -876.8996
       3d   -623.5088  4s   -183.7126  4p   -129.8370  4d    -50.2948
  14-  1s -33119.5677  2s  -5147.2609  2p  -4628.0913  3s  -1046.5362  3p   -876.8996
       3d   -623.5088  4s   -183.7126  4p   -129.8370  4d    -50.2948
  15-  1s -85842.9592  2s -15338.6601  2p -13204.9117  3s  -3681.4881  3p  -3065.6785
       3d  -2430.4986  4s   -831.3968  4p   -628.2118  4d   -390.0168  4f   -125.6914
       5p    -76.5212
  16-  1s -85842.9592  2s -15338.6601  2p -13204.9117  3s  -3681.4881  3p  -3065.6785
       3d  -2430.4986  4s   -831.3968  4p   -628.2118  4d   -390.0168  4f   -125.6914
       5p    -76.5212
  17-  1s -85842.9592  2s -15338.6601  2p -13204.9117  3s  -3681.4881  3p  -3065.6785
       3d  -2430.4986  4s   -831.3968  4p   -628.2118  4d   -390.0168  4f   -125.6914
       5p    -76.5212
  18-  1s -85842.9592  2s -15338.6601  2p -13204.9117  3s  -3681.4881  3p  -3065.6785
       3d  -2430.4986  4s   -831.3968  4p   -628.2118  4d   -390.0168  4f   -125.6914
       5p    -76.5212
  19-  1s -85842.9592  2s -15338.6601  2p -13204.9117  3s  -3681.4881  3p  -3065.6785
       3d  -2430.4986  4s   -831.3968  4p   -628.2118  4d   -390.0168  4f   -125.6914
       5p    -76.5212
  20-  1s -85842.9592  2s -15338.6601  2p -13204.9117  3s  -3681.4881  3p  -3065.6785
       3d  -2430.4986  4s   -831.3968  4p   -628.2118  4d   -390.0168  4f   -125.6914
       5p    -76.5212
  21-  1s -85842.9592  2s -15338.6601  2p -13204.9117  3s  -3681.4881  3p  -3065.6785
       3d  -2430.4986  4s   -831.3968  4p   -628.2118  4d   -390.0168  4f   -125.6914
       5p    -76.5212
  22-  1s -85842.9592  2s -15338.6601  2p -13204.9117  3s  -3681.4881  3p  -3065.6785
       3d  -2430.4986  4s   -831.3968  4p   -628.2118  4d   -390.0168  4f   -125.6914
       5p    -76.5212
```

A level's depth is the highest filled level less its own energy:

| Site | Shell | Depth in r²SCAN (eV) | Depth in LAK (eV) |
| --- | --- | --- | --- |
| Mg1 | 2p | 48.271 | 49.538 |
| I1 | 3d | 619.333 | 625.646 |
| I2 | 3d | 619.224 | 625.550 |
| Tl1 | 4f | 123.421 | 127.733 |

Its holes are made in a supercell of 44 atoms, in which a hole's images lie at least 12.8 Å away. The electron leaves the cell, whose charge a uniform background cancels.

The charge's images are screened by the electrons' permittivity, which r²SCAN gives, for independent particles and at zero frequency, as:

```
  frequency dependent      REAL DIELECTRIC FUNCTION (independent particle, no local field effects) density-density
     E(ev)        X           Y           Z          XY          YZ          ZX
  --------------------------------------------------------------------------------------------------------------
    0.000000    5.865919    5.865919    5.779366   -0.000000    0.000000    0.000000
```

With it, Ewald's sum for a point charge in this supercell gives 0.304 eV, which the images have taken off the hole's energy and is added back.

A hole in Mg1's 2p shell, on a 2×2×2 mesh. The settings with the hole are below, and then the last cycles without it and with it.

```
ENCUT = 450
LREAL = Auto
NBANDS = 120
ISMEAR = 0
SIGMA = 0.03
METAGGA = R2SCAN
ICORELEVEL = 2
CLNT = 1
CLN = 2
CLL = 1
CLZ = 1
NELECT = 224.0

       N       E                     dE             d eps       ncg     rms          rms(c)
DAV:   6    -0.149650155281E+04    0.43749E-03   -0.16818E-03  1110   0.759E-02    0.909E-02
DAV:   7    -0.149650156751E+04   -0.14703E-04   -0.38225E-04  1130   0.374E-02
   1 F= -.14965016E+04 E0= -.14965016E+04  d E =-.145047E-18
the core state eigenenergies are
   1-  1s  -1275.8139  2s    -79.9153  2p    -46.0360

       N       E                     dE             d eps       ncg     rms          rms(c)
DAV:  13    -0.148859522834E+04    0.15238E-03   -0.45826E-04  1010   0.520E-02    0.143E-01
DAV:  14    -0.148859523654E+04   -0.81975E-05   -0.15295E-04   860   0.289E-02
   1 F= -.14885952E+04 E0= -.14885952E+04  d E =-.174441E-15
```

VASP's list of core levels for the supercell without the hole has it at -46.0360 eV. So the hole adds (-1488.595) − (-1496.502) + (-46.036) + 0.304 = -37.826 eV to the level's depth.

A hole in I1's 3d shell, on a 2×2×2 mesh. The settings with the hole are below, and then the last cycles without it and with it.

```
ENCUT = 450
LREAL = Auto
NBANDS = 120
ISMEAR = 0
SIGMA = 0.03
METAGGA = R2SCAN
ICORELEVEL = 2
CLNT = 2
CLN = 3
CLL = 2
CLZ = 1
NELECT = 224.0

       N       E                     dE             d eps       ncg     rms          rms(c)
DAV:   6    -0.149650399626E+04    0.42048E-03   -0.21293E-03  1785   0.888E-02    0.640E-02
DAV:   7    -0.149650403035E+04   -0.34083E-04   -0.33775E-04  1590   0.378E-02
   1 F= -.14965040E+04 E0= -.14965040E+04  d E =-.149723E-18
the core state eigenenergies are
   5-  1s -33095.1380  2s  -5133.4610  2p  -4613.1118  3s  -1040.9777  3p   -871.1697
       3d   -617.0869  4s   -180.8761  4p   -127.0983  4d    -48.0404

       N       E                     dE             d eps       ncg     rms          rms(c)
DAV:  13    -0.148073003995E+04   -0.47943E-04   -0.74832E-04  1620   0.547E-02    0.240E-01
DAV:  14    -0.148073002730E+04    0.12649E-04   -0.29312E-05  1110   0.182E-02
   1 F= -.14807300E+04 E0= -.14807300E+04  d E =-.127024E-12
```

VASP's list of core levels for the supercell without the hole has it at -617.0869 eV. So the hole adds (-1480.730) − (-1496.504) + (-617.087) + 0.304 = -601.009 eV to the level's depth.

A hole in I2's 3d shell, on a 2×2×2 mesh. The settings with the hole are below, and then the last cycles without it and with it.

```
ENCUT = 450
LREAL = Auto
NBANDS = 120
ISMEAR = 0
SIGMA = 0.03
METAGGA = R2SCAN
ICORELEVEL = 2
CLNT = 2
CLN = 3
CLL = 2
CLZ = 1
NELECT = 224.0

       N       E                     dE             d eps       ncg     rms          rms(c)
DAV:   6    -0.149650404295E+04    0.40331E-03   -0.20068E-03  1150   0.861E-02    0.656E-02
DAV:   7    -0.149650407518E+04   -0.32227E-04   -0.32123E-04   990   0.366E-02
   1 F= -.14965041E+04 E0= -.14965041E+04  d E =-.161955E-18
the core state eigenenergies are
   5-  1s -33095.0179  2s  -5133.3447  2p  -4612.9950  3s  -1040.8681  3p   -871.0600
       3d   -616.9766  4s   -180.7780  4p   -127.0014  4d    -47.9472

       N       E                     dE             d eps       ncg     rms          rms(c)
DAV:  14    -0.148079188264E+04   -0.90058E-04   -0.17103E-03  1080   0.776E-02    0.152E-01
DAV:  15    -0.148079186247E+04    0.20164E-04   -0.11845E-04   750   0.263E-02
   1 F= -.14807919E+04 E0= -.14807919E+04  d E =-.757905E-22
```

VASP's list of core levels for the supercell without the hole has it at -616.9766 eV. So the hole adds (-1480.792) − (-1496.504) + (-616.977) + 0.304 = -600.960 eV to the level's depth.

A hole in Tl1's 4f shell, on a 2×2×2 mesh. The settings with the hole are below, and then the last cycles without it and with it.

```
ENCUT = 450
LREAL = Auto
NBANDS = 126
ISMEAR = 0
SIGMA = 0.03
NELECT = 236.0
METAGGA = R2SCAN
ICORELEVEL = 2
CLNT = 3
CLN = 4
CLL = 3
CLZ = 1

       N       E                     dE             d eps       ncg     rms          rms(c)
DAV:   7    -0.149635347607E+04   -0.57363E-04   -0.63132E-04  2070   0.530E-02    0.520E-02
DAV:   8    -0.149635347688E+04   -0.81165E-06   -0.17152E-05  1080   0.195E-02
   1 F= -.14963535E+04 E0= -.14963535E+04  d E =-.344308E-58
the core state eigenenergies are
  29-  1s -85807.8511  2s -15316.1669  2p -13180.0887  3s  -3671.1770  3p  -3054.7584
       3d  -2418.2480  4s   -826.3637  4p   -623.2402  4d   -384.9739  4f   -121.2040
       5p    -74.8393

       N       E                     dE             d eps       ncg     rms          rms(c)
DAV:  11    -0.174362229040E+04    0.63737E-04   -0.39552E-04  1890   0.539E-02    0.143E-01
DAV:  12    -0.174362224739E+04    0.43011E-04   -0.21507E-04  1800   0.396E-02
   1 F= -.17436222E+04 E0= -.17436222E+04  d E =-.782060E-84
```

VASP's list of core levels for the supercell without the hole has it at -121.2040 eV. So the hole adds (-1743.622) − (-1496.353) + (-121.204) + 0.304 = -368.169 eV to the level's depth.

| Site | Depth (eV) | Hole taken from | What it adds (eV) | Sum (eV) |
| --- | --- | --- | --- | --- |
| Mg1 | 48.271 | Mg1 | -37.826 | 10.446 |
| I1 | 619.333 | I1 | -601.009 | 18.324 |
| I2 | 619.224 | I2 | -600.960 | 18.264 |
| Tl1 | 123.421 | Tl1 | -368.169 | -244.748 |

### RbMgI3, a competing phase

Within 0.02 Å its space group is Pnma, and its cell of 20 atoms has these vectors in Å, which fix x, y and z: a₁ = (0.0000, -4.3878, 0.0000); a₂ = (-10.1933, 0.0000, 0.0000); a₃ = (0.0000, 0.0000, -16.6306). Each atom's number in VASP's tables for this cell (a supercell has its own), its site and its fractional coordinates are:

(This output is printed above, under “Field gradients at the nuclei of RbMg2Tl4HgI10, polymorph F1”.)

(This table is printed above, under “NMR shieldings of RbMg2Tl4HgI10, polymorph F1”.)

The ground state in r²SCAN, on a 5×3×2 mesh, where the highest filled level is at 1.7422 and the lowest empty one at 5.6559 eV. Its core levels, by atom, are:

```
       N       E                     dE             d eps       ncg     rms          rms(c)
DAV:  10    -0.404467231516E+03    0.31569E-05   -0.11328E-05  2370   0.939E-03
   1 F= -.40446723E+03 E0= -.40446723E+03  d E =-.853395E-27

the core state eigenenergies are
   1-  1s  -1276.2380  2s    -80.3253  2p    -46.4459
   2-  1s  -1276.2380  2s    -80.3253  2p    -46.4459
   3-  1s  -1276.2380  2s    -80.3253  2p    -46.4459
   4-  1s  -1276.2380  2s    -80.3253  2p    -46.4459
   5-  1s -15106.6204  2s  -2028.6886  2p  -1802.3777  3s   -302.5550  3p   -228.6898
       3d   -106.1105
   6-  1s -15106.6204  2s  -2028.6886  2p  -1802.3777  3s   -302.5550  3p   -228.6898
       3d   -106.1105
   7-  1s -15106.6204  2s  -2028.6886  2p  -1802.3777  3s   -302.5550  3p   -228.6898
       3d   -106.1105
   8-  1s -15106.6204  2s  -2028.6886  2p  -1802.3777  3s   -302.5550  3p   -228.6898
       3d   -106.1105
   9-  1s -33095.0423  2s  -5133.3733  2p  -4613.0231  3s  -1040.9003  3p   -871.0921
       3d   -617.0086  4s   -180.8144  4p   -127.0380  4d    -47.9857
  10-  1s -33095.3618  2s  -5133.6920  2p  -4613.3419  3s  -1041.2189  3p   -871.4108
       3d   -617.3272  4s   -181.1332  4p   -127.3569  4d    -48.3043
  11-  1s -33095.6021  2s  -5133.9308  2p  -4613.5809  3s  -1041.4570  3p   -871.6489
       3d   -617.5653  4s   -181.3708  4p   -127.5945  4d    -48.5416
  12-  1s -33095.6021  2s  -5133.9308  2p  -4613.5809  3s  -1041.4570  3p   -871.6489
       3d   -617.5653  4s   -181.3708  4p   -127.5945  4d    -48.5416
  13-  1s -33095.3618  2s  -5133.6920  2p  -4613.3419  3s  -1041.2189  3p   -871.4108
       3d   -617.3272  4s   -181.1332  4p   -127.3569  4d    -48.3043
  14-  1s -33095.6021  2s  -5133.9308  2p  -4613.5809  3s  -1041.4570  3p   -871.6489
       3d   -617.5653  4s   -181.3708  4p   -127.5945  4d    -48.5416
  15-  1s -33095.0423  2s  -5133.3733  2p  -4613.0231  3s  -1040.9003  3p   -871.0921
       3d   -617.0086  4s   -180.8144  4p   -127.0380  4d    -47.9857
  16-  1s -33095.6021  2s  -5133.9308  2p  -4613.5809  3s  -1041.4570  3p   -871.6489
       3d   -617.5653  4s   -181.3708  4p   -127.5945  4d    -48.5416
  17-  1s -33095.3618  2s  -5133.6920  2p  -4613.3419  3s  -1041.2189  3p   -871.4108
       3d   -617.3272  4s   -181.1332  4p   -127.3569  4d    -48.3043
  18-  1s -33095.0423  2s  -5133.3733  2p  -4613.0231  3s  -1040.9003  3p   -871.0921
       3d   -617.0086  4s   -180.8144  4p   -127.0380  4d    -47.9857
  19-  1s -33095.3618  2s  -5133.6920  2p  -4613.3419  3s  -1041.2189  3p   -871.4108
       3d   -617.3272  4s   -181.1332  4p   -127.3569  4d    -48.3043
  20-  1s -33095.0423  2s  -5133.3733  2p  -4613.0231  3s  -1040.9003  3p   -871.0921
       3d   -617.0086  4s   -180.8144  4p   -127.0380  4d    -47.9857
```

The ground state in LAK, on a 5×3×2 mesh, where the highest filled level is at 1.8736 and the lowest empty one at 5.8596 eV. Its core levels, by atom, are:

```
       N       E                     dE             d eps       ncg     rms          rms(c)
DAV:  23     0.442405055888E+03    0.23365E-05   -0.29240E-06  1590   0.676E-03
   1 F= 0.44240506E+03 E0= 0.44240506E+03  d E =-.188683E-25

the core state eigenenergies are
   1-  1s  -1277.8465  2s    -81.8975  2p    -47.5785
   2-  1s  -1277.8465  2s    -81.8975  2p    -47.5785
   3-  1s  -1277.8465  2s    -81.8975  2p    -47.5785
   4-  1s  -1277.8465  2s    -81.8975  2p    -47.5785
   5-  1s -15122.4565  2s  -2036.9023  2p  -1811.4762  3s   -306.3535  3p   -232.2492
       3d   -109.1103
   6-  1s -15122.4565  2s  -2036.9023  2p  -1811.4762  3s   -306.3535  3p   -232.2492
       3d   -109.1103
   7-  1s -15122.4565  2s  -2036.9023  2p  -1811.4762  3s   -306.3535  3p   -232.2492
       3d   -109.1103
   8-  1s -15122.4565  2s  -2036.9023  2p  -1811.4762  3s   -306.3535  3p   -232.2492
       3d   -109.1103
   9-  1s -33119.3642  2s  -5147.0551  2p  -4627.8859  3s  -1046.3247  3p   -876.6882
       3d   -623.2981  4s   -183.4896  4p   -129.6119  4d    -50.0649
  10-  1s -33119.6587  2s  -5147.3505  2p  -4628.1811  3s  -1046.6223  3p   -876.9858
       3d   -623.5955  4s   -183.7913  4p   -129.9142  4d    -50.3688
  11-  1s -33119.8848  2s  -5147.5764  2p  -4628.4069  3s  -1046.8494  3p   -877.2128
       3d   -623.8223  4s   -184.0209  4p   -130.1442  4d    -50.5995
  12-  1s -33119.8848  2s  -5147.5764  2p  -4628.4069  3s  -1046.8494  3p   -877.2128
       3d   -623.8223  4s   -184.0209  4p   -130.1442  4d    -50.5995
  13-  1s -33119.6587  2s  -5147.3505  2p  -4628.1811  3s  -1046.6223  3p   -876.9858
       3d   -623.5955  4s   -183.7913  4p   -129.9142  4d    -50.3688
  14-  1s -33119.8848  2s  -5147.5764  2p  -4628.4069  3s  -1046.8494  3p   -877.2128
       3d   -623.8223  4s   -184.0209  4p   -130.1442  4d    -50.5995
  15-  1s -33119.3642  2s  -5147.0551  2p  -4627.8859  3s  -1046.3247  3p   -876.6882
       3d   -623.2981  4s   -183.4896  4p   -129.6119  4d    -50.0649
  16-  1s -33119.8848  2s  -5147.5764  2p  -4628.4069  3s  -1046.8494  3p   -877.2128
       3d   -623.8223  4s   -184.0209  4p   -130.1442  4d    -50.5995
  17-  1s -33119.6587  2s  -5147.3505  2p  -4628.1811  3s  -1046.6223  3p   -876.9858
       3d   -623.5955  4s   -183.7913  4p   -129.9142  4d    -50.3688
  18-  1s -33119.3642  2s  -5147.0551  2p  -4627.8859  3s  -1046.3247  3p   -876.6882
       3d   -623.2981  4s   -183.4896  4p   -129.6119  4d    -50.0649
  19-  1s -33119.6587  2s  -5147.3505  2p  -4628.1811  3s  -1046.6223  3p   -876.9858
       3d   -623.5955  4s   -183.7913  4p   -129.9142  4d    -50.3688
  20-  1s -33119.3642  2s  -5147.0551  2p  -4627.8859  3s  -1046.3247  3p   -876.6882
       3d   -623.2981  4s   -183.4896  4p   -129.6119  4d    -50.0649
```

A level's depth is the highest filled level less its own energy:

| Site | Shell | Depth in r²SCAN (eV) | Depth in LAK (eV) |
| --- | --- | --- | --- |
| Mg1 | 2p | 48.188 | 49.452 |
| Rb1 | 3d | 107.853 | 110.984 |
| I1 | 3d | 618.751 | 625.172 |
| I2 | 3d | 619.069 | 625.469 |
| I3 | 3d | 619.308 | 625.696 |

Its holes are made in a supercell of 60 atoms, in which a hole's images lie at least 11.1 Å away. The electron leaves the cell, whose charge a uniform background cancels.

The charge's images are screened by the electrons' permittivity, which r²SCAN gives, for independent particles and at zero frequency, as:

```
  frequency dependent      REAL DIELECTRIC FUNCTION (independent particle, no local field effects) density-density
     E(ev)        X           Y           Z          XY          YZ          ZX
  --------------------------------------------------------------------------------------------------------------
    0.000000    3.905980    3.928947    3.877550    0.000000    0.000000    0.000000
```

With it, Ewald's sum for a point charge in this supercell gives 0.382 eV, which the images have taken off the hole's energy and is added back.

A hole in Mg1's 2p shell, on a 2×2×1 mesh. The settings with the hole are below, and then the last cycles without it and with it.

```
ENCUT = 450
LREAL = Auto
NBANDS = 189
ISMEAR = 0
SIGMA = 0.03
METAGGA = R2SCAN
ICORELEVEL = 2
CLNT = 1
CLN = 2
CLL = 1
CLZ = 1
NELECT = 360.0

       N       E                     dE             d eps       ncg     rms          rms(c)
DAV:   8    -0.118594422687E+04   -0.84303E-04   -0.48565E-04  1635   0.386E-02    0.191E-01
DAV:   9    -0.118594422259E+04    0.42809E-05   -0.16069E-05   960   0.928E-03
   1 F= -.11859442E+04 E0= -.11859442E+04  d E =-.229453E-18
the core state eigenenergies are
   1-  1s  -1277.0454  2s    -81.1327  2p    -47.2533

       N       E                     dE             d eps       ncg     rms          rms(c)
DAV:  26    -0.117665193264E+04   -0.61710E-04   -0.84352E-04  1620   0.527E-02    0.549E-01
DAV:  27    -0.117665192844E+04    0.41986E-05   -0.12918E-04  1290   0.385E-02
   1 F= -.11766519E+04 E0= -.11766519E+04  d E =-.829586E-13
```

VASP's list of core levels for the supercell without the hole has it at -47.2533 eV. So the hole adds (-1176.652) − (-1185.944) + (-47.253) + 0.382 = -37.579 eV to the level's depth.

A hole in Rb1's 3d shell, on a 2×2×1 mesh. The settings with the hole are below, and then the last cycles without it and with it.

```
ENCUT = 450
LREAL = Auto
NBANDS = 190
ISMEAR = 0
SIGMA = 0.03
NELECT = 362.0
METAGGA = R2SCAN
ICORELEVEL = 2
CLNT = 2
CLN = 3
CLL = 2
CLZ = 1

       N       E                     dE             d eps       ncg     rms          rms(c)
DAV:   6    -0.118822155444E+04    0.72680E-04   -0.47405E-04  2025   0.483E-02    0.299E-01
DAV:   7    -0.118822153674E+04    0.17696E-04   -0.32160E-04  1620   0.411E-02
   1 F= -.11882215E+04 E0= -.11882215E+04  d E =-.260175E-11
the core state eigenenergies are
  13-  1s -15107.3619  2s  -2029.4280  2p  -1803.1174  3s   -303.2907  3p   -229.4255
       3d   -106.8460

       N       E                     dE             d eps       ncg     rms          rms(c)
DAV:   4    -0.129176028430E+04    0.26794E-05   -0.38881E-06   960   0.497E-03    0.504E-03
DAV:   5    -0.129176028370E+04    0.60053E-06   -0.21921E-06   960   0.349E-03
   1 F= -.12917603E+04 E0= -.12917603E+04  d E =-.754173E-12
```

VASP's list of core levels for the supercell without the hole has it at -106.8460 eV. So the hole adds (-1291.760) − (-1188.222) + (-106.846) + 0.382 = -210.003 eV to the level's depth.

A hole in I1's 3d shell, on a 2×2×1 mesh. The settings with the hole are below, and then the last cycles without it and with it.

```
ENCUT = 450
LREAL = Auto
NBANDS = 189
ISMEAR = 0
SIGMA = 0.03
METAGGA = R2SCAN
ICORELEVEL = 2
CLNT = 3
CLN = 3
CLL = 2
CLZ = 1
NELECT = 360.0

       N       E                     dE             d eps       ncg     rms          rms(c)
DAV:   8    -0.118594656509E+04   -0.98457E-04   -0.44938E-04  1635   0.345E-02    0.186E-01
DAV:   9    -0.118594655527E+04    0.98219E-05   -0.12339E-05   960   0.861E-03
   1 F= -.11859466E+04 E0= -.11859466E+04  d E =-.197677E-18
the core state eigenenergies are
  25-  1s -33095.8536  2s  -5134.1841  2p  -4613.8340  3s  -1041.7103  3p   -871.9021
       3d   -617.8187  4s   -181.6230  4p   -127.8465  4d    -48.7937

       N       E                     dE             d eps       ncg     rms          rms(c)
DAV:  18    -0.116895248632E+04   -0.39818E-04   -0.96542E-04  1680   0.503E-02    0.219E-01
DAV:  19    -0.116895247172E+04    0.14607E-04   -0.48584E-05   960   0.131E-02
   1 F= -.11689525E+04 E0= -.11689525E+04  d E =-.547619E-14
```

VASP's list of core levels for the supercell without the hole has it at -617.8187 eV. So the hole adds (-1168.952) − (-1185.947) + (-617.819) + 0.382 = -600.443 eV to the level's depth.

A hole in I2's 3d shell, on a 2×2×1 mesh. The settings with the hole are below, and then the last cycles without it and with it.

```
ENCUT = 450
LREAL = Auto
NBANDS = 189
ISMEAR = 0
SIGMA = 0.03
METAGGA = R2SCAN
ICORELEVEL = 2
CLNT = 3
CLN = 3
CLL = 2
CLZ = 1
NELECT = 360.0

       N       E                     dE             d eps       ncg     rms          rms(c)
DAV:   8    -0.118594705714E+04   -0.10054E-03   -0.44423E-04  1635   0.341E-02    0.188E-01
DAV:   9    -0.118594704629E+04    0.10855E-04   -0.12430E-05   960   0.862E-03
   1 F= -.11859470E+04 E0= -.11859470E+04  d E =-.210698E-18
the core state eigenenergies are
  25-  1s -33096.1668  2s  -5134.4970  2p  -4614.1469  3s  -1042.0240  3p   -872.2158
       3d   -618.1323  4s   -181.9383  4p   -128.1620  4d    -49.1095

       N       E                     dE             d eps       ncg     rms          rms(c)
DAV:  16    -0.116870128098E+04   -0.14977E-03   -0.22612E-03  1680   0.780E-02    0.242E-01
DAV:  17    -0.116870127680E+04    0.41756E-05   -0.10833E-04  1035   0.195E-02
   1 F= -.11687013E+04 E0= -.11687013E+04  d E =-.259274E-15
```

VASP's list of core levels for the supercell without the hole has it at -618.1323 eV. So the hole adds (-1168.701) − (-1185.947) + (-618.132) + 0.382 = -600.505 eV to the level's depth.

A hole in I3's 3d shell, on a 2×2×1 mesh. The settings with the hole are below, and then the last cycles without it and with it.

```
ENCUT = 450
LREAL = Auto
NBANDS = 189
ISMEAR = 0
SIGMA = 0.03
METAGGA = R2SCAN
ICORELEVEL = 2
CLNT = 3
CLN = 3
CLL = 2
CLZ = 1
NELECT = 360.0

       N       E                     dE             d eps       ncg     rms          rms(c)
DAV:   8    -0.118594696922E+04   -0.98295E-04   -0.42686E-04  1635   0.335E-02    0.179E-01
DAV:   9    -0.118594695837E+04    0.10848E-04   -0.12396E-05   960   0.860E-03
   1 F= -.11859470E+04 E0= -.11859470E+04  d E =-.222559E-18
the core state eigenenergies are
  25-  1s -33096.3927  2s  -5134.7227  2p  -4614.3725  3s  -1042.2507  3p   -872.4425
       3d   -618.3588  4s   -182.1675  4p   -128.3915  4d    -49.3394

       N       E                     dE             d eps       ncg     rms          rms(c)
DAV:   4    -0.116853735748E+04   -0.32169E-05   -0.13662E-06   960   0.294E-03    0.322E-02
DAV:   5    -0.116853733445E+04    0.23029E-04   -0.11537E-05  1020   0.649E-03
   1 F= -.11685373E+04 E0= -.11685373E+04  d E =-.112380E-17
```

VASP's list of core levels for the supercell without the hole has it at -618.3588 eV. So the hole adds (-1168.537) − (-1185.947) + (-618.359) + 0.382 = -600.567 eV to the level's depth.

| Site | Depth (eV) | Hole taken from | What it adds (eV) | Sum (eV) |
| --- | --- | --- | --- | --- |
| Mg1 | 48.188 | Mg1 | -37.579 | 10.609 |
| Rb1 | 107.853 | Rb1 | -210.003 | -102.150 |
| I1 | 618.751 | I1 | -600.443 | 18.308 |
| I2 | 619.069 | I2 | -600.505 | 18.565 |
| I3 | 619.308 | I3 | -600.567 | 18.740 |

### MgI2, a competing phase

Within 0.02 Å its space group is P-3m1, and its cell of 3 atoms has these vectors in Å, which fix x, y and z: a₁ = (4.1564, 0.0000, 0.0000); a₂ = (-2.0782, 3.5996, 0.0000); a₃ = (0.0000, 0.0000, 6.8996). Each atom's number in VASP's tables for this cell (a supercell has its own), its site and its fractional coordinates are:

```
  1 Mg1   0.00000 0.00000 0.00000
  2 I1    0.66667 0.33333 0.24156
  3 I1    0.33333 0.66667 0.75844
```

| Site | Atoms in the cell | Neighbours (within 1.2 times either atom's nearest, as they are or scaled by covalent radii, with no atom but hydrogen between; a cation among anions lists only those) |
| --- | --- | --- |
| Mg1 | 1 | 6 I at 2.92 Å |
| I1 | 2 | 3 Mg at 2.92 Å |

The ground state in r²SCAN, on a 7×7×4 mesh, where the highest filled level is at 1.9474 and the lowest empty one at 6.0922 eV. Its core levels, by atom, are:

```
       N       E                     dE             d eps       ncg     rms          rms(c)
DAV:   8    -0.569354516591E+02   -0.56336E-06   -0.43616E-08   752   0.143E-03
   1 F= -.56935452E+02 E0= -.56935452E+02  d E =-.888053E-13

the core state eigenenergies are
   1-  1s  -1275.7364  2s    -79.8549  2p    -45.9757
   2-  1s -33095.1598  2s  -5133.4894  2p  -4613.1393  3s  -1041.0177  3p   -871.2095
       3d   -617.1257  4s   -180.9354  4p   -127.1596  4d    -48.1079
   3-  1s -33095.1598  2s  -5133.4894  2p  -4613.1393  3s  -1041.0177  3p   -871.2095
       3d   -617.1257  4s   -180.9354  4p   -127.1596  4d    -48.1079
```

The ground state in LAK, on a 7×7×4 mesh, where the highest filled level is at 2.0992 and the lowest empty one at 6.3197 eV. Its core levels, by atom, are:

```
       N       E                     dE             d eps       ncg     rms          rms(c)
DAV:   9     0.629328987858E+02    0.22994E-06   -0.47197E-08   608   0.143E-03
   1 F= 0.62932899E+02 E0= 0.62932899E+02  d E =-.325272E-19

the core state eigenenergies are
   1-  1s  -1277.3268  2s    -81.4053  2p    -47.0872
   2-  1s -33119.4384  2s  -5147.1299  2p  -4627.9604  3s  -1046.4036  3p   -876.7671
       3d   -623.3764  4s   -183.5767  4p   -129.7001  4d    -50.1556
   3-  1s -33119.4384  2s  -5147.1299  2p  -4627.9604  3s  -1046.4036  3p   -876.7671
       3d   -623.3764  4s   -183.5767  4p   -129.7001  4d    -50.1556
```

A level's depth is the highest filled level less its own energy:

| Site | Shell | Depth in r²SCAN (eV) | Depth in LAK (eV) |
| --- | --- | --- | --- |
| Mg1 | 2p | 47.923 | 49.186 |
| I1 | 3d | 619.073 | 625.476 |

Its holes are made in a supercell of 36 atoms, in which a hole's images lie at least 10.8 Å away. The electron leaves the cell, whose charge a uniform background cancels.

The charge's images are screened by the electrons' permittivity, which r²SCAN gives, for independent particles and at zero frequency, as:

```
  frequency dependent      REAL DIELECTRIC FUNCTION (independent particle, no local field effects) density-density
     E(ev)        X           Y           Z          XY          YZ          ZX
  --------------------------------------------------------------------------------------------------------------
    0.000000    4.354044    4.354044    4.178344    0.000000    0.000000    0.000000
```

With it, Ewald's sum for a point charge in this supercell gives 0.448 eV, which the images have taken off the hole's energy and is added back.

A hole in Mg1's 2p shell, on a 2×2×2 mesh. The settings with the hole are below, and then the last cycles without it and with it.

```
ENCUT = 450
LREAL = Auto
NBANDS = 104
ISMEAR = 0
SIGMA = 0.03
METAGGA = R2SCAN
ICORELEVEL = 2
CLNT = 1
CLN = 2
CLL = 1
CLZ = 1
NELECT = 192.0

       N       E                     dE             d eps       ncg     rms          rms(c)
DAV:   5    -0.683126315027E+03    0.51483E-04   -0.36637E-04  1904   0.565E-02    0.497E-01
DAV:   6    -0.683126299530E+03    0.15497E-04   -0.13268E-05  1024   0.120E-02
   1 F= -.68312630E+03 E0= -.68312630E+03  d E =-.152877E-19
the core state eigenenergies are
   1-  1s  -1275.7405  2s    -79.8536  2p    -45.9743

       N       E                     dE             d eps       ncg     rms          rms(c)
DAV:  12    -0.675243476672E+03   -0.17313E-03   -0.10770E-03  1800   0.857E-02    0.124E-01
DAV:  13    -0.675243503777E+03   -0.27105E-04   -0.12100E-04  1376   0.386E-02
   1 F= -.67524350E+03 E0= -.67524350E+03  d E =-.397739E-17
```

VASP's list of core levels for the supercell without the hole has it at -45.9743 eV. So the hole adds (-675.244) − (-683.126) + (-45.974) + 0.448 = -37.644 eV to the level's depth.

A hole in I1's 3d shell, on a 2×2×2 mesh. The settings with the hole are below, and then the last cycles without it and with it.

```
ENCUT = 450
LREAL = Auto
NBANDS = 104
ISMEAR = 0
SIGMA = 0.03
METAGGA = R2SCAN
ICORELEVEL = 2
CLNT = 2
CLN = 3
CLL = 2
CLZ = 1
NELECT = 192.0

       N       E                     dE             d eps       ncg     rms          rms(c)
DAV:   6    -0.683129387504E+03    0.23157E-03   -0.12160E-03  1920   0.808E-02    0.529E-02
DAV:   7    -0.683129410681E+03   -0.23177E-04   -0.21265E-04  1905   0.323E-02
   1 F= -.68312941E+03 E0= -.68312941E+03  d E =-.113645E-15
the core state eigenenergies are
  13-  1s -33095.1546  2s  -5133.4845  2p  -4613.1343  3s  -1041.0131  3p   -871.2049
       3d   -617.1210  4s   -180.9313  4p   -127.1556  4d    -48.1040

       N       E                     dE             d eps       ncg     rms          rms(c)
DAV:  14    -0.667061260596E+03    0.81547E-04   -0.22737E-04  1905   0.378E-02    0.511E-01
DAV:  15    -0.667061239126E+03    0.21470E-04   -0.10051E-05  1200   0.108E-02
   1 F= -.66706124E+03 E0= -.66706124E+03  d E =-.499511E-15
```

VASP's list of core levels for the supercell without the hole has it at -617.1210 eV. So the hole adds (-667.061) − (-683.129) + (-617.121) + 0.448 = -600.605 eV to the level's depth.

| Site | Depth (eV) | Hole taken from | What it adds (eV) | Sum (eV) |
| --- | --- | --- | --- | --- |
| Mg1 | 47.923 | Mg1 | -37.644 | 10.279 |
| I1 | 619.073 | I1 | -600.605 | 18.468 |

### Hg, a competing phase

Within 0.02 Å its space group is C2, and its cell of 3 atoms has these vectors in Å, which fix x, y and z: a₁ = (3.0680, 0.0324, 0.2321); a₂ = (1.0331, 2.8904, 0.2368); a₃ = (1.8014, 1.2464, 8.8057). Each atom's number in VASP's tables for this cell (a supercell has its own), its site and its fractional coordinates are:

```
  1 Hg1   0.15682 0.34215 0.16640
  2 Hg1   0.49192 0.67899 0.83347
  3 Hg2   0.82803 0.00505 0.49979
```

(This table is printed above, under “Field gradients at the nuclei of RbMg2Tl4HgI10, polymorph F1”.)

The ground state in r²SCAN, on a 12×12×4 mesh, where the Fermi level is at 5.2426 eV. Its core levels, by atom, are:

```
       N       E                     dE             d eps       ncg     rms          rms(c)
DAV:   9    -0.147798216763E+03   -0.35307E-08   -0.12726E-07 14099   0.533E-03
   1 F= -.14779822E+03 E0= -.14779618E+03  d E =-.408201E-02

the core state eigenenergies are
   1-  1s -83355.3660  2s -14810.5273  2p -12778.3820  3s  -3529.1492  3p  -2940.4252
       3d  -2323.0453  4s   -782.2551  4p   -588.1886  4d   -357.7101  4f   -101.9932
   2-  1s -83355.3656  2s -14810.5268  2p -12778.3816  3s  -3529.1487  3p  -2940.4248
       3d  -2323.0449  4s   -782.2547  4p   -588.1882  4d   -357.7097  4f   -101.9927
   3-  1s -83355.3652  2s -14810.5265  2p -12778.3812  3s  -3529.1483  3p  -2940.4244
       3d  -2323.0445  4s   -782.2543  4p   -588.1877  4d   -357.7092  4f   -101.9923
```

The ground state in LAK, on a 12×12×4 mesh, where the Fermi level is at 5.7834 eV. Its core levels, by atom, are:

```
       N       E                     dE             d eps       ncg     rms          rms(c)
DAV:  10     0.174954730519E+03   -0.92370E-07   -0.11514E-07 13979   0.460E-03
   1 F= 0.17495473E+03 E0= 0.17495649E+03  d E =-.351185E-02

the core state eigenenergies are
   1-  1s -83389.7666  2s -14832.2069  2p -12802.2505  3s  -3538.7380  3p  -2950.6010
       3d  -2334.5838  4s   -786.6467  4p   -592.5209  4d   -362.1077  4f   -105.7943
   2-  1s -83389.7663  2s -14832.2066  2p -12802.2502  3s  -3538.7377  3p  -2950.6007
       3d  -2334.5835  4s   -786.6464  4p   -592.5205  4d   -362.1073  4f   -105.7940
   3-  1s -83389.7659  2s -14832.2062  2p -12802.2498  3s  -3538.7373  3p  -2950.6002
       3d  -2334.5831  4s   -786.6459  4p   -592.5201  4d   -362.1069  4f   -105.7935
```

A level's depth is the Fermi level less its own energy:

| Site | Shell | Depth in r²SCAN (eV) | Depth in LAK (eV) |
| --- | --- | --- | --- |
| Hg1 | 4f | 107.236 | 111.578 |
| Hg2 | 4f | 107.235 | 111.577 |

Its holes are made in a supercell of 36 atoms, in which a hole's images lie at least 10.3 Å away. It has no gap, so the electron stays in the cell, at the Fermi level.

A hole in Hg2's 4f shell, on a 4×4×4 mesh. The settings with the hole are below, and then the last cycles without it and with it.

```
ENCUT = 450
LREAL = Auto
NBANDS = 237
ISMEAR = 0
SIGMA = 0.1
NELECT = 441.0
METAGGA = R2SCAN
ICORELEVEL = 2
CLNT = 1
CLN = 4
CLL = 3
CLZ = 1

       N       E                     dE             d eps       ncg     rms          rms(c)
DAV:   5    -0.177632634411E+04   -0.10089E-03   -0.89607E-04 19262   0.917E-02    0.537E-02
DAV:   6    -0.177632633022E+04    0.13882E-04   -0.12620E-04 13236   0.456E-02
   1 F= -.17763263E+04 E0= -.17763043E+04  d E =-.441399E-01
the core state eigenenergies are
   1-  1s -83358.2162  2s -14813.3899  2p -12781.2435  3s  -3532.0291  3p  -2943.3054
       3d  -2325.9235  4s   -785.1600  4p   -591.0961  4d   -360.6199  4f   -104.9054

       N       E                     dE             d eps       ncg     rms          rms(c)
DAV:  18    -0.217205331806E+04   -0.26821E-03   -0.26042E-03 18530   0.162E-01    0.174E-01
DAV:  19    -0.217205335009E+04   -0.32035E-04   -0.17025E-04 13418   0.423E-02
   1 F= -.21720534E+04 E0= -.21720318E+04  d E =-.431350E-01
```

VASP's list of core levels for the supercell without the hole has it at -104.9054 eV, and that run has its Fermi level at 2.3275 eV. So the hole adds (-2172.032) − (-1776.304) + (-104.905) − (2.327) = -502.960 eV to the level's depth.

| Site | Depth (eV) | Hole taken from | What it adds (eV) | Sum (eV) |
| --- | --- | --- | --- | --- |
| Hg1 | 107.236 | Hg2 | -502.960 | -395.725 |
| Hg2 | 107.235 | Hg2 | -502.960 | -395.725 |

### Shifts

The mean of Mg's sums in MgTl4I6, weighted by atoms, is 10.446 eV. So Mg1's line lies at 10.052 − (10.446) = -0.39 eV from it. The column without the hole is the same difference of the depths alone, and the error bar is how much that changes in LAK.

| Element | Reference | Mean of its sums (eV) |
| --- | --- | --- |
| Mg | MgTl4I6 | 10.446 |
| Rb | RbMgI3 | -102.150 |
| I | Tl4HgI6 | 18.317 |
| Hg | Tl4HgI6 | -395.867 |
| Tl | Tl4HgI6 | -244.731 |

| Line | Phase | Site | Atoms | Reference | Shift (eV) | That shell's level, without the hole (eV) | Own hole |
| --- | --- | --- | --- | --- | --- | --- | --- |
| Mg 2p | F1-1 | Mg1 | 2 | MgTl4I6 | -0.39 ± 0.05 | -0.48 | yes |
| Mg 2p | F1-1 | Mg2 | 2 | MgTl4I6 | -0.35 ± 0.05 | -0.43 | no |
| Mg 2p | F1-2 | Mg1 | 1 | MgTl4I6 | -0.39 ± 0.05 | -0.47 | no |
| Mg 2p | F1-2 | Mg2 | 1 | MgTl4I6 | -0.36 ± 0.05 | -0.42 | yes |
| Mg 2p | F1-2 | Mg3 | 1 | MgTl4I6 | -0.39 ± 0.05 | -0.47 | yes |
| Mg 2p | F1-2 | Mg4 | 1 | MgTl4I6 | -0.36 ± 0.05 | -0.42 | no |
| Mg 2p | RbMgI3 | Mg1 | 4 | MgTl4I6 | +0.16 ± <0.01 | -0.08 | yes |
| Mg 2p | MgI2 | Mg1 | 1 | MgTl4I6 | -0.17 ± <0.01 | -0.35 | yes |
| Rb 3d | F1-1 | Rb1 | 1 | RbMgI3 | +0.09 ± 0.04 | +0.10 | no |
| Rb 3d | F1-1 | Rb2 | 1 | RbMgI3 | +0.02 ± 0.03 | +0.03 | yes |
| Rb 3d | F1-2 | Rb1 | 1 | RbMgI3 | +0.12 ± 0.04 | +0.10 | yes |
| Rb 3d | F1-2 | Rb2 | 1 | RbMgI3 | +0.08 ± 0.02 | +0.11 | yes |
| I 3d | F1-1 | I1 | 2 | Tl4HgI6 | -0.07 ± 0.09 | -0.49 | yes |
| I 3d | F1-1 | I2 | 2 | Tl4HgI6 | +0.02 ± 0.10 | -0.47 | yes |
| I 3d | F1-1 | I3 | 2 | Tl4HgI6 | +0.17 ± 0.09 | -0.33 | no |
| I 3d | F1-1 | I4 | 2 | Tl4HgI6 | +0.20 ± 0.09 | -0.29 | yes |
| I 3d | F1-1 | I5 | 2 | Tl4HgI6 | -0.74 ± 0.05 | -1.00 | yes |
| I 3d | F1-1 | I6 | 2 | Tl4HgI6 | -0.13 ± 0.06 | -0.24 | yes |
| I 3d | F1-1 | I7 | 2 | Tl4HgI6 | +0.03 ± 0.09 | -0.45 | yes |
| I 3d | F1-1 | I8 | 2 | Tl4HgI6 | +0.11 ± 0.09 | -0.33 | yes |
| I 3d | F1-1 | I9 | 2 | Tl4HgI6 | +0.14 ± 0.10 | -0.35 | no |
| I 3d | F1-1 | I10 | 2 | Tl4HgI6 | +0.09 ± 0.08 | -0.31 | yes |
| I 3d | F1-2 | I1 | 1 | Tl4HgI6 | -0.03 ± 0.09 | -0.50 | yes |
| I 3d | F1-2 | I2 | 1 | Tl4HgI6 | -0.02 ± 0.10 | -0.50 | no |
| I 3d | F1-2 | I3 | 1 | Tl4HgI6 | +0.08 ± 0.07 | -0.31 | yes |
| I 3d | F1-2 | I4 | 1 | Tl4HgI6 | +0.17 ± 0.08 | -0.25 | no |
| I 3d | F1-2 | I5 | 1 | Tl4HgI6 | -0.77 ± 0.04 | -1.01 | yes |
| I 3d | F1-2 | I6 | 1 | Tl4HgI6 | -0.11 ± 0.06 | -0.23 | yes |
| I 3d | F1-2 | I7 | 1 | Tl4HgI6 | -0.76 ± 0.04 | -1.01 | no |
| I 3d | F1-2 | I8 | 1 | Tl4HgI6 | -0.11 ± 0.06 | -0.23 | no |
| I 3d | F1-2 | I9 | 1 | Tl4HgI6 | +0.01 ± 0.08 | -0.39 | no |
| I 3d | F1-2 | I10 | 1 | Tl4HgI6 | +0.17 ± 0.09 | -0.33 | yes |
| I 3d | F1-2 | I11 | 1 | Tl4HgI6 | +0.01 ± 0.08 | -0.40 | yes |
| I 3d | F1-2 | I12 | 1 | Tl4HgI6 | +0.17 ± 0.09 | -0.33 | no |
| I 3d | F1-2 | I13 | 1 | Tl4HgI6 | -0.02 ± 0.10 | -0.50 | no |
| I 3d | F1-2 | I14 | 1 | Tl4HgI6 | +0.10 ± 0.08 | -0.32 | no |
| I 3d | F1-2 | I15 | 1 | Tl4HgI6 | +0.13 ± 0.08 | -0.32 | no |
| I 3d | F1-2 | I16 | 1 | Tl4HgI6 | +0.08 ± 0.07 | -0.31 | no |
| I 3d | F1-2 | I17 | 1 | Tl4HgI6 | -0.02 ± 0.09 | -0.50 | no |
| I 3d | F1-2 | I18 | 1 | Tl4HgI6 | +0.17 ± 0.08 | -0.25 | yes |
| I 3d | F1-2 | I19 | 1 | Tl4HgI6 | +0.13 ± 0.08 | -0.32 | yes |
| I 3d | F1-2 | I20 | 1 | Tl4HgI6 | +0.11 ± 0.08 | -0.32 | no |
| I 3d | Tl4HgI6 | I1 | 8 | Tl4HgI6 | -0.21 ± 0.02 | -0.24 | yes |
| I 3d | Tl4HgI6 | I2 | 4 | Tl4HgI6 | +0.42 ± 0.03 | +0.47 | yes |
| I 3d | MgTl4I6 | I1 | 8 | Tl4HgI6 | +0.01 ± 0.03 | -0.19 | yes |
| I 3d | MgTl4I6 | I2 | 4 | Tl4HgI6 | -0.05 ± 0.04 | -0.30 | yes |
| I 3d | RbMgI3 | I1 | 4 | Tl4HgI6 | -0.01 ± 0.13 | -0.78 | yes |
| I 3d | RbMgI3 | I2 | 4 | Tl4HgI6 | +0.25 ± 0.11 | -0.46 | yes |
| I 3d | RbMgI3 | I3 | 4 | Tl4HgI6 | +0.42 ± 0.10 | -0.22 | yes |
| I 3d | MgI2 | I1 | 2 | Tl4HgI6 | +0.15 ± 0.11 | -0.45 | yes |
| Hg 4f | F1-1 | Hg1 | 2 | Tl4HgI6 | -0.44 ± <0.01 | -0.64 | yes |
| Hg 4f | F1-2 | Hg1 | 1 | Tl4HgI6 | -0.43 ± <0.01 | -0.63 | yes |
| Hg 4f | F1-2 | Hg2 | 1 | Tl4HgI6 | -0.43 ± <0.01 | -0.63 | no |
| Hg 4f | Hg | Hg1 | 2 | Tl4HgI6 | +0.14 ± 0.19 | +0.76 | no |
| Hg 4f | Hg | Hg2 | 1 | Tl4HgI6 | +0.14 ± 0.19 | +0.76 | yes |
| Tl 4f | F1-1 | Tl1 | 2 | Tl4HgI6 | -0.04 ± 0.03 | -0.17 | no |
| Tl 4f | F1-1 | Tl2 | 2 | Tl4HgI6 | -0.04 ± 0.03 | -0.16 | no |
| Tl 4f | F1-1 | Tl3 | 1 | Tl4HgI6 | +0.19 ± 0.01 | -0.04 | yes |
| Tl 4f | F1-1 | Tl4 | 1 | Tl4HgI6 | -0.04 ± 0.03 | -0.17 | no |
| Tl 4f | F1-1 | Tl5 | 1 | Tl4HgI6 | -0.04 ± 0.04 | -0.16 | yes |
| Tl 4f | F1-1 | Tl6 | 1 | Tl4HgI6 | -0.09 ± 0.01 | -0.29 | yes |
| Tl 4f | F1-2 | Tl1 | 1 | Tl4HgI6 | +0.17 ± 0.01 | -0.08 | yes |
| Tl 4f | F1-2 | Tl2 | 1 | Tl4HgI6 | -0.03 ± 0.02 | -0.16 | no |
| Tl 4f | F1-2 | Tl3 | 1 | Tl4HgI6 | -0.03 ± 0.03 | -0.17 | no |
| Tl 4f | F1-2 | Tl4 | 1 | Tl4HgI6 | -0.03 ± 0.02 | -0.16 | no |
| Tl 4f | F1-2 | Tl5 | 1 | Tl4HgI6 | -0.04 ± 0.03 | -0.17 | no |
| Tl 4f | F1-2 | Tl6 | 1 | Tl4HgI6 | -0.09 ± 0.03 | -0.22 | no |
| Tl 4f | F1-2 | Tl7 | 1 | Tl4HgI6 | +0.02 ± 0.03 | -0.11 | yes |
| Tl 4f | F1-2 | Tl8 | 1 | Tl4HgI6 | -0.15 ± 0.01 | -0.34 | yes |
| Tl 4f | MgTl4I6 | Tl1 | 8 | Tl4HgI6 | -0.02 ± <0.01 | -0.04 | yes |

The spacing of two elements' lines needs no valence top, and no correction for images while both holes stay compact, so its change from a competing phase is the surer mark. Its error bar is how much the same change, taken from the depths alone, differs in LAK.

| Lines | Phase | Competing phase | Difference of the mean sums (eV) | The same in the competing phase (eV) | Change (eV) |
| --- | --- | --- | --- | --- | --- |
| Rb 3d − Mg 2p | F1-1 | RbMgI3 | -112.169 | -112.759 | +0.59 ± 0.08 |
| Rb 3d − Mg 2p | F1-2 | RbMgI3 | -112.121 | -112.759 | +0.64 ± 0.08 |
| I 3d − Mg 2p | F1-1 | MgTl4I6 | 8.224 | 7.858 | +0.37 ± 0.10 |
| I 3d − Mg 2p | F1-1 | RbMgI3 | 8.224 | 7.929 | +0.30 ± 0.02 |
| I 3d − Mg 2p | F1-1 | MgI2 | 8.224 | 8.189 | +0.04 ± 0.02 |
| I 3d − Mg 2p | F1-2 | MgTl4I6 | 8.223 | 7.858 | +0.37 ± 0.10 |
| I 3d − Mg 2p | F1-2 | RbMgI3 | 8.223 | 7.929 | +0.29 ± 0.01 |
| I 3d − Mg 2p | F1-2 | MgI2 | 8.223 | 8.189 | +0.03 ± 0.01 |
| Tl 4f − Mg 2p | F1-1 | MgTl4I6 | -254.822 | -255.194 | +0.37 ± 0.08 |
| Tl 4f − Mg 2p | F1-2 | MgTl4I6 | -254.823 | -255.194 | +0.37 ± 0.08 |
| I 3d − Rb 3d | F1-1 | RbMgI3 | 120.393 | 120.688 | -0.30 ± 0.06 |
| I 3d − Rb 3d | F1-2 | RbMgI3 | 120.344 | 120.688 | -0.34 ± 0.07 |
| Hg 4f − I 3d | F1-1 | Tl4HgI6 | -414.601 | -414.184 | -0.42 ± 0.08 |
| Hg 4f − I 3d | F1-2 | Tl4HgI6 | -414.585 | -414.184 | -0.40 ± 0.08 |
| Tl 4f − I 3d | F1-1 | Tl4HgI6 | -263.046 | -263.048 | +0.00 ± 0.06 |
| Tl 4f − I 3d | F1-1 | MgTl4I6 | -263.046 | -263.052 | +0.01 ± 0.03 |
| Tl 4f − I 3d | F1-2 | Tl4HgI6 | -263.047 | -263.048 | +0.00 ± 0.06 |
| Tl 4f − I 3d | F1-2 | MgTl4I6 | -263.047 | -263.052 | +0.01 ± 0.02 |
| Tl 4f − Hg 4f | F1-1 | Tl4HgI6 | 151.555 | 151.136 | +0.42 ± 0.03 |
| Tl 4f − Hg 4f | F1-2 | Tl4HgI6 | 151.538 | 151.136 | +0.40 ± 0.03 |

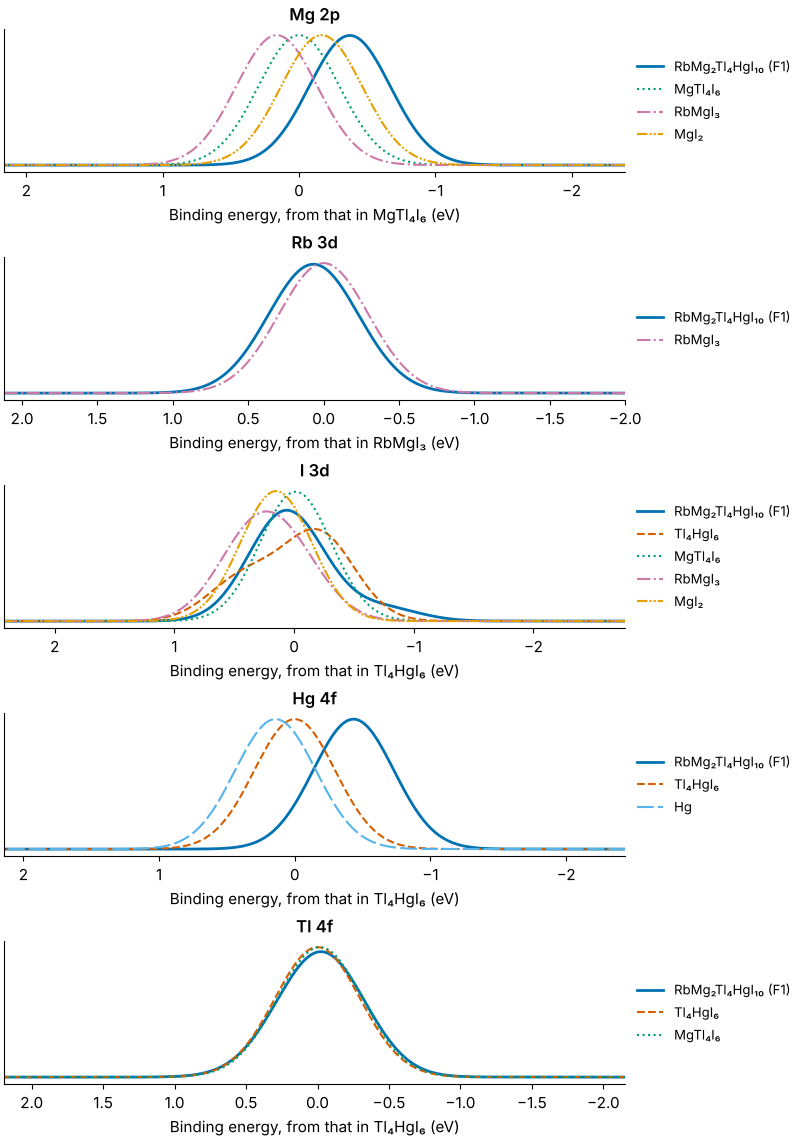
The core-level photoemission lines of RbMg2Tl4HgI10 (F1) and of its competing phases, with a core hole, in r²SCAN. Each crystal's energies are counted from its own valence top, or Fermi level if it has no gap, so unless both are metals, an offset between two crystals' lines includes the difference between those zeros. Each panel's zero is the mean line of the phase that its axis names. Lines are drawn 0.7 eV wide, without spin–orbit partners or satellites.


Each is the whole time from the start to the converged result. Like runs can differ several times over from one machine to another.

```
```

## Valence photoemission of RbMg2Tl4HgI10, polymorph F1

An X-ray ejects a valence electron from close to a nucleus, where its orbital is much as in the free atom. So the spectrum is the density of filled states, with each element's s, p, d and f parts weighted by that atomic shell's cross-section: I(E) = Σ (σ/s) × D(E), with s the share that is explained below. The weights fall at different rates as the photons harden, so two photon energies tell the orbitals apart.

The states are from r²SCAN, at a cutoff of 500 eV, on the structure that r²SCAN+rVV10 relaxed, and are repeated in LAK, a meta-GGA of another design, for an error bar. Their energies are Kohn–Sham levels, which put localised bands at too small a binding energy. Spin–orbit splitting, satellites, lifetimes and the angle of emission are left out. Spectra are broadened to 0.6 eV at half height.

A cross-section is for a whole electron, while D(E) counts only the part of each state that lies inside the atoms' spheres. So each cross-section is divided by the share of the free atom's orbital that lies inside the same sphere. That is rough where the share is small, as for a cation's empty outer shells.

Nothing bound by more than 34 eV is shown.

Orderings of polymorph F1: F1-1, P2, 36 atoms, standing for orderings with 72% of the polymorph's weight at 300 K; F1-2, P1, 36 atoms, standing for orderings with 27% of the polymorph's weight at 300 K. Taken as metals: Hg. Within 0.1 Å F1-2 has the symmetry P2, so small splittings between sites which that makes alike may be left over from the relaxation.

For reference, Tl4HgI6, MgTl4I6, RbMgI3, MgI2 and Hg are relaxed in the same way and put through the same calculation. They made up the lowest mixture of competing phases at 0 K in the learned potential of the structure search. DFT may favour another mixture, so a sample that split could hold other phases, with other spectra.

The cross-sections are calculated for free atoms in their ground configurations, in the Hartree–Fock–Slater model, without relativity. For each electron of a shell l they are σ = (4π²αω/3)[l R(l − 1)² + (l + 1) R(l + 1)²]/(2l + 1), with R the radial dipole integral to the continuum. Each orbital is given the cross-section of the element's outermost shell of that kind. Where the filled s or p shell beneath is in the valence too, states within 6 eV of that deep band's peak are given the deep shell's cross-section instead. A d or f part with no such shell in the valence is mostly the neighbours' tails, and gets no weight.

| Shell | Level in the free atom (eV) | Barns per electron at 1.5 keV | Barns per electron at 6 keV | Radius set for the sphere (Å) | Share inside it |
| --- | --- | --- | --- | --- | --- |
| Mg 3s | -6.9 | 190 | 5.1 | 1.41 | 0.42 |
| Mg 3p | -3.6 | 13.9 | 0.0991 | 1.41 | 0.15 |
| Rb 5s | -4.0 | 94.8 | 5.84 | 1.45 | 0.0643 |
| Rb 4s | -35.6 | 1690 | 105 | 1.45 | 0.981 |
| Rb 5p | -2.5 | 39.7 | 1.16 | 1.45 | 0.0171 |
| Rb 4p | -20.1 | 1380 | 40.5 | 1.45 | 0.94 |
| I 5s | -19.5 | 979 | 67.7 | 1.39 | 0.841 |
| I 5p | -10.0 | 768 | 36.1 | 1.39 | 0.669 |
| Hg 6s | -7.7 | 355 | 27.6 | 1.32 | 0.361 |
| Hg 6p | -3.6 | 130 | 9.32 | 1.32 | 0.107 |
| Hg 5d | -17.3 | 2990 | 113 | 1.32 | 0.955 |
| Tl 6s | -10.0 | 470 | 36.6 | 1.45 | 0.576 |
| Tl 6p | -4.6 | 237 | 17.1 | 1.45 | 0.273 |
| Tl 5d | -24.0 | 3410 | 132 | 1.45 | 0.985 |
| Rb 4d | -1.8 | 39.5 | 0.28 | 1.45 | 0.128 |

### RbMg2Tl4HgI10, polymorph F1, ordering F1-1

In r²SCAN, on a 3×3×2 mesh, the highest filled level is at 1.2741 eV. The settings and the last cycles are below, and then, as a sample of VASP's projections, those of the highest filled band at the first k-point. The atoms are 4 Mg, 2 Rb, 20 I, 2 Hg, 8 Tl, in that order.

```
ENCUT = 500
ISMEAR = 0
SIGMA = 0.03
METAGGA = R2SCAN
LORBIT = 1
RWIGS = 1.41 1.45 1.39 1.32 1.45

       N       E                     dE             d eps       ncg     rms          rms(c)
DAV:  10    -0.109801724616E+04    0.79452E-05   -0.40945E-04  5175   0.860E-02    0.132E-01
DAV:  11    -0.109801726208E+04   -0.15919E-04   -0.84241E-05  4185   0.384E-02
   1 F= -.10980173E+04 E0= -.10980173E+04  d E =-.991893E-20

band   163 # energy    1.23494122 # occ.  2.00000000
ion      s     py     pz     px    dxy    dyz    dz2    dxz  x2-y2  fy3x2   fxyz   fyz2    fz3   fxz2   fzx2    fx3    tot
    1  0.000  0.000  0.000  0.000  0.000  0.000  0.000  0.000  0.000  0.000  0.000  0.000  0.000  0.000  0.000  0.000  0.000
    2  0.000  0.000  0.000  0.000  0.000  0.000  0.000  0.000  0.000  0.000  0.000  0.000  0.000  0.000  0.000  0.000  0.000
    3  0.000  0.000  0.000  0.000  0.000  0.000  0.000  0.000  0.000  0.000  0.000  0.000  0.000  0.000  0.000  0.000  0.000
    4  0.000  0.000  0.000  0.000  0.000  0.000  0.000  0.000  0.000  0.000  0.000  0.000  0.000  0.000  0.000  0.000  0.000
    5  0.000  0.000  0.000  0.000  0.000  0.000  0.000  0.000  0.000  0.000  0.000  0.000  0.000  0.000  0.000  0.000  0.000
    6  0.000  0.000  0.000  0.000  0.000  0.000  0.000  0.000  0.000  0.000  0.000  0.000  0.000  0.000  0.000  0.000  0.000
    7  0.000  0.002  0.002  0.002  0.000  0.000  0.000  0.000  0.000  0.000  0.000  0.000  0.000  0.000  0.000  0.000  0.007
    8  0.000  0.000  0.001  0.001  0.000  0.000  0.000  0.000  0.000  0.000  0.000  0.000  0.000  0.000  0.000  0.000  0.002
    9  0.000  0.000  0.000  0.001  0.000  0.000  0.000  0.000  0.000  0.000  0.000  0.000  0.000  0.000  0.000  0.000  0.002
   10  0.000  0.002  0.006  0.005  0.000  0.000  0.000  0.000  0.000  0.000  0.000  0.000  0.000  0.000  0.000  0.000  0.014
   11  0.000  0.062  0.087  0.049  0.000  0.000  0.000  0.000  0.000  0.000  0.000  0.000  0.000  0.000  0.000  0.000  0.197
   12  0.000  0.001  0.005  0.000  0.000  0.000  0.000  0.000  0.000  0.000  0.000  0.000  0.000  0.000  0.000  0.000  0.006
   13  0.000  0.062  0.087  0.049  0.000  0.000  0.000  0.000  0.000  0.000  0.000  0.000  0.000  0.000  0.000  0.000  0.198
   14  0.000  0.001  0.005  0.000  0.000  0.000  0.000  0.000  0.000  0.000  0.000  0.000  0.000  0.000  0.000  0.000  0.007
   15  0.000  0.001  0.001  0.000  0.000  0.000  0.000  0.000  0.000  0.000  0.000  0.000  0.000  0.000  0.000  0.000  0.003
   16  0.000  0.000  0.000  0.000  0.000  0.000  0.000  0.000  0.000  0.000  0.000  0.000  0.000  0.000  0.000  0.000  0.001
   17  0.000  0.001  0.001  0.000  0.000  0.000  0.000  0.000  0.000  0.000  0.000  0.000  0.000  0.000  0.000  0.000  0.003
   18  0.000  0.000  0.000  0.000  0.000  0.000  0.000  0.000  0.000  0.000  0.000  0.000  0.000  0.000  0.000  0.000  0.001
   19  0.000  0.000  0.001  0.001  0.000  0.000  0.000  0.000  0.000  0.000  0.000  0.000  0.000  0.000  0.000  0.000  0.002
   20  0.000  0.005  0.003  0.009  0.000  0.000  0.000  0.000  0.000  0.000  0.000  0.000  0.000  0.000  0.000  0.000  0.017
   21  0.000  0.002  0.000  0.003  0.000  0.000  0.000  0.000  0.000  0.000  0.000  0.000  0.000  0.000  0.000  0.000  0.005
   22  0.000  0.000  0.000  0.001  0.000  0.000  0.000  0.000  0.000  0.000  0.000  0.000  0.000  0.000  0.000  0.000  0.002
   23  0.000  0.002  0.002  0.002  0.000  0.000  0.000  0.000  0.000  0.000  0.000  0.000  0.000  0.000  0.000  0.000  0.007
   24  0.000  0.002  0.006  0.005  0.000  0.000  0.000  0.000  0.000  0.000  0.000  0.000  0.000  0.000  0.000  0.000  0.014
   25  0.000  0.002  0.000  0.003  0.000  0.000  0.000  0.000  0.000  0.000  0.000  0.000  0.000  0.000  0.000  0.000  0.005
   26  0.000  0.004  0.003  0.009  0.000  0.000  0.000  0.000  0.000  0.000  0.000  0.000  0.000  0.000  0.000  0.000  0.017
   27  0.000  0.000  0.000  0.000  0.000  0.000  0.000  0.000  0.000  0.000  0.000  0.000  0.000  0.000  0.000  0.000  0.001
   28  0.000  0.000  0.000  0.000  0.000  0.000  0.000  0.000  0.000  0.000  0.000  0.000  0.000  0.000  0.000  0.000  0.001
   29  0.007  0.000  0.000  0.000  0.000  0.000  0.000  0.000  0.000  0.000  0.000  0.000  0.000  0.000  0.000  0.000  0.007
   30  0.008  0.000  0.000  0.000  0.000  0.000  0.000  0.000  0.000  0.000  0.000  0.000  0.000  0.000  0.000  0.000  0.009
   31  0.007  0.000  0.000  0.000  0.000  0.000  0.000  0.000  0.000  0.000  0.000  0.000  0.000  0.000  0.000  0.000  0.007
   32  0.008  0.000  0.000  0.000  0.000  0.000  0.000  0.000  0.000  0.000  0.000  0.000  0.000  0.000  0.000  0.000  0.009
   33  0.000  0.000  0.000  0.000  0.000  0.000  0.000  0.000  0.000  0.000  0.000  0.000  0.000  0.000  0.000  0.000  0.000
   34  0.039  0.000  0.002  0.000  0.002  0.000  0.001  0.000  0.000  0.000  0.000  0.000  0.000  0.000  0.000  0.000  0.044
   35  0.001  0.000  0.000  0.000  0.000  0.000  0.000  0.000  0.000  0.000  0.000  0.000  0.000  0.000  0.000  0.000  0.001
   36  0.025  0.000  0.002  0.000  0.001  0.000  0.000  0.000  0.000  0.000  0.000  0.000  0.000  0.000  0.000  0.000  0.029
tot    0.096  0.153  0.218  0.143  0.004  0.001  0.003  0.001  0.001  0.000  0.000  0.000  0.000  0.000  0.000  0.000  0.619
```

In LAK, on a 3×3×2 mesh, the highest filled level is at 1.4433 eV. The settings and the last cycles are below, and then, as a sample of VASP's projections, those of the highest filled band at the first k-point. The atoms are 4 Mg, 2 Rb, 20 I, 2 Hg, 8 Tl, in that order.

```
ENCUT = 500
ISMEAR = 0
SIGMA = 0.03
METAGGA = LAK
LORBIT = 1
RWIGS = 1.41 1.45 1.39 1.32 1.45

       N       E                     dE             d eps       ncg     rms          rms(c)
DAV:  13     0.123168350576E+04   -0.70841E-04   -0.72913E-04  4905   0.539E-02    0.164E-01
DAV:  14     0.123168351813E+04    0.12371E-04   -0.25326E-05  2880   0.268E-02
   1 F= 0.12316835E+04 E0= 0.12316835E+04  d E =-.161948E-30

band   163 # energy    1.40275712 # occ.  2.00000000
ion      s     py     pz     px    dxy    dyz    dz2    dxz  x2-y2  fy3x2   fxyz   fyz2    fz3   fxz2   fzx2    fx3    tot
    1  0.000  0.000  0.000  0.000  0.000  0.000  0.000  0.000  0.000  0.000  0.000  0.000  0.000  0.000  0.000  0.000  0.000
    2  0.000  0.000  0.000  0.000  0.000  0.000  0.000  0.000  0.000  0.000  0.000  0.000  0.000  0.000  0.000  0.000  0.000
    3  0.000  0.000  0.000  0.000  0.000  0.000  0.000  0.000  0.000  0.000  0.000  0.000  0.000  0.000  0.000  0.000  0.000
    4  0.000  0.000  0.000  0.000  0.000  0.000  0.000  0.000  0.000  0.000  0.000  0.000  0.000  0.000  0.000  0.000  0.000
    5  0.000  0.000  0.000  0.000  0.000  0.000  0.000  0.000  0.000  0.000  0.000  0.000  0.000  0.000  0.000  0.000  0.000
    6  0.000  0.000  0.000  0.000  0.000  0.000  0.000  0.000  0.000  0.000  0.000  0.000  0.000  0.000  0.000  0.000  0.000
    7  0.000  0.002  0.002  0.002  0.000  0.000  0.000  0.000  0.000  0.000  0.000  0.000  0.000  0.000  0.000  0.000  0.006
    8  0.000  0.000  0.001  0.001  0.000  0.000  0.000  0.000  0.000  0.000  0.000  0.000  0.000  0.000  0.000  0.000  0.002
    9  0.000  0.000  0.000  0.001  0.000  0.000  0.000  0.000  0.000  0.000  0.000  0.000  0.000  0.000  0.000  0.000  0.002
   10  0.000  0.002  0.005  0.005  0.000  0.000  0.000  0.000  0.000  0.000  0.000  0.000  0.000  0.000  0.000  0.000  0.013
   11  0.000  0.066  0.084  0.054  0.000  0.000  0.000  0.000  0.000  0.000  0.000  0.000  0.000  0.000  0.000  0.000  0.204
   12  0.000  0.001  0.003  0.000  0.000  0.000  0.000  0.000  0.000  0.000  0.000  0.000  0.000  0.000  0.000  0.000  0.005
   13  0.000  0.067  0.084  0.054  0.000  0.000  0.000  0.000  0.000  0.000  0.000  0.000  0.000  0.000  0.000  0.000  0.205
   14  0.000  0.001  0.004  0.000  0.000  0.000  0.000  0.000  0.000  0.000  0.000  0.000  0.000  0.000  0.000  0.000  0.005
   15  0.000  0.001  0.002  0.000  0.000  0.000  0.000  0.000  0.000  0.000  0.000  0.000  0.000  0.000  0.000  0.000  0.003
   16  0.000  0.000  0.000  0.000  0.000  0.000  0.000  0.000  0.000  0.000  0.000  0.000  0.000  0.000  0.000  0.000  0.001
   17  0.000  0.001  0.002  0.000  0.000  0.000  0.000  0.000  0.000  0.000  0.000  0.000  0.000  0.000  0.000  0.000  0.003
   18  0.000  0.000  0.000  0.000  0.000  0.000  0.000  0.000  0.000  0.000  0.000  0.000  0.000  0.000  0.000  0.000  0.001
   19  0.000  0.000  0.001  0.001  0.000  0.000  0.000  0.000  0.000  0.000  0.000  0.000  0.000  0.000  0.000  0.000  0.002
   20  0.000  0.004  0.003  0.008  0.000  0.000  0.000  0.000  0.000  0.000  0.000  0.000  0.000  0.000  0.000  0.000  0.015
   21  0.000  0.002  0.000  0.002  0.000  0.000  0.000  0.000  0.000  0.000  0.000  0.000  0.000  0.000  0.000  0.000  0.004
   22  0.000  0.000  0.000  0.001  0.000  0.000  0.000  0.000  0.000  0.000  0.000  0.000  0.000  0.000  0.000  0.000  0.002
   23  0.000  0.002  0.002  0.002  0.000  0.000  0.000  0.000  0.000  0.000  0.000  0.000  0.000  0.000  0.000  0.000  0.006
   24  0.000  0.002  0.005  0.005  0.000  0.000  0.000  0.000  0.000  0.000  0.000  0.000  0.000  0.000  0.000  0.000  0.013
   25  0.000  0.002  0.000  0.002  0.000  0.000  0.000  0.000  0.000  0.000  0.000  0.000  0.000  0.000  0.000  0.000  0.004
   26  0.000  0.004  0.003  0.008  0.000  0.000  0.000  0.000  0.000  0.000  0.000  0.000  0.000  0.000  0.000  0.000  0.015
   27  0.000  0.000  0.000  0.000  0.000  0.000  0.000  0.000  0.000  0.000  0.000  0.000  0.000  0.000  0.000  0.000  0.001
   28  0.000  0.000  0.000  0.000  0.000  0.000  0.000  0.000  0.000  0.000  0.000  0.000  0.000  0.000  0.000  0.000  0.001
   29  0.005  0.000  0.000  0.000  0.000  0.000  0.000  0.000  0.000  0.000  0.000  0.000  0.000  0.000  0.000  0.000  0.006
   30  0.007  0.000  0.000  0.000  0.000  0.000  0.000  0.000  0.000  0.000  0.000  0.000  0.000  0.000  0.000  0.000  0.007
   31  0.005  0.000  0.000  0.000  0.000  0.000  0.000  0.000  0.000  0.000  0.000  0.000  0.000  0.000  0.000  0.000  0.006
   32  0.007  0.000  0.000  0.000  0.000  0.000  0.000  0.000  0.000  0.000  0.000  0.000  0.000  0.000  0.000  0.000  0.007
   33  0.000  0.000  0.000  0.000  0.000  0.000  0.000  0.000  0.000  0.000  0.000  0.000  0.000  0.000  0.000  0.000  0.000
   34  0.039  0.000  0.002  0.000  0.002  0.000  0.001  0.000  0.000  0.000  0.000  0.000  0.000  0.000  0.000  0.000  0.044
   35  0.001  0.000  0.000  0.000  0.000  0.000  0.000  0.000  0.000  0.000  0.000  0.000  0.000  0.000  0.000  0.000  0.001
   36  0.025  0.000  0.002  0.000  0.001  0.000  0.000  0.000  0.000  0.000  0.000  0.000  0.000  0.000  0.000  0.000  0.029
tot    0.090  0.160  0.206  0.148  0.004  0.000  0.003  0.000  0.001  0.000  0.000  0.000  0.000  0.000  0.000  0.000  0.613
```

The filled states of r²SCAN, per eV and atom, summed from VASP's projections with a Gaussian of standard deviation 0.15 eV, and the two spectra in barns per eV and atom, are below. Rows with next to no filled states are left out.

| Binding energy (eV) | Mg s | Mg p | Mg d | Rb s | Rb p | I s | I p | Hg s | Hg p | Hg d | Tl s | Tl p | Tl d | At 1.5 keV | At 6 keV |
| --- | --- | --- | --- | --- | --- | --- | --- | --- | --- | --- | --- | --- | --- | --- | --- |
| -0.4 | 0.000 | 0.000 | 0.000 | 0.000 | 0.000 | 0.000 | 0.001 | 0.000 | 0.000 | 0.000 | 0.000 | 0.000 | 0.000 | 36.9 | 1.83 |
| -0.2 | 0.000 | 0.000 | 0.000 | 0.000 | 0.000 | 0.000 | 0.037 | 0.001 | 0.000 | 0.000 | 0.005 | 0.000 | 0.000 | 151 | 7.44 |
| 0.0 | 0.000 | 0.001 | 0.001 | 0.000 | 0.000 | 0.000 | 0.256 | 0.004 | 0.001 | 0.002 | 0.028 | 0.002 | 0.001 | 388 | 19 |
| 0.2 | 0.000 | 0.001 | 0.002 | 0.000 | 0.000 | 0.001 | 0.596 | 0.007 | 0.002 | 0.004 | 0.049 | 0.005 | 0.003 | 670 | 32.6 |
| 0.4 | 0.001 | 0.002 | 0.003 | 0.000 | 0.001 | 0.001 | 0.755 | 0.008 | 0.003 | 0.006 | 0.039 | 0.007 | 0.004 | 864 | 41.7 |
| 0.6 | 0.001 | 0.004 | 0.004 | 0.000 | 0.001 | 0.002 | 0.751 | 0.008 | 0.004 | 0.007 | 0.033 | 0.008 | 0.003 | 942 | 45.4 |
| 0.8 | 0.001 | 0.007 | 0.006 | 0.000 | 0.001 | 0.002 | 0.770 | 0.006 | 0.004 | 0.007 | 0.041 | 0.009 | 0.003 | 961 | 46.3 |
| 1.0 | 0.001 | 0.010 | 0.007 | 0.000 | 0.001 | 0.002 | 0.779 | 0.004 | 0.004 | 0.006 | 0.043 | 0.008 | 0.003 | 941 | 45.3 |
| 1.2 | 0.002 | 0.012 | 0.007 | 0.000 | 0.002 | 0.003 | 0.705 | 0.002 | 0.003 | 0.005 | 0.037 | 0.008 | 0.003 | 869 | 41.8 |
| 1.4 | 0.002 | 0.014 | 0.007 | 0.000 | 0.002 | 0.003 | 0.605 | 0.001 | 0.002 | 0.004 | 0.029 | 0.009 | 0.003 | 767 | 36.8 |
| 1.6 | 0.002 | 0.015 | 0.005 | 0.000 | 0.002 | 0.003 | 0.499 | 0.001 | 0.002 | 0.003 | 0.020 | 0.009 | 0.003 | 683 | 32.7 |
| 1.8 | 0.002 | 0.021 | 0.005 | 0.000 | 0.001 | 0.004 | 0.504 | 0.002 | 0.002 | 0.004 | 0.017 | 0.012 | 0.002 | 646 | 30.9 |
| 2.0 | 0.002 | 0.026 | 0.004 | 0.001 | 0.001 | 0.004 | 0.528 | 0.002 | 0.003 | 0.004 | 0.013 | 0.015 | 0.002 | 615 | 29.4 |
| 2.2 | 0.002 | 0.025 | 0.003 | 0.000 | 0.001 | 0.003 | 0.451 | 0.002 | 0.002 | 0.004 | 0.009 | 0.015 | 0.002 | 524 | 25 |
| 2.4 | 0.002 | 0.018 | 0.001 | 0.000 | 0.001 | 0.002 | 0.296 | 0.001 | 0.001 | 0.003 | 0.005 | 0.011 | 0.001 | 372 | 17.8 |
| 2.6 | 0.005 | 0.007 | 0.000 | 0.000 | 0.000 | 0.002 | 0.115 | 0.001 | 0.000 | 0.001 | 0.004 | 0.004 | 0.000 | 235 | 11.3 |
| 2.8 | 0.024 | 0.001 | 0.000 | 0.000 | 0.000 | 0.005 | 0.089 | 0.002 | 0.000 | 0.001 | 0.012 | 0.002 | 0.000 | 191 | 9.27 |
| 3.0 | 0.045 | 0.001 | 0.000 | 0.000 | 0.000 | 0.008 | 0.162 | 0.009 | 0.001 | 0.002 | 0.016 | 0.002 | 0.001 | 212 | 10.4 |
| 3.2 | 0.042 | 0.001 | 0.000 | 0.000 | 0.000 | 0.008 | 0.170 | 0.018 | 0.002 | 0.003 | 0.009 | 0.003 | 0.001 | 200 | 9.85 |
| 3.4 | 0.014 | 0.001 | 0.000 | 0.000 | 0.000 | 0.003 | 0.065 | 0.009 | 0.001 | 0.002 | 0.003 | 0.001 | 0.000 | 134 | 6.7 |
| 3.6 | 0.001 | 0.000 | 0.000 | 0.000 | 0.000 | 0.001 | 0.011 | 0.008 | 0.000 | 0.003 | 0.002 | 0.000 | 0.000 | 84.1 | 4.44 |
| 3.8 | 0.000 | 0.000 | 0.000 | 0.000 | 0.000 | 0.002 | 0.018 | 0.030 | 0.000 | 0.011 | 0.008 | 0.000 | 0.000 | 86.8 | 5.01 |
| 4.0 | 0.000 | 0.000 | 0.000 | 0.000 | 0.000 | 0.002 | 0.018 | 0.023 | 0.000 | 0.009 | 0.029 | 0.000 | 0.000 | 122 | 7.63 |
| 4.2 | 0.002 | 0.001 | 0.000 | 0.000 | 0.000 | 0.004 | 0.030 | 0.004 | 0.000 | 0.004 | 0.128 | 0.000 | 0.000 | 182 | 12 |
| 4.4 | 0.003 | 0.001 | 0.000 | 0.000 | 0.000 | 0.007 | 0.057 | 0.002 | 0.000 | 0.008 | 0.249 | 0.001 | 0.000 | 236 | 15.8 |
| 4.6 | 0.002 | 0.001 | 0.000 | 0.000 | 0.000 | 0.005 | 0.042 | 0.002 | 0.000 | 0.007 | 0.190 | 0.001 | 0.000 | 257 | 16.6 |
| 4.8 | 0.001 | 0.000 | 0.000 | 0.000 | 0.000 | 0.005 | 0.030 | 0.000 | 0.000 | 0.013 | 0.154 | 0.000 | 0.000 | 335 | 18.6 |
| 5.0 | 0.001 | 0.000 | 0.000 | 0.000 | 0.000 | 0.006 | 0.034 | 0.000 | 0.000 | 0.072 | 0.166 | 0.000 | 0.001 | 622 | 28.1 |
| 5.2 | 0.000 | 0.000 | 0.000 | 0.000 | 0.000 | 0.003 | 0.022 | 0.000 | 0.001 | 0.353 | 0.054 | 0.000 | 0.000 | 1080 | 43.7 |
| 5.4 | 0.000 | 0.000 | 0.000 | 0.000 | 0.000 | 0.002 | 0.013 | 0.000 | 0.001 | 0.555 | 0.010 | 0.000 | 0.000 | 1380 | 53.3 |
| 5.6 | 0.000 | 0.000 | 0.000 | 0.000 | 0.000 | 0.001 | 0.004 | 0.000 | 0.000 | 0.462 | 0.002 | 0.000 | 0.000 | 1230 | 46.6 |
| 5.8 | 0.000 | 0.000 | 0.000 | 0.000 | 0.000 | 0.000 | 0.001 | 0.000 | 0.000 | 0.204 | 0.000 | 0.000 | 0.000 | 783 | 29.6 |
| 6.0 | 0.000 | 0.000 | 0.000 | 0.000 | 0.000 | 0.000 | 0.000 | 0.000 | 0.000 | 0.048 | 0.000 | 0.000 | 0.000 | 487 | 18.4 |
| 6.2 | 0.000 | 0.000 | 0.000 | 0.000 | 0.000 | 0.000 | 0.001 | 0.000 | 0.000 | 0.181 | 0.000 | 0.000 | 0.000 | 480 | 18.1 |
| 6.4 | 0.000 | 0.000 | 0.000 | 0.000 | 0.000 | 0.000 | 0.001 | 0.000 | 0.000 | 0.222 | 0.000 | 0.000 | 0.000 | 457 | 17.2 |
| 6.6 | 0.000 | 0.000 | 0.000 | 0.000 | 0.000 | 0.000 | 0.000 | 0.000 | 0.000 | 0.046 | 0.000 | 0.000 | 0.000 | 273 | 10.3 |
| 6.8 | 0.000 | 0.000 | 0.000 | 0.000 | 0.000 | 0.000 | 0.000 | 0.000 | 0.000 | 0.005 | 0.000 | 0.000 | 0.000 | 143 | 5.47 |
| 7.0 | 0.000 | 0.000 | 0.000 | 0.000 | 0.000 | 0.002 | 0.002 | 0.003 | 0.000 | 0.044 | 0.000 | 0.000 | 0.000 | 169 | 6.58 |
| 7.2 | 0.000 | 0.000 | 0.000 | 0.000 | 0.000 | 0.004 | 0.005 | 0.006 | 0.001 | 0.109 | 0.000 | 0.000 | 0.000 | 213 | 8.33 |
| 7.4 | 0.000 | 0.000 | 0.000 | 0.000 | 0.000 | 0.002 | 0.002 | 0.003 | 0.000 | 0.045 | 0.000 | 0.000 | 0.000 | 156 | 6.11 |
| 7.6 | 0.000 | 0.000 | 0.000 | 0.000 | 0.000 | 0.000 | 0.000 | 0.000 | 0.000 | 0.003 | 0.000 | 0.000 | 0.000 | 62.2 | 2.43 |
| 9.6 | 0.000 | 0.000 | 0.000 | 0.000 | 0.006 | 0.000 | 0.000 | 0.000 | 0.000 | 0.000 | 0.000 | 0.000 | 0.001 | 423 | 15.5 |
| 9.8 | 0.000 | 0.000 | 0.000 | 0.000 | 0.148 | 0.005 | 0.000 | 0.000 | 0.000 | 0.000 | 0.000 | 0.000 | 0.056 | 2050 | 76.7 |
| 10.0 | 0.000 | 0.000 | 0.000 | 0.000 | 0.648 | 0.035 | 0.001 | 0.000 | 0.000 | 0.000 | 0.000 | 0.000 | 0.877 | 6000 | 228 |
| 10.2 | 0.000 | 0.000 | 0.000 | 0.000 | 0.538 | 0.061 | 0.001 | 0.000 | 0.000 | 0.000 | 0.000 | 0.000 | 3.839 | 10400 | 400 |
| 10.4 | 0.000 | 0.000 | 0.000 | 0.000 | 0.091 | 0.037 | 0.001 | 0.000 | 0.000 | 0.000 | 0.000 | 0.000 | 4.371 | 10600 | 410 |
| 10.6 | 0.000 | 0.000 | 0.000 | 0.000 | 0.004 | 0.009 | 0.000 | 0.000 | 0.000 | 0.000 | 0.000 | 0.000 | 1.222 | 6300 | 245 |
| 10.8 | 0.000 | 0.000 | 0.000 | 0.000 | 0.000 | 0.042 | 0.000 | 0.000 | 0.000 | 0.000 | 0.000 | 0.000 | 0.087 | 2240 | 89.4 |
| 11.0 | 0.000 | 0.000 | 0.000 | 0.000 | 0.001 | 0.173 | 0.000 | 0.000 | 0.000 | 0.000 | 0.000 | 0.000 | 0.035 | 663 | 31.2 |
| 11.2 | 0.000 | 0.000 | 0.000 | 0.000 | 0.001 | 0.177 | 0.000 | 0.000 | 0.000 | 0.000 | 0.000 | 0.000 | 0.025 | 483 | 29.4 |
| 11.4 | 0.001 | 0.003 | 0.001 | 0.000 | 0.001 | 0.479 | 0.000 | 0.000 | 0.000 | 0.001 | 0.000 | 0.000 | 0.015 | 772 | 50.7 |
| 11.6 | 0.003 | 0.007 | 0.003 | 0.000 | 0.004 | 1.148 | 0.001 | 0.001 | 0.000 | 0.002 | 0.001 | 0.000 | 0.029 | 1120 | 74.9 |
| 11.8 | 0.006 | 0.006 | 0.002 | 0.000 | 0.005 | 1.151 | 0.001 | 0.001 | 0.001 | 0.003 | 0.002 | 0.000 | 0.023 | 1140 | 76.1 |
| 12.0 | 0.006 | 0.002 | 0.000 | 0.000 | 0.003 | 0.596 | 0.001 | 0.002 | 0.001 | 0.003 | 0.002 | 0.000 | 0.007 | 766 | 51.5 |
| 12.2 | 0.002 | 0.000 | 0.000 | 0.000 | 0.001 | 0.140 | 0.000 | 0.001 | 0.000 | 0.001 | 0.001 | 0.000 | 0.001 | 341 | 23 |
| 12.4 | 0.000 | 0.000 | 0.000 | 0.000 | 0.000 | 0.010 | 0.000 | 0.000 | 0.000 | 0.000 | 0.000 | 0.000 | 0.000 | 98.2 | 6.63 |
| 26.2 | 0.000 | 0.000 | 0.000 | 0.015 | 0.000 | 0.000 | 0.000 | 0.000 | 0.000 | 0.000 | 0.000 | 0.000 | 0.000 | 98.9 | 6.14 |
| 26.4 | 0.000 | 0.000 | 0.000 | 0.147 | 0.000 | 0.000 | 0.000 | 0.000 | 0.000 | 0.000 | 0.000 | 0.000 | 0.000 | 223 | 13.8 |
| 26.6 | 0.000 | 0.000 | 0.000 | 0.262 | 0.000 | 0.000 | 0.000 | 0.000 | 0.000 | 0.000 | 0.000 | 0.000 | 0.000 | 274 | 17 |
| 26.8 | 0.000 | 0.000 | 0.000 | 0.086 | 0.000 | 0.000 | 0.000 | 0.000 | 0.000 | 0.000 | 0.000 | 0.000 | 0.000 | 184 | 11.4 |
| 27.0 | 0.000 | 0.000 | 0.000 | 0.005 | 0.000 | 0.000 | 0.000 | 0.000 | 0.000 | 0.000 | 0.000 | 0.000 | 0.000 | 67.2 | 4.18 |

The peaks at 1.5 keV are below. A peak's place in LAK is the energy that has the same share of the electrons above it.

| Phase | Binding energy (eV) | In LAK (eV) | Height (b/eV per atom) | Made of |
| --- | --- | --- | --- | --- |
| F1-1 | 0.8 ± <0.1 | 0.8 | 961 | I p 91% |
| F1-1 | 5.4 ± <0.1 | 5.4 | 1380 | Hg d 97% |
| F1-1 | 10.3 ± 0.1 | 10.4 | 11300 | Tl d 96% |
| F1-1 | 11.7 ± <0.1 | 11.7 | 1190 | I s 92% |
| F1-1 | 26.6 ± 0.2 | 26.8 | 274 | Rb s 100% |

### RbMg2Tl4HgI10, polymorph F1, ordering F1-2

In r²SCAN, on a 3×3×2 mesh, the highest filled level is at 1.3092 eV. The settings and the last cycles are below, and then, as a sample of VASP's projections, those of the highest filled band at the first k-point. The atoms are 4 Mg, 2 Rb, 20 I, 2 Hg, 8 Tl, in that order.

```
ENCUT = 500
ISMEAR = 0
SIGMA = 0.03
METAGGA = R2SCAN
LORBIT = 1
RWIGS = 1.41 1.45 1.39 1.32 1.45

       N       E                     dE             d eps       ncg     rms          rms(c)
DAV:   9    -0.109796184575E+04   -0.80660E-04   -0.10474E-03  6345   0.900E-02    0.318E-01
DAV:  10    -0.109796184034E+04    0.54067E-05   -0.12231E-04  4695   0.408E-02
   1 F= -.10979618E+04 E0= -.10979618E+04  d E =-.735705E-20

band   163 # energy    1.28572112 # occ.  2.00000000
ion      s     py     pz     px    dxy    dyz    dz2    dxz  x2-y2  fy3x2   fxyz   fyz2    fz3   fxz2   fzx2    fx3    tot
    1  0.000  0.000  0.000  0.000  0.000  0.000  0.000  0.000  0.000  0.000  0.000  0.000  0.000  0.000  0.000  0.000  0.000
    2  0.000  0.000  0.000  0.000  0.000  0.000  0.000  0.000  0.000  0.000  0.000  0.000  0.000  0.000  0.000  0.000  0.001
    3  0.000  0.000  0.000  0.000  0.000  0.000  0.000  0.000  0.000  0.000  0.000  0.000  0.000  0.000  0.000  0.000  0.000
    4  0.000  0.000  0.000  0.000  0.000  0.000  0.000  0.000  0.000  0.000  0.000  0.000  0.000  0.000  0.000  0.000  0.001
    5  0.000  0.000  0.000  0.000  0.000  0.000  0.000  0.000  0.000  0.000  0.000  0.000  0.000  0.000  0.000  0.000  0.000
    6  0.000  0.000  0.000  0.000  0.000  0.000  0.000  0.000  0.000  0.000  0.000  0.000  0.000  0.000  0.000  0.000  0.000
    7  0.000  0.004  0.003  0.002  0.000  0.000  0.000  0.000  0.000  0.000  0.000  0.000  0.000  0.000  0.000  0.000  0.009
    8  0.000  0.000  0.001  0.001  0.000  0.000  0.000  0.000  0.000  0.000  0.000  0.000  0.000  0.000  0.000  0.000  0.002
    9  0.000  0.000  0.002  0.001  0.000  0.000  0.000  0.000  0.000  0.000  0.000  0.000  0.000  0.000  0.000  0.000  0.003
   10  0.000  0.001  0.008  0.007  0.000  0.000  0.000  0.000  0.000  0.000  0.000  0.000  0.000  0.000  0.000  0.000  0.016
   11  0.000  0.044  0.088  0.057  0.000  0.000  0.000  0.000  0.000  0.000  0.000  0.000  0.000  0.000  0.000  0.000  0.190
   12  0.000  0.002  0.004  0.001  0.000  0.000  0.000  0.000  0.000  0.000  0.000  0.000  0.000  0.000  0.000  0.000  0.006
   13  0.000  0.045  0.087  0.057  0.000  0.000  0.000  0.000  0.000  0.000  0.000  0.000  0.000  0.000  0.000  0.000  0.188
   14  0.000  0.002  0.004  0.001  0.000  0.000  0.000  0.000  0.000  0.000  0.000  0.000  0.000  0.000  0.000  0.000  0.006
   15  0.000  0.000  0.005  0.000  0.000  0.000  0.000  0.000  0.000  0.000  0.000  0.000  0.000  0.000  0.000  0.000  0.006
   16  0.000  0.000  0.000  0.000  0.000  0.000  0.000  0.000  0.000  0.000  0.000  0.000  0.000  0.000  0.000  0.000  0.001
   17  0.000  0.000  0.005  0.000  0.000  0.000  0.000  0.000  0.000  0.000  0.000  0.000  0.000  0.000  0.000  0.000  0.006
   18  0.000  0.000  0.000  0.000  0.000  0.000  0.000  0.000  0.000  0.000  0.000  0.000  0.000  0.000  0.000  0.000  0.001
   19  0.000  0.000  0.002  0.001  0.000  0.000  0.000  0.000  0.000  0.000  0.000  0.000  0.000  0.000  0.000  0.000  0.002
   20  0.000  0.003  0.003  0.011  0.000  0.000  0.000  0.000  0.000  0.000  0.000  0.000  0.000  0.000  0.000  0.000  0.017
   21  0.000  0.003  0.000  0.003  0.000  0.000  0.000  0.000  0.000  0.000  0.000  0.000  0.000  0.000  0.000  0.000  0.005
   22  0.000  0.000  0.002  0.001  0.000  0.000  0.000  0.000  0.000  0.000  0.000  0.000  0.000  0.000  0.000  0.000  0.003
   23  0.000  0.004  0.003  0.002  0.000  0.000  0.000  0.000  0.000  0.000  0.000  0.000  0.000  0.000  0.000  0.000  0.009
   24  0.000  0.001  0.008  0.008  0.000  0.000  0.000  0.000  0.000  0.000  0.000  0.000  0.000  0.000  0.000  0.000  0.017
   25  0.000  0.003  0.000  0.003  0.000  0.000  0.000  0.000  0.000  0.000  0.000  0.000  0.000  0.000  0.000  0.000  0.006
   26  0.000  0.003  0.003  0.011  0.000  0.000  0.000  0.000  0.000  0.000  0.000  0.000  0.000  0.000  0.000  0.000  0.017
   27  0.001  0.000  0.000  0.000  0.000  0.000  0.000  0.000  0.000  0.000  0.000  0.000  0.000  0.000  0.000  0.000  0.002
   28  0.001  0.000  0.000  0.000  0.000  0.000  0.000  0.000  0.000  0.000  0.000  0.000  0.000  0.000  0.000  0.000  0.002
   29  0.001  0.000  0.000  0.000  0.000  0.000  0.000  0.000  0.000  0.000  0.000  0.000  0.000  0.000  0.000  0.000  0.002
   30  0.007  0.000  0.000  0.000  0.000  0.000  0.000  0.000  0.000  0.000  0.000  0.000  0.000  0.000  0.000  0.000  0.008
   31  0.008  0.000  0.000  0.000  0.000  0.000  0.000  0.000  0.000  0.000  0.000  0.000  0.000  0.000  0.000  0.000  0.009
   32  0.007  0.000  0.000  0.000  0.000  0.000  0.000  0.000  0.000  0.000  0.000  0.000  0.000  0.000  0.000  0.000  0.008
   33  0.009  0.000  0.000  0.000  0.000  0.000  0.000  0.000  0.000  0.000  0.000  0.000  0.000  0.000  0.000  0.000  0.009
   34  0.039  0.000  0.002  0.000  0.002  0.000  0.001  0.000  0.000  0.000  0.000  0.000  0.000  0.000  0.000  0.000  0.043
   35  0.002  0.000  0.000  0.000  0.000  0.000  0.000  0.000  0.000  0.000  0.000  0.000  0.000  0.000  0.000  0.000  0.002
   36  0.020  0.000  0.002  0.000  0.001  0.000  0.000  0.000  0.000  0.000  0.000  0.000  0.000  0.000  0.000  0.000  0.023
tot    0.096  0.116  0.234  0.165  0.004  0.001  0.003  0.001  0.001  0.000  0.000  0.000  0.000  0.000  0.000  0.000  0.622
```

In LAK, on a 3×3×2 mesh, the highest filled level is at 1.4753 eV. The settings and the last cycles are below, and then, as a sample of VASP's projections, those of the highest filled band at the first k-point. The atoms are 4 Mg, 2 Rb, 20 I, 2 Hg, 8 Tl, in that order.

```
ENCUT = 500
ISMEAR = 0
SIGMA = 0.03
METAGGA = LAK
LORBIT = 1
RWIGS = 1.41 1.45 1.39 1.32 1.45

       N       E                     dE             d eps       ncg     rms          rms(c)
DAV:   9     0.123179079859E+04    0.26547E-03   -0.16644E-03  6930   0.160E-01    0.383E-01
DAV:  10     0.123179083424E+04    0.35653E-04   -0.19793E-04  5085   0.567E-02
   1 F= 0.12317908E+04 E0= 0.12317908E+04  d E =-.384791E-28

band   163 # energy    1.45066795 # occ.  2.00000000
ion      s     py     pz     px    dxy    dyz    dz2    dxz  x2-y2  fy3x2   fxyz   fyz2    fz3   fxz2   fzx2    fx3    tot
    1  0.000  0.000  0.000  0.000  0.000  0.000  0.000  0.000  0.000  0.000  0.000  0.000  0.000  0.000  0.000  0.000  0.000
    2  0.000  0.000  0.000  0.000  0.000  0.000  0.000  0.000  0.000  0.000  0.000  0.000  0.000  0.000  0.000  0.000  0.001
    3  0.000  0.000  0.000  0.000  0.000  0.000  0.000  0.000  0.000  0.000  0.000  0.000  0.000  0.000  0.000  0.000  0.000
    4  0.000  0.000  0.000  0.000  0.000  0.000  0.000  0.000  0.000  0.000  0.000  0.000  0.000  0.000  0.000  0.000  0.001
    5  0.000  0.000  0.000  0.000  0.000  0.000  0.000  0.000  0.000  0.000  0.000  0.000  0.000  0.000  0.000  0.000  0.000
    6  0.000  0.000  0.000  0.000  0.000  0.000  0.000  0.000  0.000  0.000  0.000  0.000  0.000  0.000  0.000  0.000  0.000
    7  0.000  0.004  0.003  0.002  0.000  0.000  0.000  0.000  0.000  0.000  0.000  0.000  0.000  0.000  0.000  0.000  0.008
    8  0.000  0.000  0.002  0.001  0.000  0.000  0.000  0.000  0.000  0.000  0.000  0.000  0.000  0.000  0.000  0.000  0.003
    9  0.000  0.000  0.002  0.001  0.000  0.000  0.000  0.000  0.000  0.000  0.000  0.000  0.000  0.000  0.000  0.000  0.003
   10  0.000  0.001  0.007  0.007  0.000  0.000  0.000  0.000  0.000  0.000  0.000  0.000  0.000  0.000  0.000  0.000  0.015
   11  0.000  0.047  0.088  0.060  0.000  0.000  0.000  0.000  0.000  0.000  0.000  0.000  0.000  0.000  0.000  0.000  0.194
   12  0.000  0.002  0.003  0.000  0.000  0.000  0.000  0.000  0.000  0.000  0.000  0.000  0.000  0.000  0.000  0.000  0.005
   13  0.000  0.048  0.086  0.059  0.000  0.000  0.000  0.000  0.000  0.000  0.000  0.000  0.000  0.000  0.000  0.000  0.193
   14  0.000  0.002  0.003  0.000  0.000  0.000  0.000  0.000  0.000  0.000  0.000  0.000  0.000  0.000  0.000  0.000  0.005
   15  0.000  0.000  0.005  0.000  0.000  0.000  0.000  0.000  0.000  0.000  0.000  0.000  0.000  0.000  0.000  0.000  0.006
   16  0.000  0.000  0.000  0.000  0.000  0.000  0.000  0.000  0.000  0.000  0.000  0.000  0.000  0.000  0.000  0.000  0.001
   17  0.000  0.000  0.005  0.000  0.000  0.000  0.000  0.000  0.000  0.000  0.000  0.000  0.000  0.000  0.000  0.000  0.006
   18  0.000  0.000  0.001  0.000  0.000  0.000  0.000  0.000  0.000  0.000  0.000  0.000  0.000  0.000  0.000  0.000  0.001
   19  0.000  0.000  0.002  0.001  0.000  0.000  0.000  0.000  0.000  0.000  0.000  0.000  0.000  0.000  0.000  0.000  0.003
   20  0.000  0.003  0.003  0.010  0.000  0.000  0.000  0.000  0.000  0.000  0.000  0.000  0.000  0.000  0.000  0.000  0.016
   21  0.000  0.002  0.000  0.002  0.000  0.000  0.000  0.000  0.000  0.000  0.000  0.000  0.000  0.000  0.000  0.000  0.005
   22  0.000  0.000  0.002  0.001  0.000  0.000  0.000  0.000  0.000  0.000  0.000  0.000  0.000  0.000  0.000  0.000  0.003
   23  0.000  0.004  0.003  0.002  0.000  0.000  0.000  0.000  0.000  0.000  0.000  0.000  0.000  0.000  0.000  0.000  0.008
   24  0.000  0.001  0.007  0.007  0.000  0.000  0.000  0.000  0.000  0.000  0.000  0.000  0.000  0.000  0.000  0.000  0.015
   25  0.000  0.002  0.000  0.003  0.000  0.000  0.000  0.000  0.000  0.000  0.000  0.000  0.000  0.000  0.000  0.000  0.005
   26  0.000  0.003  0.003  0.010  0.000  0.000  0.000  0.000  0.000  0.000  0.000  0.000  0.000  0.000  0.000  0.000  0.016
   27  0.001  0.000  0.000  0.000  0.000  0.000  0.000  0.000  0.000  0.000  0.000  0.000  0.000  0.000  0.000  0.000  0.002
   28  0.001  0.000  0.000  0.000  0.000  0.000  0.000  0.000  0.000  0.000  0.000  0.000  0.000  0.000  0.000  0.000  0.002
   29  0.001  0.000  0.000  0.000  0.000  0.000  0.000  0.000  0.000  0.000  0.000  0.000  0.000  0.000  0.000  0.000  0.002
   30  0.006  0.000  0.000  0.000  0.000  0.000  0.000  0.000  0.000  0.000  0.000  0.000  0.000  0.000  0.000  0.000  0.007
   31  0.007  0.000  0.000  0.000  0.000  0.000  0.000  0.000  0.000  0.000  0.000  0.000  0.000  0.000  0.000  0.000  0.008
   32  0.006  0.000  0.000  0.000  0.000  0.000  0.000  0.000  0.000  0.000  0.000  0.000  0.000  0.000  0.000  0.000  0.007
   33  0.007  0.000  0.000  0.000  0.000  0.000  0.000  0.000  0.000  0.000  0.000  0.000  0.000  0.000  0.000  0.000  0.008
   34  0.037  0.000  0.002  0.000  0.002  0.000  0.001  0.000  0.000  0.000  0.000  0.000  0.000  0.000  0.000  0.000  0.042
   35  0.002  0.000  0.000  0.000  0.000  0.000  0.000  0.000  0.000  0.000  0.000  0.000  0.000  0.000  0.000  0.000  0.002
   36  0.019  0.000  0.002  0.000  0.001  0.000  0.000  0.000  0.000  0.000  0.000  0.000  0.000  0.000  0.000  0.000  0.023
tot    0.090  0.120  0.228  0.168  0.004  0.001  0.003  0.001  0.001  0.000  0.000  0.000  0.000  0.000  0.000  0.000  0.616
```

The filled states of r²SCAN, per eV and atom, summed from VASP's projections with a Gaussian of standard deviation 0.15 eV, and the two spectra in barns per eV and atom, are below. Rows with next to no filled states are left out.

| Binding energy (eV) | Mg s | Mg p | Mg d | Rb s | Rb p | I s | I p | Hg s | Hg p | Hg d | Tl s | Tl p | Tl d | At 1.5 keV | At 6 keV |
| --- | --- | --- | --- | --- | --- | --- | --- | --- | --- | --- | --- | --- | --- | --- | --- |
| -0.4 | 0.000 | 0.000 | 0.000 | 0.000 | 0.000 | 0.000 | 0.002 | 0.000 | 0.000 | 0.000 | 0.000 | 0.000 | 0.000 | 39.7 | 1.96 |
| -0.2 | 0.000 | 0.000 | 0.000 | 0.000 | 0.000 | 0.000 | 0.043 | 0.001 | 0.000 | 0.000 | 0.005 | 0.000 | 0.000 | 157 | 7.73 |
| 0.0 | 0.000 | 0.001 | 0.001 | 0.000 | 0.000 | 0.000 | 0.273 | 0.004 | 0.001 | 0.002 | 0.030 | 0.002 | 0.002 | 388 | 19 |
| 0.2 | 0.000 | 0.001 | 0.002 | 0.000 | 0.000 | 0.001 | 0.572 | 0.007 | 0.002 | 0.004 | 0.049 | 0.005 | 0.003 | 651 | 31.7 |
| 0.4 | 0.001 | 0.002 | 0.003 | 0.000 | 0.001 | 0.001 | 0.711 | 0.008 | 0.002 | 0.006 | 0.037 | 0.006 | 0.003 | 834 | 40.3 |
| 0.6 | 0.001 | 0.004 | 0.004 | 0.000 | 0.001 | 0.002 | 0.734 | 0.008 | 0.003 | 0.007 | 0.033 | 0.008 | 0.003 | 922 | 44.5 |
| 0.8 | 0.001 | 0.006 | 0.006 | 0.000 | 0.001 | 0.002 | 0.774 | 0.006 | 0.005 | 0.008 | 0.043 | 0.009 | 0.003 | 959 | 46.2 |
| 1.0 | 0.001 | 0.010 | 0.007 | 0.000 | 0.001 | 0.002 | 0.787 | 0.004 | 0.004 | 0.007 | 0.044 | 0.008 | 0.003 | 946 | 45.6 |
| 1.2 | 0.001 | 0.012 | 0.007 | 0.000 | 0.002 | 0.002 | 0.709 | 0.002 | 0.003 | 0.005 | 0.035 | 0.008 | 0.003 | 874 | 42 |
| 1.4 | 0.002 | 0.014 | 0.007 | 0.000 | 0.002 | 0.003 | 0.603 | 0.002 | 0.002 | 0.004 | 0.027 | 0.009 | 0.003 | 773 | 37.1 |
| 1.6 | 0.002 | 0.016 | 0.005 | 0.000 | 0.002 | 0.003 | 0.514 | 0.001 | 0.002 | 0.004 | 0.023 | 0.009 | 0.003 | 694 | 33.3 |
| 1.8 | 0.002 | 0.021 | 0.005 | 0.001 | 0.001 | 0.004 | 0.516 | 0.002 | 0.003 | 0.004 | 0.020 | 0.012 | 0.003 | 652 | 31.3 |
| 2.0 | 0.002 | 0.025 | 0.004 | 0.000 | 0.001 | 0.004 | 0.508 | 0.002 | 0.003 | 0.004 | 0.014 | 0.015 | 0.002 | 609 | 29.2 |
| 2.2 | 0.002 | 0.024 | 0.003 | 0.000 | 0.001 | 0.003 | 0.442 | 0.001 | 0.002 | 0.004 | 0.008 | 0.015 | 0.002 | 521 | 24.9 |
| 2.4 | 0.002 | 0.018 | 0.002 | 0.000 | 0.001 | 0.002 | 0.314 | 0.001 | 0.001 | 0.003 | 0.005 | 0.012 | 0.001 | 382 | 18.2 |
| 2.6 | 0.005 | 0.008 | 0.000 | 0.000 | 0.000 | 0.002 | 0.135 | 0.001 | 0.000 | 0.001 | 0.004 | 0.005 | 0.001 | 247 | 11.9 |
| 2.8 | 0.022 | 0.001 | 0.000 | 0.000 | 0.000 | 0.004 | 0.087 | 0.001 | 0.000 | 0.001 | 0.011 | 0.002 | 0.000 | 194 | 9.4 |
| 3.0 | 0.044 | 0.001 | 0.000 | 0.000 | 0.000 | 0.008 | 0.156 | 0.008 | 0.001 | 0.002 | 0.016 | 0.002 | 0.001 | 210 | 10.3 |
| 3.2 | 0.042 | 0.001 | 0.000 | 0.000 | 0.000 | 0.008 | 0.173 | 0.019 | 0.002 | 0.003 | 0.009 | 0.003 | 0.001 | 203 | 10 |
| 3.4 | 0.016 | 0.001 | 0.000 | 0.000 | 0.000 | 0.003 | 0.077 | 0.012 | 0.001 | 0.002 | 0.002 | 0.001 | 0.000 | 140 | 6.99 |
| 3.6 | 0.002 | 0.000 | 0.000 | 0.000 | 0.000 | 0.001 | 0.012 | 0.006 | 0.000 | 0.002 | 0.001 | 0.000 | 0.000 | 86 | 4.5 |
| 3.8 | 0.000 | 0.000 | 0.000 | 0.000 | 0.000 | 0.002 | 0.016 | 0.027 | 0.000 | 0.010 | 0.007 | 0.000 | 0.000 | 87 | 4.99 |
| 4.0 | 0.001 | 0.000 | 0.000 | 0.000 | 0.000 | 0.002 | 0.021 | 0.027 | 0.000 | 0.010 | 0.029 | 0.000 | 0.000 | 126 | 7.84 |
| 4.2 | 0.002 | 0.001 | 0.000 | 0.000 | 0.000 | 0.004 | 0.032 | 0.006 | 0.000 | 0.004 | 0.129 | 0.000 | 0.000 | 186 | 12.3 |
| 4.4 | 0.003 | 0.001 | 0.000 | 0.000 | 0.000 | 0.007 | 0.059 | 0.002 | 0.000 | 0.006 | 0.255 | 0.001 | 0.000 | 234 | 15.7 |
| 4.6 | 0.002 | 0.001 | 0.000 | 0.000 | 0.000 | 0.004 | 0.043 | 0.001 | 0.000 | 0.005 | 0.181 | 0.001 | 0.000 | 245 | 15.9 |
| 4.8 | 0.001 | 0.000 | 0.000 | 0.000 | 0.000 | 0.004 | 0.028 | 0.000 | 0.000 | 0.011 | 0.137 | 0.000 | 0.000 | 314 | 17.6 |
| 5.0 | 0.001 | 0.000 | 0.000 | 0.000 | 0.000 | 0.006 | 0.035 | 0.000 | 0.000 | 0.063 | 0.168 | 0.000 | 0.001 | 591 | 27 |
| 5.2 | 0.001 | 0.000 | 0.000 | 0.000 | 0.000 | 0.003 | 0.023 | 0.000 | 0.001 | 0.332 | 0.065 | 0.000 | 0.000 | 1050 | 42.7 |
| 5.4 | 0.000 | 0.000 | 0.000 | 0.000 | 0.000 | 0.002 | 0.013 | 0.000 | 0.001 | 0.548 | 0.011 | 0.000 | 0.000 | 1370 | 53.1 |
| 5.6 | 0.000 | 0.000 | 0.000 | 0.000 | 0.000 | 0.001 | 0.004 | 0.000 | 0.000 | 0.473 | 0.002 | 0.000 | 0.000 | 1250 | 47.6 |
| 5.8 | 0.000 | 0.000 | 0.000 | 0.000 | 0.000 | 0.000 | 0.001 | 0.000 | 0.000 | 0.228 | 0.000 | 0.000 | 0.000 | 819 | 31 |
| 6.0 | 0.000 | 0.000 | 0.000 | 0.000 | 0.000 | 0.000 | 0.000 | 0.000 | 0.000 | 0.050 | 0.000 | 0.000 | 0.000 | 502 | 19 |
| 6.2 | 0.000 | 0.000 | 0.000 | 0.000 | 0.000 | 0.000 | 0.001 | 0.000 | 0.000 | 0.168 | 0.000 | 0.000 | 0.000 | 479 | 18.1 |
| 6.4 | 0.000 | 0.000 | 0.000 | 0.000 | 0.000 | 0.000 | 0.001 | 0.000 | 0.000 | 0.231 | 0.000 | 0.000 | 0.000 | 464 | 17.5 |
| 6.6 | 0.000 | 0.000 | 0.000 | 0.000 | 0.000 | 0.000 | 0.000 | 0.000 | 0.000 | 0.054 | 0.000 | 0.000 | 0.000 | 286 | 10.8 |
| 6.8 | 0.000 | 0.000 | 0.000 | 0.000 | 0.000 | 0.000 | 0.000 | 0.000 | 0.000 | 0.005 | 0.000 | 0.000 | 0.000 | 147 | 5.61 |
| 7.0 | 0.000 | 0.000 | 0.000 | 0.000 | 0.000 | 0.002 | 0.002 | 0.002 | 0.000 | 0.040 | 0.000 | 0.000 | 0.000 | 166 | 6.46 |
| 7.2 | 0.000 | 0.000 | 0.000 | 0.000 | 0.000 | 0.004 | 0.004 | 0.006 | 0.001 | 0.109 | 0.000 | 0.000 | 0.000 | 213 | 8.33 |
| 7.4 | 0.000 | 0.000 | 0.000 | 0.000 | 0.000 | 0.002 | 0.002 | 0.003 | 0.000 | 0.050 | 0.000 | 0.000 | 0.000 | 161 | 6.31 |
| 7.6 | 0.000 | 0.000 | 0.000 | 0.000 | 0.000 | 0.000 | 0.000 | 0.000 | 0.000 | 0.004 | 0.000 | 0.000 | 0.000 | 66.3 | 2.59 |
| 9.6 | 0.000 | 0.000 | 0.000 | 0.000 | 0.002 | 0.000 | 0.000 | 0.000 | 0.000 | 0.000 | 0.000 | 0.000 | 0.002 | 459 | 17.2 |
| 9.8 | 0.000 | 0.000 | 0.000 | 0.000 | 0.082 | 0.006 | 0.000 | 0.000 | 0.000 | 0.000 | 0.000 | 0.000 | 0.093 | 2190 | 82.5 |
| 10.0 | 0.000 | 0.000 | 0.000 | 0.000 | 0.537 | 0.038 | 0.000 | 0.000 | 0.000 | 0.000 | 0.000 | 0.000 | 1.051 | 6220 | 237 |
| 10.2 | 0.000 | 0.000 | 0.000 | 0.000 | 0.652 | 0.061 | 0.001 | 0.000 | 0.000 | 0.000 | 0.000 | 0.000 | 3.865 | 10500 | 404 |
| 10.4 | 0.000 | 0.000 | 0.000 | 0.000 | 0.152 | 0.035 | 0.001 | 0.000 | 0.000 | 0.000 | 0.000 | 0.000 | 4.241 | 10500 | 404 |
| 10.6 | 0.000 | 0.000 | 0.000 | 0.000 | 0.008 | 0.008 | 0.000 | 0.000 | 0.000 | 0.000 | 0.000 | 0.000 | 1.126 | 6080 | 236 |
| 10.8 | 0.000 | 0.000 | 0.000 | 0.000 | 0.000 | 0.035 | 0.000 | 0.000 | 0.000 | 0.000 | 0.000 | 0.000 | 0.072 | 2110 | 84.2 |
| 11.0 | 0.000 | 0.000 | 0.000 | 0.000 | 0.001 | 0.164 | 0.000 | 0.000 | 0.000 | 0.000 | 0.000 | 0.000 | 0.034 | 619 | 29.2 |
| 11.2 | 0.000 | 0.000 | 0.000 | 0.000 | 0.001 | 0.176 | 0.000 | 0.000 | 0.000 | 0.000 | 0.000 | 0.000 | 0.028 | 457 | 27.8 |
| 11.4 | 0.001 | 0.003 | 0.001 | 0.000 | 0.002 | 0.428 | 0.000 | 0.000 | 0.000 | 0.001 | 0.000 | 0.000 | 0.013 | 736 | 48.3 |
| 11.6 | 0.002 | 0.007 | 0.003 | 0.000 | 0.005 | 1.104 | 0.001 | 0.000 | 0.000 | 0.002 | 0.001 | 0.000 | 0.026 | 1100 | 73.4 |
| 11.8 | 0.006 | 0.006 | 0.002 | 0.000 | 0.006 | 1.186 | 0.001 | 0.001 | 0.001 | 0.003 | 0.002 | 0.000 | 0.024 | 1150 | 77.2 |
| 12.0 | 0.006 | 0.002 | 0.001 | 0.000 | 0.003 | 0.645 | 0.001 | 0.002 | 0.001 | 0.003 | 0.002 | 0.000 | 0.008 | 804 | 54 |
| 12.2 | 0.002 | 0.000 | 0.000 | 0.000 | 0.001 | 0.164 | 0.000 | 0.001 | 0.000 | 0.001 | 0.001 | 0.000 | 0.001 | 370 | 24.9 |
| 12.4 | 0.000 | 0.000 | 0.000 | 0.000 | 0.000 | 0.013 | 0.000 | 0.000 | 0.000 | 0.000 | 0.000 | 0.000 | 0.000 | 110 | 7.45 |
| 26.2 | 0.000 | 0.000 | 0.000 | 0.006 | 0.000 | 0.000 | 0.000 | 0.000 | 0.000 | 0.000 | 0.000 | 0.000 | 0.000 | 75.1 | 4.66 |
| 26.4 | 0.000 | 0.000 | 0.000 | 0.101 | 0.000 | 0.000 | 0.000 | 0.000 | 0.000 | 0.000 | 0.000 | 0.000 | 0.000 | 196 | 12.2 |
| 26.6 | 0.000 | 0.000 | 0.000 | 0.272 | 0.000 | 0.000 | 0.000 | 0.000 | 0.000 | 0.000 | 0.000 | 0.000 | 0.000 | 277 | 17.2 |
| 26.8 | 0.000 | 0.000 | 0.000 | 0.126 | 0.000 | 0.000 | 0.000 | 0.000 | 0.000 | 0.000 | 0.000 | 0.000 | 0.000 | 212 | 13.2 |
| 27.0 | 0.000 | 0.000 | 0.000 | 0.010 | 0.000 | 0.000 | 0.000 | 0.000 | 0.000 | 0.000 | 0.000 | 0.000 | 0.000 | 87.8 | 5.45 |

The peaks at 1.5 keV are below. A peak's place in LAK is the energy that has the same share of the electrons above it.

| Phase | Binding energy (eV) | In LAK (eV) | Height (b/eV per atom) | Made of |
| --- | --- | --- | --- | --- |
| F1-2 | 0.9 ± <0.1 | 0.9 | 960 | I p 91% |
| F1-2 | 5.4 ± <0.1 | 5.4 | 1370 | Hg d 97% |
| F1-2 | 10.3 ± 0.1 | 10.4 | 11200 | Tl d 95% |
| F1-2 | 11.7 ± <0.1 | 11.7 | 1190 | I s 92% |
| F1-2 | 26.6 ± 0.1 | 26.7 | 277 | Rb s 100% |

### Tl4HgI6, a competing phase

In r²SCAN, on a 3×3×3 mesh, the highest filled level is at 2.1062 eV. The settings and the last cycles are below, and then, as a sample of VASP's projections, those of the highest filled band at the first k-point. The atoms are 12 I, 2 Hg, 8 Tl, in that order.

```
ENCUT = 500
ISMEAR = 0
SIGMA = 0.03
METAGGA = R2SCAN
LORBIT = 1
RWIGS = 1.39 1.32 1.45

       N       E                     dE             d eps       ncg     rms          rms(c)
DAV:   7    -0.832330273088E+03   -0.52489E-04   -0.44532E-04  2010   0.558E-02    0.511E-02
DAV:   8    -0.832330275373E+03   -0.22844E-05   -0.15583E-05  1230   0.264E-02
   1 F= -.83233028E+03 E0= -.83233028E+03  d E =-.466728E-25

band   122 # energy    2.10617203 # occ.  2.00000000
ion      s     py     pz     px    dxy    dyz    dz2    dxz  x2-y2  fy3x2   fxyz   fyz2    fz3   fxz2   fzx2    fx3    tot
    1  0.000  0.000  0.058  0.000  0.000  0.000  0.000  0.000  0.000  0.000  0.000  0.000  0.000  0.000  0.000  0.000  0.058
    2  0.000  0.000  0.058  0.000  0.000  0.000  0.000  0.000  0.000  0.000  0.000  0.000  0.000  0.000  0.000  0.000  0.058
    3  0.000  0.000  0.058  0.000  0.000  0.000  0.000  0.000  0.000  0.000  0.000  0.000  0.000  0.000  0.000  0.000  0.058
    4  0.000  0.000  0.058  0.000  0.000  0.000  0.000  0.000  0.000  0.000  0.000  0.000  0.000  0.000  0.000  0.000  0.058
    5  0.000  0.000  0.058  0.000  0.000  0.000  0.000  0.000  0.000  0.000  0.000  0.000  0.000  0.000  0.000  0.000  0.058
    6  0.000  0.000  0.058  0.000  0.000  0.000  0.000  0.000  0.000  0.000  0.000  0.000  0.000  0.000  0.000  0.000  0.058
    7  0.000  0.000  0.058  0.000  0.000  0.000  0.000  0.000  0.000  0.000  0.000  0.000  0.000  0.000  0.000  0.000  0.058
    8  0.000  0.000  0.058  0.000  0.000  0.000  0.000  0.000  0.000  0.000  0.000  0.000  0.000  0.000  0.000  0.000  0.058
    9  0.000  0.000  0.001  0.000  0.000  0.000  0.000  0.000  0.000  0.000  0.000  0.000  0.000  0.000  0.000  0.000  0.001
   10  0.000  0.000  0.001  0.000  0.000  0.000  0.000  0.000  0.000  0.000  0.000  0.000  0.000  0.000  0.000  0.000  0.001
   11  0.000  0.000  0.001  0.000  0.000  0.000  0.000  0.000  0.000  0.000  0.000  0.000  0.000  0.000  0.000  0.000  0.001
   12  0.000  0.000  0.001  0.000  0.000  0.000  0.000  0.000  0.000  0.000  0.000  0.000  0.000  0.000  0.000  0.000  0.001
   13  0.000  0.000  0.000  0.000  0.000  0.000  0.000  0.000  0.000  0.000  0.000  0.000  0.000  0.000  0.000  0.000  0.000
   14  0.000  0.000  0.000  0.000  0.000  0.000  0.000  0.000  0.000  0.000  0.000  0.000  0.000  0.000  0.000  0.000  0.000
   15  0.026  0.000  0.000  0.000  0.000  0.000  0.000  0.000  0.000  0.000  0.000  0.000  0.000  0.000  0.000  0.000  0.027
   16  0.026  0.000  0.000  0.000  0.000  0.000  0.000  0.000  0.000  0.000  0.000  0.000  0.000  0.000  0.000  0.000  0.027
   17  0.026  0.000  0.000  0.000  0.000  0.000  0.000  0.000  0.000  0.000  0.000  0.000  0.000  0.000  0.000  0.000  0.027
   18  0.026  0.000  0.000  0.000  0.000  0.000  0.000  0.000  0.000  0.000  0.000  0.000  0.000  0.000  0.000  0.000  0.027
   19  0.026  0.000  0.000  0.000  0.000  0.000  0.000  0.000  0.000  0.000  0.000  0.000  0.000  0.000  0.000  0.000  0.027
   20  0.026  0.000  0.000  0.000  0.000  0.000  0.000  0.000  0.000  0.000  0.000  0.000  0.000  0.000  0.000  0.000  0.027
   21  0.026  0.000  0.000  0.000  0.000  0.000  0.000  0.000  0.000  0.000  0.000  0.000  0.000  0.000  0.000  0.000  0.027
   22  0.026  0.000  0.000  0.000  0.000  0.000  0.000  0.000  0.000  0.000  0.000  0.000  0.000  0.000  0.000  0.000  0.027
tot    0.211  0.001  0.464  0.001  0.000  0.000  0.000  0.000  0.000  0.001  0.000  0.000  0.000  0.000  0.000  0.001  0.680
```

In LAK, on a 3×3×3 mesh, the highest filled level is at 2.2998 eV. The settings and the last cycles are below, and then, as a sample of VASP's projections, those of the highest filled band at the first k-point. The atoms are 12 I, 2 Hg, 8 Tl, in that order.

```
ENCUT = 500
ISMEAR = 0
SIGMA = 0.03
METAGGA = LAK
LORBIT = 1
RWIGS = 1.39 1.32 1.45

       N       E                     dE             d eps       ncg     rms          rms(c)
DAV:   7     0.951193162496E+03   -0.27497E-04   -0.25799E-04  1980   0.583E-02    0.539E-02
DAV:   8     0.951193159048E+03   -0.34482E-05   -0.20711E-05  1185   0.310E-02
   1 F= 0.95119316E+03 E0= 0.95119316E+03  d E =-.298948E-14

band   122 # energy    2.29976304 # occ.  2.00000000
ion      s     py     pz     px    dxy    dyz    dz2    dxz  x2-y2  fy3x2   fxyz   fyz2    fz3   fxz2   fzx2    fx3    tot
    1  0.000  0.000  0.058  0.000  0.000  0.000  0.000  0.000  0.000  0.000  0.000  0.000  0.000  0.000  0.000  0.000  0.058
    2  0.000  0.000  0.058  0.000  0.000  0.000  0.000  0.000  0.000  0.000  0.000  0.000  0.000  0.000  0.000  0.000  0.058
    3  0.000  0.000  0.058  0.000  0.000  0.000  0.000  0.000  0.000  0.000  0.000  0.000  0.000  0.000  0.000  0.000  0.058
    4  0.000  0.000  0.058  0.000  0.000  0.000  0.000  0.000  0.000  0.000  0.000  0.000  0.000  0.000  0.000  0.000  0.058
    5  0.000  0.000  0.058  0.000  0.000  0.000  0.000  0.000  0.000  0.000  0.000  0.000  0.000  0.000  0.000  0.000  0.058
    6  0.000  0.000  0.058  0.000  0.000  0.000  0.000  0.000  0.000  0.000  0.000  0.000  0.000  0.000  0.000  0.000  0.058
    7  0.000  0.000  0.058  0.000  0.000  0.000  0.000  0.000  0.000  0.000  0.000  0.000  0.000  0.000  0.000  0.000  0.058
    8  0.000  0.000  0.058  0.000  0.000  0.000  0.000  0.000  0.000  0.000  0.000  0.000  0.000  0.000  0.000  0.000  0.058
    9  0.000  0.000  0.001  0.000  0.000  0.000  0.000  0.000  0.000  0.000  0.000  0.000  0.000  0.000  0.000  0.000  0.001
   10  0.000  0.000  0.001  0.000  0.000  0.000  0.000  0.000  0.000  0.000  0.000  0.000  0.000  0.000  0.000  0.000  0.001
   11  0.000  0.000  0.001  0.000  0.000  0.000  0.000  0.000  0.000  0.000  0.000  0.000  0.000  0.000  0.000  0.000  0.001
   12  0.000  0.000  0.001  0.000  0.000  0.000  0.000  0.000  0.000  0.000  0.000  0.000  0.000  0.000  0.000  0.000  0.001
   13  0.000  0.000  0.000  0.000  0.000  0.000  0.000  0.000  0.000  0.000  0.000  0.000  0.000  0.000  0.000  0.000  0.000
   14  0.000  0.000  0.000  0.000  0.000  0.000  0.000  0.000  0.000  0.000  0.000  0.000  0.000  0.000  0.000  0.000  0.000
   15  0.026  0.000  0.000  0.000  0.000  0.000  0.000  0.000  0.000  0.000  0.000  0.000  0.000  0.000  0.000  0.000  0.026
   16  0.026  0.000  0.000  0.000  0.000  0.000  0.000  0.000  0.000  0.000  0.000  0.000  0.000  0.000  0.000  0.000  0.026
   17  0.026  0.000  0.000  0.000  0.000  0.000  0.000  0.000  0.000  0.000  0.000  0.000  0.000  0.000  0.000  0.000  0.026
   18  0.026  0.000  0.000  0.000  0.000  0.000  0.000  0.000  0.000  0.000  0.000  0.000  0.000  0.000  0.000  0.000  0.026
   19  0.026  0.000  0.000  0.000  0.000  0.000  0.000  0.000  0.000  0.000  0.000  0.000  0.000  0.000  0.000  0.000  0.026
   20  0.026  0.000  0.000  0.000  0.000  0.000  0.000  0.000  0.000  0.000  0.000  0.000  0.000  0.000  0.000  0.000  0.026
   21  0.026  0.000  0.000  0.000  0.000  0.000  0.000  0.000  0.000  0.000  0.000  0.000  0.000  0.000  0.000  0.000  0.026
   22  0.026  0.000  0.000  0.000  0.000  0.000  0.000  0.000  0.000  0.000  0.000  0.000  0.000  0.000  0.000  0.000  0.026
tot    0.206  0.001  0.464  0.001  0.000  0.000  0.000  0.000  0.000  0.000  0.000  0.000  0.000  0.000  0.000  0.000  0.675
```

The filled states of r²SCAN, per eV and atom, summed from VASP's projections with a Gaussian of standard deviation 0.15 eV, and the two spectra in barns per eV and atom, are below. Rows with next to no filled states are left out.

| Binding energy (eV) | I s | I p | Hg s | Hg p | Hg d | Tl s | Tl p | Tl d | At 1.5 keV | At 6 keV |
| --- | --- | --- | --- | --- | --- | --- | --- | --- | --- | --- |
| -0.2 | 0.000 | 0.002 | 0.000 | 0.000 | 0.000 | 0.001 | 0.000 | 0.000 | 35.5 | 1.81 |
| 0.0 | 0.000 | 0.029 | 0.000 | 0.000 | 0.001 | 0.009 | 0.000 | 0.000 | 148 | 7.44 |
| 0.2 | 0.000 | 0.217 | 0.001 | 0.000 | 0.007 | 0.052 | 0.002 | 0.001 | 391 | 19.5 |
| 0.4 | 0.001 | 0.537 | 0.003 | 0.001 | 0.019 | 0.101 | 0.006 | 0.004 | 706 | 34.9 |
| 0.6 | 0.001 | 0.730 | 0.004 | 0.001 | 0.021 | 0.093 | 0.009 | 0.006 | 973 | 47.5 |
| 0.8 | 0.002 | 0.897 | 0.003 | 0.002 | 0.020 | 0.071 | 0.013 | 0.008 | 1140 | 55.2 |
| 1.0 | 0.002 | 0.990 | 0.003 | 0.003 | 0.018 | 0.052 | 0.019 | 0.010 | 1190 | 57.1 |
| 1.2 | 0.002 | 0.876 | 0.003 | 0.004 | 0.014 | 0.051 | 0.023 | 0.010 | 1070 | 51.7 |
| 1.4 | 0.002 | 0.613 | 0.002 | 0.003 | 0.010 | 0.049 | 0.022 | 0.007 | 847 | 41.1 |
| 1.6 | 0.002 | 0.421 | 0.001 | 0.003 | 0.008 | 0.038 | 0.019 | 0.005 | 623 | 30.4 |
| 1.8 | 0.002 | 0.279 | 0.001 | 0.003 | 0.005 | 0.027 | 0.015 | 0.003 | 493 | 24.2 |
| 2.0 | 0.003 | 0.332 | 0.001 | 0.005 | 0.006 | 0.026 | 0.019 | 0.003 | 485 | 23.8 |
| 2.2 | 0.004 | 0.414 | 0.001 | 0.009 | 0.008 | 0.020 | 0.025 | 0.004 | 526 | 25.8 |
| 2.4 | 0.004 | 0.435 | 0.001 | 0.009 | 0.009 | 0.016 | 0.028 | 0.003 | 511 | 24.9 |
| 2.6 | 0.003 | 0.299 | 0.001 | 0.006 | 0.007 | 0.009 | 0.020 | 0.002 | 411 | 20.1 |
| 2.8 | 0.002 | 0.182 | 0.001 | 0.007 | 0.003 | 0.005 | 0.008 | 0.001 | 296 | 14.5 |
| 3.0 | 0.003 | 0.179 | 0.003 | 0.012 | 0.001 | 0.003 | 0.003 | 0.001 | 206 | 10.2 |
| 3.2 | 0.001 | 0.084 | 0.001 | 0.006 | 0.001 | 0.001 | 0.001 | 0.000 | 120 | 5.95 |
| 3.4 | 0.000 | 0.009 | 0.000 | 0.001 | 0.000 | 0.000 | 0.000 | 0.000 | 47.8 | 2.38 |
| 3.8 | 0.000 | 0.001 | 0.001 | 0.000 | 0.000 | 0.004 | 0.000 | 0.000 | 48.1 | 2.99 |
| 4.0 | 0.001 | 0.018 | 0.013 | 0.000 | 0.006 | 0.048 | 0.000 | 0.000 | 144 | 9.02 |
| 4.2 | 0.007 | 0.061 | 0.044 | 0.000 | 0.019 | 0.155 | 0.001 | 0.001 | 288 | 18 |
| 4.4 | 0.015 | 0.097 | 0.059 | 0.000 | 0.027 | 0.236 | 0.002 | 0.001 | 402 | 25.4 |
| 4.6 | 0.021 | 0.102 | 0.047 | 0.000 | 0.023 | 0.275 | 0.002 | 0.001 | 427 | 27.2 |
| 4.8 | 0.013 | 0.064 | 0.018 | 0.000 | 0.013 | 0.212 | 0.001 | 0.001 | 398 | 25.8 |
| 5.0 | 0.011 | 0.070 | 0.004 | 0.000 | 0.018 | 0.313 | 0.001 | 0.001 | 377 | 24.6 |
| 5.2 | 0.009 | 0.067 | 0.002 | 0.000 | 0.020 | 0.310 | 0.001 | 0.001 | 311 | 20.3 |
| 5.4 | 0.002 | 0.019 | 0.000 | 0.000 | 0.006 | 0.085 | 0.000 | 0.000 | 175 | 11.3 |
| 5.6 | 0.000 | 0.001 | 0.000 | 0.000 | 0.001 | 0.006 | 0.000 | 0.000 | 90 | 4.97 |
| 5.8 | 0.000 | 0.000 | 0.000 | 0.000 | 0.003 | 0.000 | 0.000 | 0.000 | 229 | 8.96 |
| 6.0 | 0.000 | 0.001 | 0.000 | 0.000 | 0.097 | 0.000 | 0.000 | 0.000 | 836 | 31.6 |
| 6.2 | 0.002 | 0.006 | 0.000 | 0.000 | 0.657 | 0.003 | 0.000 | 0.000 | 1890 | 71.3 |
| 6.4 | 0.003 | 0.014 | 0.000 | 0.000 | 1.072 | 0.006 | 0.000 | 0.000 | 2690 | 102 |
| 6.6 | 0.003 | 0.021 | 0.000 | 0.000 | 0.987 | 0.006 | 0.000 | 0.000 | 2650 | 100 |
| 6.8 | 0.014 | 0.034 | 0.002 | 0.000 | 0.562 | 0.003 | 0.000 | 0.000 | 1930 | 73.6 |
| 7.0 | 0.016 | 0.034 | 0.003 | 0.000 | 0.308 | 0.001 | 0.000 | 0.000 | 1090 | 42 |
| 7.2 | 0.004 | 0.008 | 0.001 | 0.000 | 0.067 | 0.000 | 0.000 | 0.000 | 461 | 17.8 |
| 7.4 | 0.000 | 0.000 | 0.000 | 0.000 | 0.003 | 0.000 | 0.000 | 0.000 | 129 | 5 |
| 9.8 | 0.000 | 0.000 | 0.000 | 0.000 | 0.000 | 0.000 | 0.000 | 0.001 | 543 | 21.1 |
| 10.0 | 0.002 | 0.000 | 0.000 | 0.000 | 0.000 | 0.000 | 0.000 | 0.072 | 3120 | 122 |
| 10.2 | 0.033 | 0.000 | 0.000 | 0.000 | 0.000 | 0.000 | 0.000 | 1.623 | 9910 | 385 |
| 10.4 | 0.083 | 0.002 | 0.000 | 0.000 | 0.001 | 0.000 | 0.000 | 7.477 | 17300 | 674 |
| 10.6 | 0.041 | 0.002 | 0.000 | 0.000 | 0.001 | 0.000 | 0.000 | 6.762 | 16700 | 648 |
| 10.8 | 0.004 | 0.000 | 0.000 | 0.000 | 0.000 | 0.000 | 0.000 | 1.165 | 8810 | 342 |
| 11.0 | 0.000 | 0.000 | 0.000 | 0.000 | 0.000 | 0.000 | 0.000 | 0.038 | 2560 | 99.9 |
| 11.2 | 0.002 | 0.000 | 0.000 | 0.000 | 0.000 | 0.000 | 0.000 | 0.000 | 508 | 22.2 |
| 11.4 | 0.090 | 0.000 | 0.000 | 0.000 | 0.000 | 0.000 | 0.000 | 0.007 | 440 | 27.2 |
| 11.6 | 0.726 | 0.000 | 0.000 | 0.000 | 0.002 | 0.002 | 0.001 | 0.053 | 886 | 56.6 |
| 11.8 | 1.222 | 0.000 | 0.000 | 0.000 | 0.004 | 0.004 | 0.001 | 0.078 | 1080 | 69.6 |
| 12.0 | 0.454 | 0.000 | 0.000 | 0.000 | 0.002 | 0.002 | 0.001 | 0.024 | 793 | 51.2 |
| 12.2 | 0.158 | 0.000 | 0.000 | 0.001 | 0.000 | 0.000 | 0.000 | 0.003 | 476 | 31.3 |
| 12.4 | 0.361 | 0.001 | 0.001 | 0.003 | 0.002 | 0.001 | 0.000 | 0.005 | 421 | 28.1 |
| 12.6 | 0.410 | 0.002 | 0.005 | 0.002 | 0.009 | 0.001 | 0.000 | 0.004 | 432 | 28.8 |
| 12.8 | 0.299 | 0.001 | 0.006 | 0.000 | 0.011 | 0.001 | 0.000 | 0.002 | 332 | 22 |
| 13.0 | 0.068 | 0.000 | 0.001 | 0.000 | 0.003 | 0.000 | 0.000 | 0.001 | 166 | 11 |
| 13.2 | 0.003 | 0.000 | 0.000 | 0.000 | 0.000 | 0.000 | 0.000 | 0.000 | 50.2 | 3.31 |

The peaks at 1.5 keV are below. A peak's place in LAK is the energy that has the same share of the electrons above it.

| Phase | Binding energy (eV) | In LAK (eV) | Height (b/eV per atom) | Made of |
| --- | --- | --- | --- | --- |
| Tl4HgI6 | 1.0 ± <0.1 | 1.0 | 1190 | I p 87% |
| Tl4HgI6 | 4.6 ± <0.1 | 4.6 | 427 | Tl s 47%, I p 23%, Hg d 15% |
| Tl4HgI6 | 6.5 ± 0.1 | 6.6 | 2780 | Hg d 99% |
| Tl4HgI6 | 10.5 ± 0.1 | 10.6 | 18300 | Tl d 100% |
| Tl4HgI6 | 11.8 ± 0.1 | 11.7 | 1080 | I s 83%, Tl d 16% |

### MgTl4I6, a competing phase

In r²SCAN, on a 3×3×3 mesh, the highest filled level is at 1.8634 eV. The settings and the last cycles are below, and then, as a sample of VASP's projections, those of the highest filled band at the first k-point. The atoms are 2 Mg, 12 I, 8 Tl, in that order.

```
ENCUT = 500
ISMEAR = 0
SIGMA = 0.03
METAGGA = R2SCAN
LORBIT = 1
RWIGS = 1.41 1.39 1.45

       N       E                     dE             d eps       ncg     rms          rms(c)
DAV:   5    -0.747081794836E+03   -0.21655E-04   -0.25904E-04  2145   0.774E-02    0.286E-01
DAV:   6    -0.747081810218E+03   -0.15383E-04   -0.14668E-04  1740   0.537E-02
   1 F= -.74708181E+03 E0= -.74708181E+03  d E =-.175197E-78

band   104 # energy    1.86341752 # occ.  2.00000000
ion      s     py     pz     px    dxy    dyz    dz2    dxz  x2-y2  fy3x2   fxyz   fyz2    fz3   fxz2   fzx2    fx3    tot
    1  0.000  0.000  0.000  0.000  0.000  0.000  0.000  0.000  0.000  0.000  0.000  0.000  0.000  0.000  0.000  0.000  0.000
    2  0.000  0.000  0.000  0.000  0.000  0.000  0.000  0.000  0.000  0.000  0.000  0.000  0.000  0.000  0.000  0.000  0.000
    3  0.000  0.000  0.057  0.000  0.000  0.000  0.000  0.000  0.000  0.000  0.000  0.000  0.000  0.000  0.000  0.000  0.057
    4  0.000  0.000  0.057  0.000  0.000  0.000  0.000  0.000  0.000  0.000  0.000  0.000  0.000  0.000  0.000  0.000  0.057
    5  0.000  0.000  0.057  0.000  0.000  0.000  0.000  0.000  0.000  0.000  0.000  0.000  0.000  0.000  0.000  0.000  0.057
    6  0.000  0.000  0.057  0.000  0.000  0.000  0.000  0.000  0.000  0.000  0.000  0.000  0.000  0.000  0.000  0.000  0.057
    7  0.000  0.000  0.057  0.000  0.000  0.000  0.000  0.000  0.000  0.000  0.000  0.000  0.000  0.000  0.000  0.000  0.057
    8  0.000  0.000  0.057  0.000  0.000  0.000  0.000  0.000  0.000  0.000  0.000  0.000  0.000  0.000  0.000  0.000  0.057
    9  0.000  0.000  0.057  0.000  0.000  0.000  0.000  0.000  0.000  0.000  0.000  0.000  0.000  0.000  0.000  0.000  0.057
   10  0.000  0.000  0.057  0.000  0.000  0.000  0.000  0.000  0.000  0.000  0.000  0.000  0.000  0.000  0.000  0.000  0.057
   11  0.000  0.000  0.008  0.000  0.000  0.000  0.000  0.000  0.000  0.000  0.000  0.000  0.000  0.000  0.000  0.000  0.008
   12  0.000  0.000  0.008  0.000  0.000  0.000  0.000  0.000  0.000  0.000  0.000  0.000  0.000  0.000  0.000  0.000  0.008
   13  0.000  0.000  0.008  0.000  0.000  0.000  0.000  0.000  0.000  0.000  0.000  0.000  0.000  0.000  0.000  0.000  0.008
   14  0.000  0.000  0.008  0.000  0.000  0.000  0.000  0.000  0.000  0.000  0.000  0.000  0.000  0.000  0.000  0.000  0.008
   15  0.022  0.001  0.000  0.001  0.000  0.000  0.000  0.000  0.000  0.000  0.000  0.000  0.000  0.000  0.000  0.000  0.023
   16  0.022  0.001  0.000  0.001  0.000  0.000  0.000  0.000  0.000  0.000  0.000  0.000  0.000  0.000  0.000  0.000  0.023
   17  0.022  0.001  0.000  0.001  0.000  0.000  0.000  0.000  0.000  0.000  0.000  0.000  0.000  0.000  0.000  0.000  0.023
   18  0.022  0.001  0.000  0.001  0.000  0.000  0.000  0.000  0.000  0.000  0.000  0.000  0.000  0.000  0.000  0.000  0.023
   19  0.022  0.001  0.000  0.001  0.000  0.000  0.000  0.000  0.000  0.000  0.000  0.000  0.000  0.000  0.000  0.000  0.023
   20  0.022  0.001  0.000  0.001  0.000  0.000  0.000  0.000  0.000  0.000  0.000  0.000  0.000  0.000  0.000  0.000  0.023
   21  0.022  0.001  0.000  0.001  0.000  0.000  0.000  0.000  0.000  0.000  0.000  0.000  0.000  0.000  0.000  0.000  0.023
   22  0.022  0.001  0.000  0.001  0.000  0.000  0.000  0.000  0.000  0.000  0.000  0.000  0.000  0.000  0.000  0.000  0.023
tot    0.174  0.006  0.487  0.006  0.000  0.000  0.000  0.000  0.000  0.000  0.000  0.000  0.001  0.000  0.000  0.000  0.676
```

In LAK, on a 3×3×3 mesh, the highest filled level is at 2.0442 eV. The settings and the last cycles are below, and then, as a sample of VASP's projections, those of the highest filled band at the first k-point. The atoms are 2 Mg, 12 I, 8 Tl, in that order.

```
ENCUT = 500
ISMEAR = 0
SIGMA = 0.03
METAGGA = LAK
LORBIT = 1
RWIGS = 1.41 1.39 1.45

       N       E                     dE             d eps       ncg     rms          rms(c)
DAV:   6     0.828418094235E+03   -0.33192E-03   -0.83499E-04  1980   0.102E-01    0.344E-02
DAV:   7     0.828418091777E+03   -0.24580E-05   -0.32634E-05  1440   0.395E-02
   1 F= 0.82841809E+03 E0= 0.82841809E+03  d E =-.158688E-13

band   104 # energy    2.04421769 # occ.  2.00000000
ion      s     py     pz     px    dxy    dyz    dz2    dxz  x2-y2  fy3x2   fxyz   fyz2    fz3   fxz2   fzx2    fx3    tot
    1  0.000  0.000  0.000  0.000  0.000  0.000  0.000  0.000  0.000  0.000  0.000  0.000  0.000  0.000  0.000  0.000  0.001
    2  0.000  0.000  0.000  0.000  0.000  0.000  0.000  0.000  0.000  0.000  0.000  0.000  0.000  0.000  0.000  0.000  0.001
    3  0.000  0.000  0.057  0.000  0.000  0.000  0.000  0.000  0.000  0.000  0.000  0.000  0.000  0.000  0.000  0.000  0.057
    4  0.000  0.000  0.057  0.000  0.000  0.000  0.000  0.000  0.000  0.000  0.000  0.000  0.000  0.000  0.000  0.000  0.057
    5  0.000  0.000  0.057  0.000  0.000  0.000  0.000  0.000  0.000  0.000  0.000  0.000  0.000  0.000  0.000  0.000  0.057
    6  0.000  0.000  0.057  0.000  0.000  0.000  0.000  0.000  0.000  0.000  0.000  0.000  0.000  0.000  0.000  0.000  0.057
    7  0.000  0.000  0.057  0.000  0.000  0.000  0.000  0.000  0.000  0.000  0.000  0.000  0.000  0.000  0.000  0.000  0.057
    8  0.000  0.000  0.057  0.000  0.000  0.000  0.000  0.000  0.000  0.000  0.000  0.000  0.000  0.000  0.000  0.000  0.057
    9  0.000  0.000  0.057  0.000  0.000  0.000  0.000  0.000  0.000  0.000  0.000  0.000  0.000  0.000  0.000  0.000  0.057
   10  0.000  0.000  0.057  0.000  0.000  0.000  0.000  0.000  0.000  0.000  0.000  0.000  0.000  0.000  0.000  0.000  0.057
   11  0.000  0.000  0.008  0.000  0.000  0.000  0.000  0.000  0.000  0.000  0.000  0.000  0.000  0.000  0.000  0.000  0.008
   12  0.000  0.000  0.008  0.000  0.000  0.000  0.000  0.000  0.000  0.000  0.000  0.000  0.000  0.000  0.000  0.000  0.008
   13  0.000  0.000  0.008  0.000  0.000  0.000  0.000  0.000  0.000  0.000  0.000  0.000  0.000  0.000  0.000  0.000  0.008
   14  0.000  0.000  0.008  0.000  0.000  0.000  0.000  0.000  0.000  0.000  0.000  0.000  0.000  0.000  0.000  0.000  0.008
   15  0.021  0.001  0.000  0.001  0.000  0.000  0.000  0.000  0.000  0.000  0.000  0.000  0.000  0.000  0.000  0.000  0.023
   16  0.021  0.001  0.000  0.001  0.000  0.000  0.000  0.000  0.000  0.000  0.000  0.000  0.000  0.000  0.000  0.000  0.023
   17  0.021  0.001  0.000  0.001  0.000  0.000  0.000  0.000  0.000  0.000  0.000  0.000  0.000  0.000  0.000  0.000  0.023
   18  0.021  0.001  0.000  0.001  0.000  0.000  0.000  0.000  0.000  0.000  0.000  0.000  0.000  0.000  0.000  0.000  0.023
   19  0.021  0.001  0.000  0.001  0.000  0.000  0.000  0.000  0.000  0.000  0.000  0.000  0.000  0.000  0.000  0.000  0.023
   20  0.021  0.001  0.000  0.001  0.000  0.000  0.000  0.000  0.000  0.000  0.000  0.000  0.000  0.000  0.000  0.000  0.023
   21  0.021  0.001  0.000  0.001  0.000  0.000  0.000  0.000  0.000  0.000  0.000  0.000  0.000  0.000  0.000  0.000  0.023
   22  0.021  0.001  0.000  0.001  0.000  0.000  0.000  0.000  0.000  0.000  0.000  0.000  0.000  0.000  0.000  0.000  0.023
tot    0.171  0.005  0.487  0.005  0.000  0.000  0.000  0.000  0.000  0.000  0.000  0.000  0.001  0.000  0.000  0.000  0.672
```

The filled states of r²SCAN, per eV and atom, summed from VASP's projections with a Gaussian of standard deviation 0.15 eV, and the two spectra in barns per eV and atom, are below. Rows with next to no filled states are left out.

| Binding energy (eV) | Mg s | Mg p | Mg d | I s | I p | Tl s | Tl p | Tl d | At 1.5 keV | At 6 keV |
| --- | --- | --- | --- | --- | --- | --- | --- | --- | --- | --- |
| -0.2 | 0.000 | 0.000 | 0.000 | 0.000 | 0.003 | 0.001 | 0.000 | 0.000 | 34.7 | 1.81 |
| 0.0 | 0.000 | 0.000 | 0.000 | 0.000 | 0.031 | 0.010 | 0.001 | 0.000 | 145 | 7.48 |
| 0.2 | 0.000 | 0.000 | 0.000 | 0.000 | 0.214 | 0.058 | 0.003 | 0.002 | 399 | 20.2 |
| 0.4 | 0.001 | 0.001 | 0.002 | 0.001 | 0.602 | 0.116 | 0.008 | 0.005 | 743 | 37.1 |
| 0.6 | 0.001 | 0.004 | 0.005 | 0.001 | 0.906 | 0.093 | 0.012 | 0.009 | 1010 | 49.6 |
| 0.8 | 0.001 | 0.006 | 0.007 | 0.002 | 0.909 | 0.061 | 0.015 | 0.009 | 1100 | 53.7 |
| 1.0 | 0.002 | 0.007 | 0.007 | 0.002 | 0.868 | 0.058 | 0.018 | 0.009 | 1080 | 52.6 |
| 1.2 | 0.002 | 0.009 | 0.006 | 0.002 | 0.848 | 0.060 | 0.021 | 0.010 | 991 | 48.1 |
| 1.4 | 0.001 | 0.008 | 0.004 | 0.002 | 0.642 | 0.049 | 0.020 | 0.008 | 817 | 39.8 |
| 1.6 | 0.001 | 0.008 | 0.002 | 0.002 | 0.444 | 0.037 | 0.018 | 0.005 | 623 | 30.4 |
| 1.8 | 0.001 | 0.007 | 0.001 | 0.002 | 0.322 | 0.023 | 0.016 | 0.004 | 501 | 24.5 |
| 2.0 | 0.001 | 0.008 | 0.001 | 0.003 | 0.349 | 0.019 | 0.021 | 0.004 | 483 | 23.7 |
| 2.2 | 0.002 | 0.014 | 0.001 | 0.004 | 0.430 | 0.027 | 0.027 | 0.004 | 510 | 25 |
| 2.4 | 0.002 | 0.017 | 0.001 | 0.005 | 0.416 | 0.021 | 0.025 | 0.003 | 494 | 24.1 |
| 2.6 | 0.001 | 0.015 | 0.001 | 0.004 | 0.353 | 0.010 | 0.022 | 0.003 | 399 | 19.4 |
| 2.8 | 0.001 | 0.008 | 0.000 | 0.002 | 0.184 | 0.003 | 0.012 | 0.001 | 258 | 12.5 |
| 3.0 | 0.004 | 0.002 | 0.000 | 0.001 | 0.053 | 0.001 | 0.003 | 0.000 | 154 | 7.39 |
| 3.2 | 0.025 | 0.000 | 0.000 | 0.006 | 0.089 | 0.002 | 0.001 | 0.001 | 137 | 6.42 |
| 3.4 | 0.041 | 0.001 | 0.000 | 0.009 | 0.146 | 0.003 | 0.002 | 0.001 | 142 | 6.61 |
| 3.6 | 0.021 | 0.000 | 0.000 | 0.004 | 0.076 | 0.001 | 0.001 | 0.001 | 106 | 5.02 |
| 3.8 | 0.004 | 0.000 | 0.000 | 0.001 | 0.014 | 0.002 | 0.000 | 0.000 | 65.4 | 3.52 |
| 4.0 | 0.000 | 0.000 | 0.000 | 0.001 | 0.005 | 0.029 | 0.000 | 0.000 | 82.3 | 5.58 |
| 4.2 | 0.000 | 0.000 | 0.000 | 0.007 | 0.023 | 0.151 | 0.001 | 0.000 | 160 | 11.4 |
| 4.4 | 0.000 | 0.000 | 0.000 | 0.011 | 0.049 | 0.259 | 0.002 | 0.001 | 240 | 17 |
| 4.6 | 0.000 | 0.001 | 0.000 | 0.010 | 0.063 | 0.276 | 0.002 | 0.001 | 264 | 18.5 |
| 4.8 | 0.000 | 0.000 | 0.000 | 0.006 | 0.040 | 0.165 | 0.001 | 0.001 | 251 | 17.6 |
| 5.0 | 0.000 | 0.000 | 0.000 | 0.008 | 0.048 | 0.221 | 0.001 | 0.001 | 265 | 18.5 |
| 5.2 | 0.000 | 0.000 | 0.000 | 0.011 | 0.071 | 0.336 | 0.001 | 0.002 | 265 | 18.6 |
| 5.4 | 0.000 | 0.000 | 0.000 | 0.004 | 0.036 | 0.166 | 0.001 | 0.001 | 184 | 12.9 |
| 5.6 | 0.000 | 0.000 | 0.000 | 0.000 | 0.005 | 0.022 | 0.000 | 0.000 | 77.9 | 5.46 |
| 5.8 | 0.000 | 0.000 | 0.000 | 0.000 | 0.000 | 0.001 | 0.000 | 0.000 | 19.3 | 1.35 |
| 9.8 | 0.000 | 0.000 | 0.000 | 0.000 | 0.000 | 0.000 | 0.000 | 0.002 | 847 | 33 |
| 10.0 | 0.000 | 0.000 | 0.000 | 0.006 | 0.000 | 0.000 | 0.000 | 0.174 | 4220 | 164 |
| 10.2 | 0.000 | 0.000 | 0.000 | 0.054 | 0.001 | 0.000 | 0.000 | 2.619 | 11700 | 454 |
| 10.4 | 0.000 | 0.000 | 0.000 | 0.096 | 0.003 | 0.000 | 0.000 | 8.208 | 17900 | 696 |
| 10.6 | 0.000 | 0.000 | 0.000 | 0.033 | 0.002 | 0.000 | 0.000 | 5.352 | 15200 | 592 |
| 10.8 | 0.000 | 0.000 | 0.000 | 0.002 | 0.000 | 0.000 | 0.000 | 0.728 | 7200 | 280 |
| 11.0 | 0.000 | 0.000 | 0.000 | 0.000 | 0.000 | 0.000 | 0.000 | 0.021 | 1900 | 74.3 |
| 11.2 | 0.000 | 0.000 | 0.000 | 0.004 | 0.000 | 0.000 | 0.000 | 0.000 | 391 | 18.1 |
| 11.4 | 0.000 | 0.000 | 0.000 | 0.110 | 0.000 | 0.000 | 0.000 | 0.010 | 475 | 29.7 |
| 11.6 | 0.000 | 0.002 | 0.001 | 0.763 | 0.000 | 0.001 | 0.001 | 0.059 | 1020 | 65.6 |
| 11.8 | 0.001 | 0.004 | 0.002 | 1.446 | 0.001 | 0.003 | 0.002 | 0.091 | 1380 | 89.1 |
| 12.0 | 0.003 | 0.003 | 0.000 | 0.948 | 0.001 | 0.004 | 0.001 | 0.040 | 1160 | 75.8 |
| 12.2 | 0.004 | 0.001 | 0.000 | 0.401 | 0.001 | 0.004 | 0.001 | 0.007 | 652 | 43.1 |
| 12.4 | 0.001 | 0.000 | 0.000 | 0.114 | 0.000 | 0.002 | 0.000 | 0.001 | 261 | 17.5 |
| 12.6 | 0.000 | 0.000 | 0.000 | 0.010 | 0.000 | 0.000 | 0.000 | 0.000 | 74.7 | 5.07 |

The peaks at 1.5 keV are below. A peak's place in LAK is the energy that has the same share of the electrons above it.

| Phase | Binding energy (eV) | In LAK (eV) | Height (b/eV per atom) | Made of |
| --- | --- | --- | --- | --- |
| MgTl4I6 | 0.8 ± <0.1 | 0.8 | 1100 | I p 91% |
| MgTl4I6 | 5.1 ± <0.1 | 5.1 | 273 | Tl s 73%, I p 22% |
| MgTl4I6 | 10.4 ± 0.1 | 10.5 | 17900 | Tl d 100% |
| MgTl4I6 | 11.8 ± <0.1 | 11.8 | 1380 | I s 85%, Tl d 15% |

### RbMgI3, a competing phase

In r²SCAN, on a 6×3×2 mesh, the highest filled level is at 1.7467 eV. The settings and the last cycles are below, and then, as a sample of VASP's projections, those of the highest filled band at the first k-point. The atoms are 4 Mg, 4 Rb, 12 I, in that order.

```
ENCUT = 500
ISMEAR = 0
SIGMA = 0.03
METAGGA = R2SCAN
LORBIT = 1
RWIGS = 1.41 1.45 1.39

       N       E                     dE             d eps       ncg     rms          rms(c)
DAV:   7    -0.404429709626E+03    0.89472E-04   -0.30215E-04  4080   0.490E-02    0.906E-02
DAV:   8    -0.404429706142E+03    0.34840E-05   -0.29080E-05  2580   0.165E-02
   1 F= -.40442971E+03 E0= -.40442971E+03  d E =-.198177E-15

band    64 # energy    1.74669808 # occ.  2.00000000
ion      s     py     pz     px    dxy    dyz    dz2    dxz  x2-y2  fy3x2   fxyz   fyz2    fz3   fxz2   fzx2    fx3    tot
    1  0.000  0.001  0.000  0.000  0.000  0.000  0.000  0.000  0.000  0.000  0.000  0.000  0.000  0.000  0.000  0.000  0.001
    2  0.000  0.001  0.000  0.000  0.000  0.000  0.000  0.000  0.000  0.000  0.000  0.000  0.000  0.000  0.000  0.000  0.001
    3  0.000  0.001  0.000  0.000  0.000  0.000  0.000  0.000  0.000  0.000  0.000  0.000  0.000  0.000  0.000  0.000  0.001
    4  0.000  0.001  0.000  0.000  0.000  0.000  0.000  0.000  0.000  0.000  0.000  0.000  0.000  0.000  0.000  0.000  0.001
    5 -0.000  0.001  0.000  0.000  0.000  0.000  0.000  0.000  0.000  0.000  0.000  0.000  0.000  0.000  0.000  0.000  0.001
    6 -0.000  0.001  0.000  0.000  0.000  0.000  0.000  0.000  0.000  0.000  0.000  0.000  0.000  0.000  0.000  0.000  0.001
    7 -0.000  0.001  0.000  0.000  0.000  0.000  0.000  0.000  0.000  0.000  0.000  0.000  0.000  0.000  0.000  0.000  0.001
    8 -0.000  0.001  0.000  0.000  0.000  0.000  0.000  0.000  0.000  0.000  0.000  0.000  0.000  0.000  0.000  0.000  0.001
    9  0.000  0.119  0.000  0.000  0.000  0.000  0.000  0.000  0.000  0.000  0.000  0.000  0.000  0.000  0.000  0.000  0.119
   10  0.000  0.010  0.000  0.000  0.000  0.000  0.000  0.000  0.000  0.000  0.000  0.000  0.000  0.000  0.000  0.000  0.011
   11  0.000  0.026  0.000  0.000  0.000  0.000  0.000  0.000  0.000  0.000  0.000  0.000  0.000  0.000  0.000  0.000  0.026
   12  0.000  0.026  0.000  0.000  0.000  0.000  0.000  0.000  0.000  0.000  0.000  0.000  0.000  0.000  0.000  0.000  0.026
   13  0.000  0.010  0.000  0.000  0.000  0.000  0.000  0.000  0.000  0.000  0.000  0.000  0.000  0.000  0.000  0.000  0.011
   14  0.000  0.026  0.000  0.000  0.000  0.000  0.000  0.000  0.000  0.000  0.000  0.000  0.000  0.000  0.000  0.000  0.026
   15  0.000  0.119  0.000  0.000  0.000  0.000  0.000  0.000  0.000  0.000  0.000  0.000  0.000  0.000  0.000  0.000  0.119
   16  0.000  0.026  0.000  0.000  0.000  0.000  0.000  0.000  0.000  0.000  0.000  0.000  0.000  0.000  0.000  0.000  0.026
   17  0.000  0.010  0.000  0.000  0.000  0.000  0.000  0.000  0.000  0.000  0.000  0.000  0.000  0.000  0.000  0.000  0.011
   18  0.000  0.119  0.000  0.000  0.000  0.000  0.000  0.000  0.000  0.000  0.000  0.000  0.000  0.000  0.000  0.000  0.119
   19  0.000  0.010  0.000  0.000  0.000  0.000  0.000  0.000  0.000  0.000  0.000  0.000  0.000  0.000  0.000  0.000  0.011
   20  0.000  0.119  0.000  0.000  0.000  0.000  0.000  0.000  0.000  0.000  0.000  0.000  0.000  0.000  0.000  0.000  0.119
tot   -0.000  0.632  0.000  0.000  0.001  0.001  0.000  0.000  0.000  0.001  0.001  0.001  0.000  0.000  0.000  0.000  0.637
```

In LAK, on a 6×3×2 mesh, the highest filled level is at 1.8786 eV. The settings and the last cycles are below, and then, as a sample of VASP's projections, those of the highest filled band at the first k-point. The atoms are 4 Mg, 4 Rb, 12 I, in that order.

```
ENCUT = 500
ISMEAR = 0
SIGMA = 0.03
METAGGA = LAK
LORBIT = 1
RWIGS = 1.41 1.45 1.39

       N       E                     dE             d eps       ncg     rms          rms(c)
DAV:  10     0.442816901418E+03   -0.82904E-04   -0.24133E-04  3840   0.501E-02    0.373E-01
DAV:  11     0.442816911626E+03    0.10208E-04   -0.38329E-05  3045   0.215E-02
   1 F= 0.44281691E+03 E0= 0.44281691E+03  d E =-.457624E-14

band    64 # energy    1.87860718 # occ.  2.00000000
ion      s     py     pz     px    dxy    dyz    dz2    dxz  x2-y2  fy3x2   fxyz   fyz2    fz3   fxz2   fzx2    fx3    tot
    1  0.000  0.001  0.000  0.000  0.000  0.000  0.000  0.000  0.000  0.000  0.000  0.000  0.000  0.000  0.000  0.000  0.001
    2  0.000  0.001  0.000  0.000  0.000  0.000  0.000  0.000  0.000  0.000  0.000  0.000  0.000  0.000  0.000  0.000  0.001
    3  0.000  0.001  0.000  0.000  0.000  0.000  0.000  0.000  0.000  0.000  0.000  0.000  0.000  0.000  0.000  0.000  0.001
    4  0.000  0.001  0.000  0.000  0.000  0.000  0.000  0.000  0.000  0.000  0.000  0.000  0.000  0.000  0.000  0.000  0.001
    5  0.000  0.001  0.000  0.000  0.000  0.000  0.000  0.000  0.000  0.000  0.000  0.000  0.000  0.000  0.000  0.000  0.001
    6  0.000  0.001  0.000  0.000  0.000  0.000  0.000  0.000  0.000  0.000  0.000  0.000  0.000  0.000  0.000  0.000  0.001
    7  0.000  0.001  0.000  0.000  0.000  0.000  0.000  0.000  0.000  0.000  0.000  0.000  0.000  0.000  0.000  0.000  0.001
    8  0.000  0.001  0.000  0.000  0.000  0.000  0.000  0.000  0.000  0.000  0.000  0.000  0.000  0.000  0.000  0.000  0.001
    9  0.000  0.119  0.000  0.000  0.000  0.000  0.000  0.000  0.000  0.000  0.000  0.000  0.000  0.000  0.000  0.000  0.119
   10  0.000  0.010  0.000  0.000  0.000  0.000  0.000  0.000  0.000  0.000  0.000  0.000  0.000  0.000  0.000  0.000  0.010
   11  0.000  0.026  0.000  0.000  0.000  0.000  0.000  0.000  0.000  0.000  0.000  0.000  0.000  0.000  0.000  0.000  0.026
   12  0.000  0.026  0.000  0.000  0.000  0.000  0.000  0.000  0.000  0.000  0.000  0.000  0.000  0.000  0.000  0.000  0.026
   13  0.000  0.010  0.000  0.000  0.000  0.000  0.000  0.000  0.000  0.000  0.000  0.000  0.000  0.000  0.000  0.000  0.010
   14  0.000  0.026  0.000  0.000  0.000  0.000  0.000  0.000  0.000  0.000  0.000  0.000  0.000  0.000  0.000  0.000  0.026
   15  0.000  0.119  0.000  0.000  0.000  0.000  0.000  0.000  0.000  0.000  0.000  0.000  0.000  0.000  0.000  0.000  0.119
   16  0.000  0.026  0.000  0.000  0.000  0.000  0.000  0.000  0.000  0.000  0.000  0.000  0.000  0.000  0.000  0.000  0.026
   17  0.000  0.010  0.000  0.000  0.000  0.000  0.000  0.000  0.000  0.000  0.000  0.000  0.000  0.000  0.000  0.000  0.010
   18  0.000  0.119  0.000  0.000  0.000  0.000  0.000  0.000  0.000  0.000  0.000  0.000  0.000  0.000  0.000  0.000  0.119
   19  0.000  0.010  0.000  0.000  0.000  0.000  0.000  0.000  0.000  0.000  0.000  0.000  0.000  0.000  0.000  0.000  0.010
   20  0.000  0.119  0.000  0.000  0.000  0.000  0.000  0.000  0.000  0.000  0.000  0.000  0.000  0.000  0.000  0.000  0.119
tot    0.000  0.627  0.000  0.000  0.001  0.001  0.000  0.000  0.000  0.001  0.001  0.001  0.000  0.000  0.000  0.000  0.632
```

The filled states of r²SCAN, per eV and atom, summed from VASP's projections with a Gaussian of standard deviation 0.15 eV, and the two spectra in barns per eV and atom, are below. Rows with next to no filled states are left out.

| Binding energy (eV) | Mg s | Mg p | Mg d | Rb s | Rb p | Rb d | I s | I p | At 1.5 keV | At 6 keV |
| --- | --- | --- | --- | --- | --- | --- | --- | --- | --- | --- |
| -0.4 | 0.000 | 0.000 | 0.000 | 0.000 | 0.000 | 0.000 | 0.000 | 0.001 | 17.6 | 0.823 |
| -0.2 | 0.000 | 0.000 | 0.000 | 0.000 | 0.000 | 0.000 | 0.000 | 0.019 | 77.5 | 3.63 |
| 0.0 | 0.000 | 0.001 | 0.001 | 0.000 | 0.000 | 0.000 | 0.000 | 0.140 | 224 | 10.5 |
| 0.2 | 0.000 | 0.003 | 0.002 | 0.000 | 0.001 | 0.001 | 0.000 | 0.371 | 468 | 21.9 |
| 0.4 | 0.001 | 0.005 | 0.006 | 0.000 | 0.003 | 0.002 | 0.001 | 0.665 | 770 | 36 |
| 0.6 | 0.001 | 0.009 | 0.013 | 0.000 | 0.005 | 0.004 | 0.002 | 0.971 | 1040 | 48.5 |
| 0.8 | 0.002 | 0.012 | 0.016 | 0.001 | 0.008 | 0.005 | 0.002 | 1.109 | 1160 | 54.3 |
| 1.0 | 0.002 | 0.014 | 0.014 | 0.001 | 0.009 | 0.004 | 0.002 | 0.996 | 1090 | 51 |
| 1.2 | 0.002 | 0.015 | 0.011 | 0.001 | 0.007 | 0.002 | 0.002 | 0.734 | 916 | 42.7 |
| 1.4 | 0.003 | 0.018 | 0.007 | 0.001 | 0.006 | 0.002 | 0.003 | 0.598 | 762 | 35.5 |
| 1.6 | 0.003 | 0.023 | 0.005 | 0.002 | 0.006 | 0.001 | 0.004 | 0.575 | 663 | 30.9 |
| 1.8 | 0.003 | 0.023 | 0.004 | 0.001 | 0.005 | 0.001 | 0.003 | 0.478 | 577 | 26.9 |
| 2.0 | 0.004 | 0.022 | 0.003 | 0.001 | 0.004 | 0.001 | 0.003 | 0.403 | 499 | 23.2 |
| 2.2 | 0.004 | 0.023 | 0.003 | 0.001 | 0.003 | 0.001 | 0.003 | 0.370 | 435 | 20.3 |
| 2.4 | 0.004 | 0.022 | 0.002 | 0.001 | 0.003 | 0.001 | 0.003 | 0.311 | 380 | 17.7 |
| 2.6 | 0.004 | 0.022 | 0.001 | 0.000 | 0.002 | 0.000 | 0.003 | 0.265 | 341 | 15.9 |
| 2.8 | 0.005 | 0.025 | 0.001 | 0.000 | 0.002 | 0.000 | 0.004 | 0.280 | 320 | 14.9 |
| 3.0 | 0.021 | 0.013 | 0.001 | 0.000 | 0.002 | 0.000 | 0.008 | 0.221 | 312 | 14.5 |
| 3.2 | 0.057 | 0.004 | 0.001 | 0.000 | 0.001 | 0.000 | 0.014 | 0.252 | 315 | 14.6 |
| 3.4 | 0.074 | 0.001 | 0.001 | 0.000 | 0.001 | 0.000 | 0.011 | 0.263 | 285 | 13.1 |
| 3.6 | 0.044 | 0.000 | 0.001 | 0.000 | 0.001 | 0.000 | 0.005 | 0.146 | 192 | 8.75 |
| 3.8 | 0.009 | 0.000 | 0.000 | 0.000 | 0.000 | 0.000 | 0.001 | 0.031 | 86 | 3.91 |
| 4.0 | 0.001 | 0.000 | 0.000 | 0.000 | 0.000 | 0.000 | 0.000 | 0.002 | 24.2 | 1.1 |
| 9.4 | 0.000 | 0.000 | 0.000 | 0.000 | 0.001 | 0.000 | 0.000 | 0.000 | 106 | 3.24 |
| 9.6 | 0.000 | 0.000 | 0.000 | 0.000 | 0.052 | 0.000 | 0.003 | 0.000 | 526 | 16 |
| 9.8 | 0.000 | 0.000 | 0.000 | 0.000 | 0.744 | 0.000 | 0.028 | 0.001 | 1460 | 44.5 |
| 10.0 | 0.000 | 0.000 | 0.000 | 0.000 | 2.385 | 0.000 | 0.065 | 0.003 | 2280 | 68.9 |
| 10.2 | 0.000 | 0.000 | 0.000 | 0.000 | 1.653 | 0.000 | 0.036 | 0.002 | 1980 | 59.7 |
| 10.4 | 0.000 | 0.000 | 0.000 | 0.000 | 0.247 | 0.000 | 0.005 | 0.000 | 958 | 28.9 |
| 10.6 | 0.000 | 0.000 | 0.000 | 0.000 | 0.008 | 0.000 | 0.000 | 0.000 | 267 | 8.31 |
| 10.8 | 0.000 | 0.000 | 0.000 | 0.000 | 0.000 | 0.000 | 0.001 | 0.000 | 96.2 | 5 |
| 11.0 | 0.000 | 0.000 | 0.000 | 0.000 | 0.002 | 0.000 | 0.055 | 0.000 | 243 | 16.1 |
| 11.2 | 0.001 | 0.002 | 0.001 | 0.000 | 0.022 | 0.000 | 0.464 | 0.000 | 592 | 39.7 |
| 11.4 | 0.002 | 0.004 | 0.002 | 0.000 | 0.044 | 0.000 | 0.941 | 0.000 | 933 | 62.7 |
| 11.6 | 0.002 | 0.004 | 0.002 | 0.000 | 0.029 | 0.000 | 0.937 | 0.001 | 1050 | 71.1 |
| 11.8 | 0.003 | 0.005 | 0.002 | 0.000 | 0.017 | 0.000 | 0.901 | 0.001 | 935 | 63.5 |
| 12.0 | 0.004 | 0.003 | 0.001 | 0.000 | 0.008 | 0.000 | 0.530 | 0.001 | 667 | 45.5 |
| 12.2 | 0.005 | 0.001 | 0.000 | 0.000 | 0.002 | 0.000 | 0.276 | 0.001 | 392 | 26.8 |
| 12.4 | 0.003 | 0.000 | 0.000 | 0.000 | 0.001 | 0.000 | 0.145 | 0.000 | 196 | 13.4 |
| 12.6 | 0.001 | 0.000 | 0.000 | 0.000 | 0.000 | 0.000 | 0.023 | 0.000 | 75.4 | 5.16 |
| 12.8 | 0.000 | 0.000 | 0.000 | 0.000 | 0.000 | 0.000 | 0.001 | 0.000 | 19 | 1.3 |
| 26.0 | 0.000 | 0.000 | 0.000 | 0.002 | 0.000 | 0.000 | 0.000 | 0.000 | 111 | 6.89 |
| 26.2 | 0.000 | 0.000 | 0.000 | 0.082 | 0.000 | 0.000 | 0.000 | 0.000 | 423 | 26.3 |
| 26.4 | 0.000 | 0.000 | 0.000 | 0.661 | 0.000 | 0.000 | 0.000 | 0.000 | 871 | 54.1 |
| 26.6 | 0.000 | 0.000 | 0.000 | 0.898 | 0.000 | 0.000 | 0.000 | 0.000 | 969 | 60.1 |
| 26.8 | 0.000 | 0.000 | 0.000 | 0.206 | 0.000 | 0.000 | 0.000 | 0.000 | 582 | 36.1 |
| 27.0 | 0.000 | 0.000 | 0.000 | 0.008 | 0.000 | 0.000 | 0.000 | 0.000 | 189 | 11.7 |

The peaks at 1.5 keV are below. A peak's place in LAK is the energy that has the same share of the electrons above it.

| Phase | Binding energy (eV) | In LAK (eV) | Height (b/eV per atom) | Made of |
| --- | --- | --- | --- | --- |
| RbMgI3 | 0.8 ± <0.1 | 0.8 | 1160 | I p 98% |
| RbMgI3 | 10.1 ± 0.1 | 10.2 | 2280 | Rb p 98% |
| RbMgI3 | 11.6 ± <0.1 | 11.6 | 1050 | I s 96% |
| RbMgI3 | 26.5 ± 0.1 | 26.6 | 992 | Rb s 100% |

### MgI2, a competing phase

In r²SCAN, on a 8×8×4 mesh, the highest filled level is at 1.9522 eV. The settings and the last cycles are below, and then, as a sample of VASP's projections, those of the highest filled band at the first k-point. The atoms are 1 Mg, 2 I, in that order.

```
ENCUT = 500
ISMEAR = 0
SIGMA = 0.03
METAGGA = R2SCAN
LORBIT = 1
RWIGS = 1.41 1.39

       N       E                     dE             d eps       ncg     rms          rms(c)
DAV:   6    -0.569271368168E+02    0.11647E-04   -0.45324E-05  1296   0.429E-02    0.219E-02
DAV:   7    -0.569271384014E+02   -0.15845E-05   -0.70943E-06  1432   0.155E-02
   1 F= -.56927138E+02 E0= -.56927138E+02  d E =-.104722E-14

band     8 # energy    1.95221270 # occ.  2.00000000
ion      s     py     pz     px    dxy    dyz    dz2    dxz  x2-y2    tot
    1  0.000  0.000  0.018  0.000  0.000  0.000  0.000  0.000  0.000  0.018
    2  0.001  0.000  0.322  0.000  0.000  0.000  0.000  0.000  0.000  0.323
    3  0.001  0.000  0.322  0.000  0.000  0.000  0.000  0.000  0.000  0.323
tot    0.002  0.000  0.662  0.000  0.000  0.000  0.000  0.000  0.000  0.664
```

In LAK, on a 8×8×4 mesh, the highest filled level is at 2.1027 eV. The settings and the last cycles are below, and then, as a sample of VASP's projections, those of the highest filled band at the first k-point. The atoms are 1 Mg, 2 I, in that order.

```
ENCUT = 500
ISMEAR = 0
SIGMA = 0.03
METAGGA = LAK
LORBIT = 1
RWIGS = 1.41 1.39

       N       E                     dE             d eps       ncg     rms          rms(c)
DAV:   7     0.630018191035E+02   -0.10444E-04   -0.20620E-05  1392   0.339E-02    0.108E-02
DAV:   8     0.630018189633E+02   -0.14019E-06   -0.12604E-06   752   0.930E-03
   1 F= 0.63001819E+02 E0= 0.63001819E+02  d E =-.672656E-12

band     8 # energy    2.10268738 # occ.  2.00000000
ion      s     py     pz     px    dxy    dyz    dz2    dxz  x2-y2    tot
    1  0.000  0.000  0.019  0.000  0.000  0.000  0.000  0.000  0.000  0.019
    2  0.001  0.000  0.319  0.000  0.000  0.000  0.000  0.000  0.000  0.320
    3  0.001  0.000  0.319  0.000  0.000  0.000  0.000  0.000  0.000  0.320
tot    0.002  0.000  0.656  0.000  0.000  0.000  0.000  0.000  0.000  0.659
```

The filled states of r²SCAN, per eV and atom, summed from VASP's projections with a Gaussian of standard deviation 0.15 eV, and the two spectra in barns per eV and atom, are below. Rows with next to no filled states are left out.

| Binding energy (eV) | Mg s | Mg p | Mg d | I s | I p | I d | At 1.5 keV | At 6 keV |
| --- | --- | --- | --- | --- | --- | --- | --- | --- |
| -0.4 | 0.000 | 0.000 | 0.000 | 0.000 | 0.001 | 0.000 | 21.1 | 0.988 |
| -0.2 | 0.000 | 0.001 | 0.000 | 0.000 | 0.022 | 0.000 | 95.4 | 4.48 |
| 0.0 | 0.000 | 0.004 | 0.002 | 0.000 | 0.166 | 0.000 | 287 | 13.5 |
| 0.2 | 0.000 | 0.010 | 0.009 | 0.001 | 0.485 | 0.001 | 618 | 29 |
| 0.4 | 0.001 | 0.015 | 0.023 | 0.002 | 0.941 | 0.002 | 995 | 46.7 |
| 0.6 | 0.003 | 0.019 | 0.035 | 0.004 | 1.257 | 0.003 | 1210 | 57 |
| 0.8 | 0.003 | 0.024 | 0.028 | 0.004 | 1.076 | 0.004 | 1160 | 54.4 |
| 1.0 | 0.003 | 0.028 | 0.016 | 0.003 | 0.751 | 0.004 | 958 | 45 |
| 1.2 | 0.004 | 0.036 | 0.010 | 0.003 | 0.655 | 0.004 | 801 | 37.6 |
| 1.4 | 0.004 | 0.040 | 0.007 | 0.004 | 0.605 | 0.004 | 725 | 34 |
| 1.6 | 0.006 | 0.043 | 0.006 | 0.005 | 0.602 | 0.004 | 671 | 31.5 |
| 1.8 | 0.006 | 0.042 | 0.005 | 0.004 | 0.536 | 0.004 | 584 | 27.3 |
| 2.0 | 0.004 | 0.031 | 0.004 | 0.003 | 0.373 | 0.003 | 459 | 21.5 |
| 2.2 | 0.005 | 0.023 | 0.003 | 0.003 | 0.259 | 0.002 | 363 | 17 |
| 2.4 | 0.006 | 0.023 | 0.003 | 0.004 | 0.251 | 0.002 | 350 | 16.4 |
| 2.6 | 0.012 | 0.032 | 0.003 | 0.008 | 0.340 | 0.002 | 412 | 19.3 |
| 2.8 | 0.027 | 0.037 | 0.003 | 0.015 | 0.418 | 0.002 | 492 | 23.1 |
| 3.0 | 0.066 | 0.027 | 0.003 | 0.025 | 0.452 | 0.003 | 537 | 25.1 |
| 3.2 | 0.099 | 0.012 | 0.003 | 0.024 | 0.424 | 0.003 | 511 | 23.7 |
| 3.4 | 0.096 | 0.003 | 0.003 | 0.012 | 0.335 | 0.003 | 406 | 18.7 |
| 3.6 | 0.055 | 0.001 | 0.002 | 0.005 | 0.185 | 0.002 | 252 | 11.5 |
| 3.8 | 0.013 | 0.000 | 0.000 | 0.001 | 0.044 | 0.000 | 111 | 5.07 |
| 4.0 | 0.001 | 0.000 | 0.000 | 0.000 | 0.004 | 0.000 | 32.6 | 1.48 |
| 11.0 | 0.000 | 0.000 | 0.000 | 0.006 | 0.000 | 0.000 | 134 | 9.24 |
| 11.2 | 0.000 | 0.001 | 0.001 | 0.173 | 0.000 | 0.000 | 492 | 34 |
| 11.4 | 0.002 | 0.007 | 0.006 | 1.043 | 0.002 | 0.000 | 1050 | 72.8 |
| 11.6 | 0.004 | 0.014 | 0.007 | 1.626 | 0.003 | 0.000 | 1370 | 94.8 |
| 11.8 | 0.006 | 0.011 | 0.002 | 1.040 | 0.003 | 0.000 | 1170 | 80.9 |
| 12.0 | 0.009 | 0.004 | 0.000 | 0.518 | 0.002 | 0.000 | 747 | 51.4 |
| 12.2 | 0.009 | 0.002 | 0.000 | 0.311 | 0.002 | 0.000 | 411 | 28.2 |
| 12.4 | 0.004 | 0.000 | 0.000 | 0.131 | 0.001 | 0.000 | 198 | 13.6 |
| 12.6 | 0.001 | 0.000 | 0.000 | 0.021 | 0.000 | 0.000 | 72.5 | 4.97 |
| 12.8 | 0.000 | 0.000 | 0.000 | 0.001 | 0.000 | 0.000 | 17.6 | 1.2 |

The peaks at 1.5 keV are below. A peak's place in LAK is the energy that has the same share of the electrons above it.

| Phase | Binding energy (eV) | In LAK (eV) | Height (b/eV per atom) | Made of |
| --- | --- | --- | --- | --- |
| MgI2 | 0.7 ± <0.1 | 0.7 | 1220 | I p 99% |
| MgI2 | 3.0 ± <0.1 | 3.0 | 537 | I p 90% |
| MgI2 | 11.6 ± <0.1 | 11.6 | 1370 | I s 100% |

### Hg, a competing phase

In r²SCAN, on a 13×13×5 mesh, the Fermi level is at 5.3314 eV. The settings and the last cycles are below, and then, as a sample of VASP's projections, those of the highest filled band at the first k-point. The atoms are 3 Hg, in that order.

```
ENCUT = 500
ISMEAR = 0
SIGMA = 0.1
METAGGA = R2SCAN
LORBIT = 1
RWIGS = 1.32

       N       E                     dE             d eps       ncg     rms          rms(c)
DAV:   6    -0.147796684713E+03   -0.53511E-05   -0.90058E-06 30824   0.329E-02    0.135E-02
DAV:   7    -0.147796686566E+03   -0.18529E-05   -0.23504E-06 24093   0.151E-02
   1 F= -.14779669E+03 E0= -.14779437E+03  d E =-.464199E-02

band    30 # energy   -0.44792206 # occ.  2.00000000
ion      s     py     pz     px    dxy    dyz    dz2    dxz  x2-y2  fy3x2   fxyz   fyz2    fz3   fxz2   fzx2    fx3    tot
    1  0.132  0.000  0.003  0.000  0.001  0.005  0.146  0.010  0.000  0.000  0.000  0.000  0.000  0.000  0.000  0.000  0.297
    2  0.079  0.000  0.016  0.000  0.000  0.004  0.085  0.006  0.000  0.000  0.000  0.000  0.000  0.000  0.000  0.000  0.191
    3  0.007  0.000  0.033  0.001  0.000  0.001  0.007  0.000  0.000  0.000  0.000  0.000  0.000  0.000  0.000  0.000  0.049
tot    0.218  0.001  0.051  0.001  0.001  0.009  0.239  0.016  0.000  0.000  0.000  0.000  0.000  0.000  0.000  0.000  0.537
```

In LAK, on a 13×13×5 mesh, the Fermi level is at 5.8370 eV. The settings and the last cycles are below, and then, as a sample of VASP's projections, those of the highest filled band at the first k-point. The atoms are 3 Hg, in that order.

```
ENCUT = 500
ISMEAR = 0
SIGMA = 0.1
METAGGA = LAK
LORBIT = 1
RWIGS = 1.32

       N       E                     dE             d eps       ncg     rms          rms(c)
DAV:   8     0.174957622886E+03   -0.86109E-05   -0.19126E-06 25549   0.121E-02    0.104E-02
DAV:   9     0.174957621742E+03   -0.11438E-05   -0.92123E-07 21679   0.102E-02
   1 F= 0.17495762E+03 E0= 0.17495967E+03  d E =-.408921E-02

band    30 # energy   -0.01728525 # occ.  2.00000000
ion      s     py     pz     px    dxy    dyz    dz2    dxz  x2-y2  fy3x2   fxyz   fyz2    fz3   fxz2   fzx2    fx3    tot
    1  0.146  0.000  0.003  0.000  0.000  0.005  0.134  0.009  0.000  0.000  0.000  0.000  0.000  0.000  0.000  0.000  0.297
    2  0.087  0.000  0.015  0.000  0.000  0.003  0.079  0.005  0.000  0.000  0.000  0.000  0.000  0.000  0.000  0.000  0.190
    3  0.008  0.000  0.031  0.001  0.000  0.000  0.007  0.000  0.000  0.000  0.000  0.000  0.000  0.000  0.000  0.000  0.047
tot    0.240  0.000  0.048  0.001  0.001  0.008  0.221  0.015  0.000  0.000  0.000  0.000  0.000  0.000  0.000  0.000  0.535
```

The filled states of r²SCAN, per eV and atom, summed from VASP's projections with a Gaussian of standard deviation 0.15 eV, and the two spectra in barns per eV and atom, are below. Rows with next to no filled states are left out.

| Binding energy (eV) | Hg s | Hg p | Hg d | At 1.5 keV | At 6 keV |
| --- | --- | --- | --- | --- | --- |
| -0.4 | 0.001 | 0.000 | 0.000 | 10.5 | 0.649 |
| -0.2 | 0.007 | 0.005 | 0.002 | 34.9 | 2.17 |
| 0.0 | 0.026 | 0.019 | 0.008 | 76.6 | 4.78 |
| 0.2 | 0.054 | 0.031 | 0.015 | 119 | 7.42 |
| 0.4 | 0.064 | 0.031 | 0.017 | 144 | 8.98 |
| 0.6 | 0.061 | 0.029 | 0.018 | 159 | 9.81 |
| 0.8 | 0.076 | 0.028 | 0.021 | 176 | 10.8 |
| 1.0 | 0.087 | 0.031 | 0.024 | 195 | 12 |
| 1.2 | 0.097 | 0.031 | 0.027 | 209 | 12.8 |
| 1.4 | 0.098 | 0.027 | 0.028 | 214 | 12.9 |
| 1.6 | 0.093 | 0.020 | 0.030 | 219 | 13 |
| 1.8 | 0.101 | 0.017 | 0.034 | 236 | 13.8 |
| 2.0 | 0.119 | 0.020 | 0.041 | 265 | 15.2 |
| 2.2 | 0.119 | 0.018 | 0.049 | 297 | 16.7 |
| 2.4 | 0.127 | 0.019 | 0.059 | 329 | 18.2 |
| 2.6 | 0.139 | 0.021 | 0.069 | 346 | 18.9 |
| 2.8 | 0.125 | 0.020 | 0.062 | 329 | 17.9 |
| 3.0 | 0.101 | 0.017 | 0.052 | 294 | 16 |
| 3.2 | 0.085 | 0.016 | 0.046 | 277 | 14.9 |
| 3.4 | 0.096 | 0.019 | 0.056 | 289 | 15.3 |
| 3.6 | 0.101 | 0.020 | 0.064 | 300 | 15.8 |
| 3.8 | 0.092 | 0.018 | 0.061 | 286 | 15 |
| 4.0 | 0.080 | 0.015 | 0.048 | 251 | 13.2 |
| 4.2 | 0.066 | 0.013 | 0.040 | 219 | 11.5 |
| 4.4 | 0.057 | 0.011 | 0.038 | 212 | 11 |
| 4.6 | 0.064 | 0.012 | 0.046 | 238 | 12.1 |
| 4.8 | 0.078 | 0.014 | 0.065 | 276 | 13.8 |
| 5.0 | 0.080 | 0.014 | 0.073 | 288 | 14.2 |
| 5.2 | 0.060 | 0.010 | 0.060 | 274 | 13.1 |
| 5.4 | 0.041 | 0.006 | 0.044 | 343 | 15.3 |
| 5.6 | 0.049 | 0.007 | 0.113 | 695 | 28.5 |
| 5.8 | 0.055 | 0.008 | 0.385 | 1480 | 58 |
| 6.0 | 0.055 | 0.009 | 0.767 | 2800 | 108 |
| 6.2 | 0.052 | 0.010 | 1.221 | 5170 | 197 |
| 6.4 | 0.045 | 0.010 | 2.587 | 9190 | 349 |
| 6.6 | 0.042 | 0.011 | 4.982 | 13700 | 517 |
| 6.8 | 0.042 | 0.015 | 5.839 | 15800 | 599 |
| 7.0 | 0.048 | 0.019 | 4.888 | 14700 | 558 |
| 7.2 | 0.062 | 0.022 | 3.653 | 12200 | 464 |
| 7.4 | 0.063 | 0.020 | 2.887 | 10600 | 404 |
| 7.6 | 0.067 | 0.021 | 3.290 | 10800 | 409 |
| 7.8 | 0.086 | 0.021 | 3.960 | 11400 | 434 |
| 8.0 | 0.114 | 0.015 | 3.747 | 10800 | 414 |
| 8.2 | 0.142 | 0.009 | 2.953 | 8560 | 328 |
| 8.4 | 0.119 | 0.004 | 1.518 | 5300 | 204 |
| 8.6 | 0.072 | 0.001 | 0.460 | 2440 | 95.1 |
| 8.8 | 0.035 | 0.000 | 0.065 | 805 | 32 |
| 9.0 | 0.013 | 0.000 | 0.005 | 187 | 7.83 |
| 9.2 | 0.002 | 0.000 | 0.000 | 32.1 | 1.47 |

The peaks at 1.5 keV are below. A peak's place in LAK is the energy that has the same share of the electrons above it.

| Phase | Binding energy (eV) | In LAK (eV) | Height (b/eV per atom) | Made of |
| --- | --- | --- | --- | --- |
| Hg | 2.6 ± 0.1 | 2.7 | 346 | Hg d 56%, Hg s 37% |
| Hg | 6.8 ± 0.3 | 7.1 | 15800 | Hg d 100% |
| Hg | 7.8 ± 0.2 | 8.0 | 11400 | Hg d 99% |

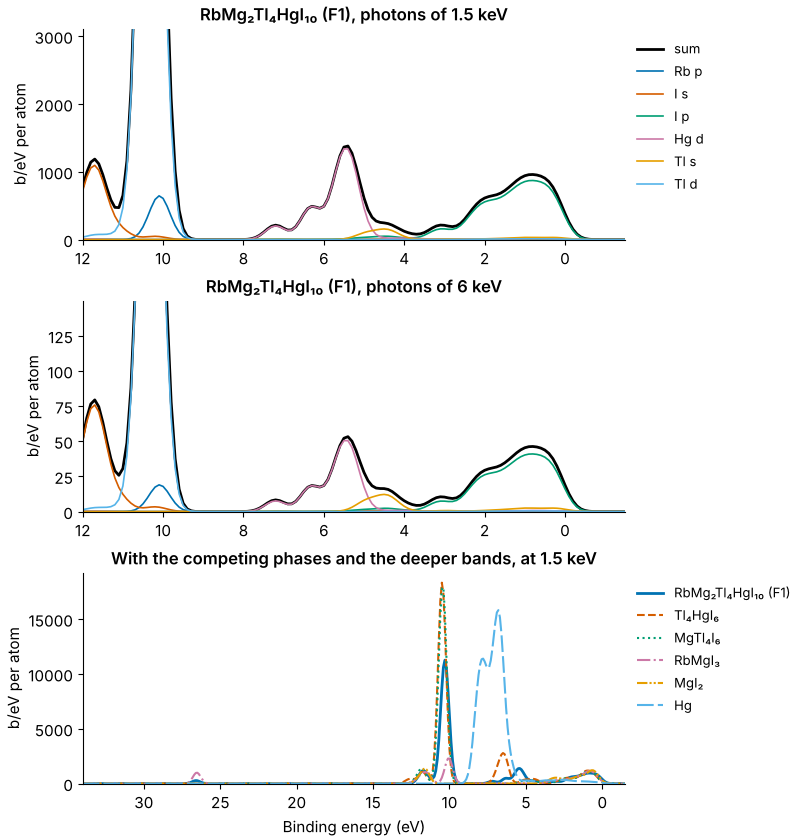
The valence photoemission of RbMg2Tl4HgI10 (F1) in r²SCAN without spin–orbit coupling, by orbital at two photon energies, and beside its competing phases. Each crystal's energies are counted from its own valence top, or Fermi level if it has no gap, and lines are drawn 0.6 eV wide. The first two panels are scaled to the upper band, so a deeper peak may run off them.


Each is the whole time from the start to the converged result. Like runs can differ several times over from one machine to another.

```
```

## X-ray absorption at the K edges of RbMg2Tl4HgI10, polymorph F1

At a K edge an X-ray lifts a 1s electron into the empty states that have p character at the same atom. The edge's place follows the atom's charge, and its shape the neighbours' arrangement, so it is a fingerprint of the site that needs no long-range order. An electron-loss spectrum at small angles has the same shape.

The hole pulls those states down, so it is put in. For each absorbing site a supercell is converged in r²SCAN at a cutoff of 450 eV, with the atoms held and one electron taken from that atom's 1s shell. With that density held, many more bands are found on a mesh at least as fine, and VASP sums the dipole transitions into the imaginary permittivity ε₂. It prints that multiplied by the factor CH_AMPLIFICATION, and the cross-section is σ = ωε₂V/c, with V the supercell's volume.

A transition's energy is the cost of making the hole, plus the empty level's own energy, which in a metal is counted from the Fermi level. That holds a constant of the absorber's PAW file, so only differences between crystals have meaning. The absorbing atom can have a fuller PAW file than the others, with its hole or without, so one supercell's energy and count of electrons can differ from one absorbing element to the next. The holes are made on sites that are picked to differ in the ground state's core levels and in neighbours, and each stands for the sites that are most like it in both. Quadrupole transitions, spin–orbit coupling, vibrations, multiplets and the hole's lifetime are left out.

Orderings of polymorph F1: F1-1, P2, 36 atoms, standing for orderings with 72% of the polymorph's weight at 300 K; F1-2, P1, 36 atoms, standing for orderings with 27% of the polymorph's weight at 300 K. Taken as metals: Hg. Within 0.1 Å F1-2 has the symmetry P2, so small splittings between sites which that makes alike may be left over from the relaxation.

For reference, Tl4HgI6, MgTl4I6, RbMgI3, MgI2 and Hg are relaxed in the same way and put through the same calculation. They made up the lowest mixture of competing phases at 0 K in the learned potential of the structure search. DFT may favour another mixture, so a sample that split could hold other phases, with other spectra.

### RbMg2Tl4HgI10, polymorph F1, ordering F1-1

Within 0.02 Å its space group is P2, and its cell of 36 atoms has these vectors in Å, which fix x, y and z: a₁ = (10.5151, -0.0308, -0.0001); a₂ = (2.5294, 10.2237, -0.0009); a₃ = (0.0001, 0.0022, 13.0566). Each atom's number in VASP's tables for this cell (a supercell has its own), its site and its fractional coordinates are:

(This output is printed above, under “NMR shieldings of RbMg2Tl4HgI10, polymorph F1”.)

(This table is printed above, under “NMR shieldings of RbMg2Tl4HgI10, polymorph F1”.)

Its holes are made in a supercell of 72 atoms, in which a hole's images lie at least 13.0 Å away. The electron leaves the cell, whose charge a uniform background cancels.

With this electronic permittivity, from r²SCAN for independent particles, the images' energy is 0.293 eV.

```
  frequency dependent      REAL DIELECTRIC FUNCTION (independent particle, no local field effects) density-density
     E(ev)        X           Y           Z
  ------------------------------------------------
    0.000000    5.065339    4.979930    4.840492
```

Only the diagonal is shown and used.

A hole in Mg1's 1s shell, on a 2×2×2 mesh. The settings with the hole are below, and then the last cycles without it and with it.

```
ENCUT = 450
LREAL = Auto
NBANDS = 225
ISMEAR = 0
SIGMA = 0.03
NELECT = 428.0
METAGGA = R2SCAN
ICORELEVEL = 2
CLNT = 1
CLN = 1
CLL = 0
CLZ = 1

       N       E                     dE             d eps       ncg     rms          rms(c)
DAV:  12    -0.220359687117E+04   -0.88560E-04   -0.26613E-03  3960   0.797E-02    0.807E-02
DAV:  13    -0.220359689091E+04   -0.19732E-04   -0.19398E-04  2700   0.338E-02
   1 F= -.22035969E+04 E0= -.22035969E+04  d E =-.677183E-47
the core state eigenenergies are
   1-  1s  -1275.4210

       N       E                     dE             d eps       ncg     rms          rms(c)
DAV:  15    -0.253523090472E+04    0.23740E-03   -0.13224E-03  3930   0.628E-02    0.297E-01
DAV:  16    -0.253523090753E+04   -0.28091E-05   -0.10106E-04  2520   0.236E-02
   1 F= -.25352309E+04 E0= -.25352309E+04  d E =-.135967E-25
```

The transitions use 1800 bands on a 2×2×2 mesh, and are amplified 60000 times. These are VASP's rows round the strongest, with the energy in eV on its own scale and ε₂ along xx, yy and zz, cut of the off-diagonal columns, which aren't used:

```
   1277.389107818402      0.060296192568      0.033455942400      0.096864546711
   1277.421496081673      0.126786015994      0.063174943917      0.167680021389
   1277.453884344943      0.322788996612      0.124444965027      0.320484430593
   1277.486272608213      0.496724437409      0.212268972587      0.429896700033
   1277.518660871484      0.449063249818      0.421744313832      0.433489007470
   1277.551049134754      0.357554146618      0.709930279710      0.437015958753
   1277.583437398024      0.323405697725      0.759697500902      0.423705921289
   1277.615825661295      0.314502031097      0.570893190736      0.384657877016
   1277.648213924565      0.315853255157      0.367841660903      0.407152564298
   1277.680602187836      0.274286104823      0.247081618981      0.475503281339
   1277.712990451106      0.200299907163      0.214489129003      0.446666452956
   1277.745378714376      0.138389718462      0.193274042034      0.325235648310
   1277.777766977647      0.123407204103      0.147532016726      0.272793663070
```

In the strongest row the mean of xx, yy and zz is 0.502, so before any further broadening σ = 1277.6 eV × (0.502/60000) × 2809 Å³/(ħc = 1973.3 eV Å) = 1.52 Mb, as 1 Å² is 100 Mb. The table's scale differs from the bands' by a constant, and on theirs that row is at 4.95 eV.

With the PAW file's arbitrary constant, the hole changes the energy by (-2535.231) − (-2203.597) = -331.634 eV, and the lowest empty level is at 3.369 eV. So on the scale with that constant, which isn't the photon's energy, the transitions begin at -328.265 eV. This site stands for Mg1, Mg2.

A hole in Rb2's 1s shell, on a 2×2×2 mesh. The settings with the hole are below, and then the last cycles without it and with it.

```
ENCUT = 450
LREAL = Auto
NBANDS = 222
ISMEAR = 0
SIGMA = 0.03
NELECT = 422.0
METAGGA = R2SCAN
ICORELEVEL = 2
CLNT = 2
CLN = 1
CLL = 0
CLZ = 1

       N       E                     dE             d eps       ncg     rms          rms(c)
DAV:   7    -0.219171723866E+04   -0.98369E-04   -0.22863E-03  4260   0.754E-02    0.238E-01
DAV:   8    -0.219171726122E+04   -0.22553E-04   -0.18302E-04  2685   0.296E-02
   1 F= -.21917173E+04 E0= -.21917173E+04  d E =-.472557E-12
the core state eigenenergies are
   9-  1s -15107.1855  2s  -2029.2479  2p  -1802.9379  3s   -303.1022  3p   -229.2368
       3d   -106.6572

       N       E                     dE             d eps       ncg     rms          rms(c)
DAV:  23    -0.192193904512E+04   -0.82409E-04   -0.31434E-04  3225   0.335E-02    0.111E+00
DAV:  24    -0.192193906866E+04   -0.23532E-04   -0.13059E-04  2160   0.216E-02
   1 F= -.19219391E+04 E0= -.19219391E+04  d E =-.750493E-14
```

The transitions use 1800 bands on a 2×2×2 mesh, and are amplified 9e+06 times. These are VASP's rows round the strongest, with the energy in eV on its own scale and ε₂ along xx, yy and zz, cut of the off-diagonal columns, which aren't used:

```
  15040.838607628713      0.259830146751      0.166627977567      0.195248750095
  15040.863333618578      0.224970674345      0.190064260070      0.204168154539
  15040.888059608440      0.172412909391      0.197021861245      0.255463560270
  15040.912785598304      0.148957175816      0.186870153996      0.319748567071
  15040.937511588167      0.153995607235      0.176272165654      0.384128428043
  15040.962237578031      0.167353117641      0.176759542110      0.449346984357
  15040.986963567893      0.167454158691      0.178380592882      0.474340868089
  15041.011689557758      0.144755069663      0.175326671964      0.437098158207
  15041.036415547622      0.112361884320      0.185615392086      0.375318453831
  15041.061141537484      0.093704022788      0.211760414093      0.309146722031
  15041.085867527348      0.108244949377      0.218253836056      0.240208052716
  15041.110593517211      0.151472018677      0.194794540697      0.200445530569
  15041.135319507075      0.183717428278      0.177525975309      0.213823618531
```

In the strongest row the mean of xx, yy and zz is 0.273, so before any further broadening σ = 15041.0 eV × (0.273/9e+06) × 2809 Å³/(ħc = 1973.3 eV Å) = 0.065 Mb, as 1 Å² is 100 Mb. The table's scale differs from the bands' by a constant, and on theirs that row is at 7.70 eV.

With the PAW file's arbitrary constant, the hole changes the energy by (-1921.939) − (-2191.717) = 269.778 eV, and the lowest empty level is at 3.776 eV. So on the scale with that constant, which isn't the photon's energy, the transitions begin at 273.554 eV. This site stands for Rb1, Rb2.

A hole in I1's 1s shell, on a 2×2×2 mesh. The settings with the hole are below, and then the last cycles without it and with it.

```
ENCUT = 450
LREAL = Auto
NBANDS = 221
ISMEAR = 0
SIGMA = 0.03
METAGGA = R2SCAN
ICORELEVEL = 2
CLNT = 3
CLN = 1
CLL = 0
CLZ = 1
NELECT = 420.0

       N       E                     dE             d eps       ncg     rms          rms(c)
DAV:   6    -0.218945054351E+04    0.32561E-03   -0.16425E-03  4080   0.619E-02    0.142E-01
DAV:   7    -0.218945055722E+04   -0.13711E-04   -0.62177E-04  3915   0.362E-02
   1 F= -.21894506E+04 E0= -.21894506E+04  d E =-.197200E-16
the core state eigenenergies are
  13-  1s -33095.9251  2s  -5134.2483  2p  -4613.8991  3s  -1041.7654  3p   -871.9573
       3d   -617.8745  4s   -181.6640  4p   -127.8863  4d    -48.8288

       N       E                     dE             d eps       ncg     rms          rms(c)
DAV:  15    -0.160242474588E+04    0.11870E-03   -0.47262E-04  3885   0.444E-02    0.191E-01
DAV:  16    -0.160242479411E+04   -0.48224E-04   -0.51658E-04  4305   0.374E-02
   1 F= -.16024248E+04 E0= -.16024248E+04  d E =-.130403E-19
```

The transitions use 1800 bands on a 2×2×2 mesh, and are amplified 4e+07 times. These are VASP's rows round the strongest, with the energy in eV on its own scale and ε₂ along xx, yy and zz, cut of the off-diagonal columns, which aren't used:

```
  32981.601291495135      0.123440955653      0.105899874520      0.084724741907
  32981.625948732988      0.121434820035      0.104655619228      0.072482745699
  32981.650605970834      0.119386330016      0.103739879476      0.068982602260
  32981.675263208686      0.127307128288      0.107536276378      0.068292045395
  32981.699920446532      0.147556385899      0.122947524809      0.065653059367
  32981.724577684385      0.169994823060      0.144703672133      0.064080601226
  32981.749234922238      0.180756538517      0.153181340196      0.064339420501
  32981.773892160083      0.170617681709      0.141129172641      0.062086966020
  32981.798549397936      0.144397226498      0.127559157539      0.052745400750
  32981.823206635789      0.123286286030      0.129086221460      0.040630392542
  32981.847863873634      0.117360068569      0.131624849542      0.037183460687
  32981.872521111487      0.117209015733      0.118560454679      0.046251405464
  32981.897178349340      0.113154052205      0.099319901315      0.058921433650
```

In the strongest row the mean of xx, yy and zz is 0.133, so before any further broadening σ = 32981.7 eV × (0.133/4e+07) × 2809 Å³/(ħc = 1973.3 eV Å) = 0.0156 Mb, as 1 Å² is 100 Mb. The table's scale differs from the bands' by a constant, and on theirs that row is at 5.26 eV.

With the PAW file's arbitrary constant, the hole changes the energy by (-1602.425) − (-2189.451) = 587.026 eV, and the lowest empty level is at 3.569 eV. So on the scale with that constant, which isn't the photon's energy, the transitions begin at 590.594 eV. This site stands for I1.

A hole in I2's 1s shell, on a 2×2×2 mesh. The settings with the hole are below, and then the last cycles without it and with it.

```
ENCUT = 450
LREAL = Auto
NBANDS = 221
ISMEAR = 0
SIGMA = 0.03
METAGGA = R2SCAN
ICORELEVEL = 2
CLNT = 3
CLN = 1
CLL = 0
CLZ = 1
NELECT = 420.0

       N       E                     dE             d eps       ncg     rms          rms(c)
DAV:   6    -0.218945028623E+04    0.31999E-03   -0.16189E-03  4065   0.618E-02    0.144E-01
DAV:   7    -0.218945029785E+04   -0.11621E-04   -0.63491E-04  3930   0.367E-02
   1 F= -.21894503E+04 E0= -.21894503E+04  d E =-.304157E-17
the core state eigenenergies are
  13-  1s -33095.9361  2s  -5134.2624  2p  -4613.9128  3s  -1041.7834  3p   -871.9753
       3d   -617.8922  4s   -181.6881  4p   -127.9109  4d    -48.8553

       N       E                     dE             d eps       ncg     rms          rms(c)
DAV:  17    -0.160233646769E+04   -0.22721E-03   -0.23070E-03  3960   0.717E-02    0.158E-01
DAV:  18    -0.160233648100E+04   -0.13312E-04   -0.41276E-05  2160   0.153E-02
   1 F= -.16023365E+04 E0= -.16023365E+04  d E =-.735895E-16
```

The transitions use 1800 bands on a 2×2×2 mesh, and are amplified 4e+07 times. These are VASP's rows round the strongest, with the energy in eV on its own scale and ε₂ along xx, yy and zz, cut of the off-diagonal columns, which aren't used:

```
  32983.098659125077      0.034777926311      0.291710378550      0.042118965692
  32983.123317600803      0.027868320760      0.307499524301      0.039031970916
  32983.147976076529      0.021218677354      0.304784795275      0.041115002522
  32983.172634552255      0.019263981691      0.288066070293      0.047229575690
  32983.197293027981      0.023360704795      0.290418350174      0.054326370173
  32983.221951503714      0.031334715298      0.325627392701      0.062136737472
  32983.246609979440      0.036532526279      0.330631950037      0.066323345762
  32983.271268455166      0.036251022643      0.255804456864      0.065562756105
  32983.295926930892      0.036389384993      0.154241016296      0.070779806719
  32983.320585406618      0.040134105663      0.103106977623      0.088747370383
  32983.345243882351      0.044130734854      0.105528968046      0.105691746738
  32983.369902358078      0.046769152151      0.114813101198      0.101388980954
  32983.394560833804      0.049277752805      0.105036325711      0.080204058580
```

In the strongest row the mean of xx, yy and zz is 0.144, so before any further broadening σ = 32983.2 eV × (0.144/4e+07) × 2809 Å³/(ħc = 1973.3 eV Å) = 0.017 Mb, as 1 Å² is 100 Mb. The table's scale differs from the bands' by a constant, and on theirs that row is at 6.76 eV.

With the PAW file's arbitrary constant, the hole changes the energy by (-1602.336) − (-2189.450) = 587.114 eV, and the lowest empty level is at 3.657 eV. So on the scale with that constant, which isn't the photon's energy, the transitions begin at 590.771 eV. This site stands for I2, I3.

A hole in I4's 1s shell, on a 2×2×2 mesh. The settings with the hole are below, and then the last cycles without it and with it.

```
ENCUT = 450
LREAL = Auto
NBANDS = 221
ISMEAR = 0
SIGMA = 0.03
METAGGA = R2SCAN
ICORELEVEL = 2
CLNT = 3
CLN = 1
CLL = 0
CLZ = 1
NELECT = 420.0

       N       E                     dE             d eps       ncg     rms          rms(c)
DAV:   6    -0.218945083289E+04    0.31538E-03   -0.16607E-03  4065   0.625E-02    0.140E-01
DAV:   7    -0.218945084340E+04   -0.10507E-04   -0.61956E-04  3885   0.362E-02
   1 F= -.21894508E+04 E0= -.21894508E+04  d E =-.128302E-16
the core state eigenenergies are
  13-  1s -33096.1167  2s  -5134.4444  2p  -4614.0946  3s  -1041.9675  3p   -872.1594
       3d   -618.0761  4s   -181.8758  4p   -128.0990  4d    -49.0445

       N       E                     dE             d eps       ncg     rms          rms(c)
DAV:  14    -0.160216542023E+04    0.12153E-03   -0.11934E-03  4125   0.537E-02    0.427E-01
DAV:  15    -0.160216536816E+04    0.52065E-04   -0.13404E-04  2475   0.281E-02
   1 F= -.16021654E+04 E0= -.16021654E+04  d E =-.112517E-12
```

The transitions use 1800 bands on a 2×2×2 mesh, and are amplified 4e+07 times. These are VASP's rows round the strongest, with the energy in eV on its own scale and ε₂ along xx, yy and zz, cut of the off-diagonal columns, which aren't used:

```
  32982.976385106464      0.068051495058      0.091532774345      0.065607716000
  32983.001044878023      0.086508706777      0.106220177992      0.083679680541
  32983.025704649590      0.109873486742      0.116337960665      0.109486601740
  32983.050364421149      0.133645664117      0.124521603325      0.146708441496
  32983.075024192716      0.156989707055      0.135470429319      0.194410036450
  32983.099683964276      0.174325822800      0.153537749245      0.243439580979
  32983.124343735843      0.170487606291      0.167248401246      0.270028899756
  32983.149003507402      0.143752632016      0.156193514009      0.250415221167
  32983.173663278969      0.113570225924      0.119853257822      0.196061977827
  32983.198323050528      0.090780962838      0.078446708481      0.143875289812
  32983.222982822088      0.071016959436      0.048642710125      0.119411212327
  32983.247642593655      0.059163371462      0.035198356451      0.125642071096
  32983.272302365214      0.064201293462      0.037220059287      0.142278537600
```

In the strongest row the mean of xx, yy and zz is 0.203, so before any further broadening σ = 32983.1 eV × (0.203/4e+07) × 2809 Å³/(ħc = 1973.3 eV Å) = 0.0238 Mb, as 1 Å² is 100 Mb. The table's scale differs from the bands' by a constant, and on theirs that row is at 6.64 eV.

With the PAW file's arbitrary constant, the hole changes the energy by (-1602.165) − (-2189.451) = 587.285 eV, and the lowest empty level is at 3.715 eV. So on the scale with that constant, which isn't the photon's energy, the transitions begin at 591.001 eV. This site stands for I4, I9.

A hole in I5's 1s shell, on a 2×2×2 mesh. The settings with the hole are below, and then the last cycles without it and with it.

```
ENCUT = 450
LREAL = Auto
NBANDS = 221
ISMEAR = 0
SIGMA = 0.03
METAGGA = R2SCAN
ICORELEVEL = 2
CLNT = 3
CLN = 1
CLL = 0
CLZ = 1
NELECT = 420.0

       N       E                     dE             d eps       ncg     rms          rms(c)
DAV:   6    -0.218944951823E+04    0.32328E-03   -0.18711E-03  4140   0.667E-02    0.130E-01
DAV:   7    -0.218944955499E+04   -0.36759E-04   -0.54793E-04  3900   0.336E-02
   1 F= -.21894496E+04 E0= -.21894496E+04  d E =-.879332E-17
the core state eigenenergies are
  13-  1s -33095.4178  2s  -5133.7385  2p  -4613.3897  3s  -1041.2504  3p   -871.4424
       3d   -617.3602  4s   -181.1401  4p   -127.3613  4d    -48.3011

       N       E                     dE             d eps       ncg     rms          rms(c)
DAV:  29    -0.160309895864E+04    0.37906E-03   -0.15403E-03  4635   0.898E-02    0.299E-01
DAV:  30    -0.160309901471E+04   -0.56069E-04   -0.60552E-04  3840   0.394E-02
   1 F= -.16030990E+04 E0= -.16030990E+04  d E =-.769678E-21
```

The transitions use 1800 bands on a 2×2×2 mesh, and are amplified 4e+07 times. These are VASP's rows round the strongest, with the energy in eV on its own scale and ε₂ along xx, yy and zz, cut of the off-diagonal columns, which aren't used:

```
  32982.052620218179      0.083763725297      0.123022299784      0.212211487088
  32982.077270887705      0.104148740899      0.141417449395      0.171882051406
  32982.101921557231      0.097911727732      0.128674252605      0.140746261055
  32982.126572226756      0.077269132856      0.109515758461      0.140463294700
  32982.151222896282      0.065935609841      0.113955554353      0.179564187050
  32982.175873565808      0.068160116252      0.134650963269      0.221772064780
  32982.200524235333      0.074510026651      0.149064807693      0.216990162413
  32982.225174904859      0.077436516685      0.148876818129      0.180015816983
  32982.249825574385      0.074060942467      0.136308490948      0.161546469160
  32982.274476243911      0.065780371863      0.115084989844      0.160614735005
  32982.299126913436      0.056917389881      0.091395163351      0.151115930391
  32982.323777582962      0.052290451420      0.074636624196      0.147565503984
  32982.348428252481      0.053505730989      0.069806185751      0.167806185456
```

In the strongest row the mean of xx, yy and zz is 0.147, so before any further broadening σ = 32982.2 eV × (0.147/4e+07) × 2809 Å³/(ħc = 1973.3 eV Å) = 0.0172 Mb, as 1 Å² is 100 Mb. The table's scale differs from the bands' by a constant, and on theirs that row is at 5.71 eV.

With the PAW file's arbitrary constant, the hole changes the energy by (-1603.099) − (-2189.450) = 586.351 eV, and the lowest empty level is at 3.718 eV. So on the scale with that constant, which isn't the photon's energy, the transitions begin at 590.069 eV. This site stands for I5.

A hole in I6's 1s shell, on a 2×2×2 mesh. The settings with the hole are below, and then the last cycles without it and with it.

```
ENCUT = 450
LREAL = Auto
NBANDS = 221
ISMEAR = 0
SIGMA = 0.03
METAGGA = R2SCAN
ICORELEVEL = 2
CLNT = 3
CLN = 1
CLL = 0
CLZ = 1
NELECT = 420.0

       N       E                     dE             d eps       ncg     rms          rms(c)
DAV:   6    -0.218945141066E+04    0.32594E-03   -0.16447E-03  4035   0.623E-02    0.143E-01
DAV:   7    -0.218945142464E+04   -0.13982E-04   -0.64143E-04  3945   0.368E-02
   1 F= -.21894514E+04 E0= -.21894514E+04  d E =-.320596E-17
the core state eigenenergies are
  13-  1s -33096.1831  2s  -5134.5004  2p  -4614.1519  3s  -1042.0123  3p   -872.2042
       3d   -618.1217  4s   -181.9034  4p   -128.1248  4d    -49.0634

       N       E                     dE             d eps       ncg     rms          rms(c)
DAV:   4    -0.160248926742E+04   -0.67686E-06   -0.12285E-06  2160   0.297E-03    0.180E-02
DAV:   5    -0.160248926438E+04    0.30435E-05   -0.36912E-06  2160   0.528E-03
   1 F= -.16024893E+04 E0= -.16024893E+04  d E =-.443822E-22
```

The transitions use 1800 bands on a 2×2×2 mesh, and are amplified 4e+07 times. These are VASP's rows round the strongest, with the energy in eV on its own scale and ε₂ along xx, yy and zz, cut of the off-diagonal columns, which aren't used:

```
  32979.403901573460      0.046576239351      0.026140006096      0.000007102373
  32979.428555106140      0.151423977166      0.085016844001      0.000022962878
  32979.453208638821      0.319460832144      0.179553372065      0.000047721052
  32979.477862171501      0.485284297843      0.273419756799      0.000070248774
  32979.502515704182      0.648584904405      0.366659965691      0.000091303519
  32979.527169236870      0.867267279551      0.491225567335      0.000125118445
  32979.551822769550      1.033784164830      0.585773127729      0.000158298386
  32979.576476302231      0.934176991676      0.529546688688      0.000150766509
  32979.601129834911      0.585390471311      0.332121004218      0.000097758676
  32979.625783367599      0.243094360588      0.138075750561      0.000041385697
  32979.650436900280      0.065170927595      0.037059487991      0.000011205810
  32979.675090432960      0.011101584438      0.006319516794      0.000001917821
  32979.699743965641      0.001189827584      0.000677896519      0.000000205925
```

In the strongest row the mean of xx, yy and zz is 0.54, so before any further broadening σ = 32979.6 eV × (0.54/4e+07) × 2809 Å³/(ħc = 1973.3 eV Å) = 0.0634 Mb, as 1 Å² is 100 Mb. The table's scale differs from the bands' by a constant, and on theirs that row is at 3.06 eV.

With the PAW file's arbitrary constant, the hole changes the energy by (-1602.489) − (-2189.451) = 586.962 eV, and the lowest empty level is at 2.988 eV. So on the scale with that constant, which isn't the photon's energy, the transitions begin at 589.950 eV. This site stands for I6.

A hole in I7's 1s shell, on a 2×2×2 mesh. The settings with the hole are below, and then the last cycles without it and with it.

```
ENCUT = 450
LREAL = Auto
NBANDS = 221
ISMEAR = 0
SIGMA = 0.03
METAGGA = R2SCAN
ICORELEVEL = 2
CLNT = 3
CLN = 1
CLL = 0
CLZ = 1
NELECT = 420.0

       N       E                     dE             d eps       ncg     rms          rms(c)
DAV:   6    -0.218945066801E+04    0.32239E-03   -0.18667E-03  4200   0.662E-02    0.123E-01
DAV:   7    -0.218945069971E+04   -0.31697E-04   -0.53162E-04  3780   0.337E-02
   1 F= -.21894507E+04 E0= -.21894507E+04  d E =-.679607E-17
the core state eigenenergies are
  13-  1s -33095.9494  2s  -5134.2772  2p  -4613.9274  3s  -1041.8007  3p   -871.9926
       3d   -617.9093  4s   -181.7099  4p   -127.9331  4d    -48.8789

       N       E                     dE             d eps       ncg     rms          rms(c)
DAV:  14    -0.160233967129E+04   -0.10168E-03   -0.21552E-03  3900   0.711E-02    0.314E-01
DAV:  15    -0.160233964500E+04    0.26282E-04   -0.13093E-04  2490   0.290E-02
   1 F= -.16023396E+04 E0= -.16023396E+04  d E =-.156973E-16
```

The transitions use 1800 bands on a 2×2×2 mesh, and are amplified 4e+07 times. These are VASP's rows round the strongest, with the energy in eV on its own scale and ε₂ along xx, yy and zz, cut of the off-diagonal columns, which aren't used:

```
  32983.089447812366      0.252483851322      0.047469033413      0.042006127392
  32983.114106219356      0.269040770460      0.065050348326      0.031532441236
  32983.138764626339      0.235973465573      0.067938332505      0.020877367353
  32983.163423033329      0.207574946825      0.053163325647      0.018454145253
  32983.188081440312      0.241614000211      0.036028236866      0.027251197845
  32983.212739847302      0.314113458020      0.030217236574      0.043468898904
  32983.237398254285      0.338979768368      0.031639563151      0.060521977667
  32983.262056661275      0.285260077933      0.029492703581      0.072932925303
  32983.286715068258      0.202489992869      0.023491583014      0.076503662551
  32983.311373475248      0.145257064744      0.020527287378      0.070803067945
  32983.336031882238      0.131339405639      0.022568873886      0.065250455001
  32983.360690289221      0.144266646531      0.026066332232      0.069711697635
  32983.385348696211      0.157681330491      0.028813064442      0.077983645784
```

In the strongest row the mean of xx, yy and zz is 0.144, so before any further broadening σ = 32983.2 eV × (0.144/4e+07) × 2809 Å³/(ħc = 1973.3 eV Å) = 0.0169 Mb, as 1 Å² is 100 Mb. The table's scale differs from the bands' by a constant, and on theirs that row is at 6.75 eV.

With the PAW file's arbitrary constant, the hole changes the energy by (-1602.340) − (-2189.451) = 587.111 eV, and the lowest empty level is at 3.604 eV. So on the scale with that constant, which isn't the photon's energy, the transitions begin at 590.715 eV. This site stands for I7.

A hole in I8's 1s shell, on a 2×2×2 mesh. The settings with the hole are below, and then the last cycles without it and with it.

```
ENCUT = 450
LREAL = Auto
NBANDS = 221
ISMEAR = 0
SIGMA = 0.03
METAGGA = R2SCAN
ICORELEVEL = 2
CLNT = 3
CLN = 1
CLL = 0
CLZ = 1
NELECT = 420.0

       N       E                     dE             d eps       ncg     rms          rms(c)
DAV:   6    -0.218945028261E+04    0.32239E-03   -0.15041E-03  4065   0.595E-02    0.158E-01
DAV:   7    -0.218945028151E+04    0.11041E-05   -0.70189E-04  4005   0.383E-02
   1 F= -.21894503E+04 E0= -.21894503E+04  d E =-.944142E-16
the core state eigenenergies are
  13-  1s -33096.0749  2s  -5134.4007  2p  -4614.0512  3s  -1041.9212  3p   -872.1131
       3d   -618.0301  4s   -181.8252  4p   -128.0479  4d    -48.9920

       N       E                     dE             d eps       ncg     rms          rms(c)
DAV:  13    -0.160224976174E+04   -0.10751E-02   -0.11695E-02  4380   0.143E-01    0.321E-01
DAV:  14    -0.160224973394E+04    0.27807E-04   -0.46449E-04  3975   0.357E-02
   1 F= -.16022497E+04 E0= -.16022497E+04  d E =-.381625E-18
```

The transitions use 1800 bands on a 2×2×2 mesh, and are amplified 4e+07 times. These are VASP's rows round the strongest, with the energy in eV on its own scale and ε₂ along xx, yy and zz, cut of the off-diagonal columns, which aren't used:

```
  32982.650128423993      0.164717514921      0.016227779201      0.042988198600
  32982.674787048847      0.180533320822      0.021399156462      0.041552488724
  32982.699445673701      0.209114971505      0.028363459888      0.046068971047
  32982.724104298555      0.272153251815      0.036727647096      0.056310018648
  32982.748762923409      0.371512434635      0.044502227228      0.067474134626
  32982.773421548263      0.455348307637      0.047401635639      0.072677824770
  32982.798080173117      0.464220634039      0.042703728326      0.068607105693
  32982.822738797971      0.407027304786      0.032715251338      0.055669438032
  32982.847397422825      0.325219449809      0.023720676766      0.038565822971
  32982.872056047680      0.245799767388      0.020678150203      0.026442136077
  32982.896714672534      0.200077180687      0.023414405464      0.026412982198
  32982.921373297388      0.202763792869      0.028429265810      0.038905096027
  32982.946031922242      0.223263533129      0.031820473820      0.062181934005
```

In the strongest row the mean of xx, yy and zz is 0.192, so before any further broadening σ = 32982.8 eV × (0.192/4e+07) × 2809 Å³/(ħc = 1973.3 eV Å) = 0.0225 Mb, as 1 Å² is 100 Mb. The table's scale differs from the bands' by a constant, and on theirs that row is at 6.31 eV.

With the PAW file's arbitrary constant, the hole changes the energy by (-1602.250) − (-2189.450) = 587.201 eV, and the lowest empty level is at 3.646 eV. So on the scale with that constant, which isn't the photon's energy, the transitions begin at 590.847 eV. This site stands for I8.

A hole in I10's 1s shell, on a 2×2×2 mesh. The settings with the hole are below, and then the last cycles without it and with it.

```
ENCUT = 450
LREAL = Auto
NBANDS = 221
ISMEAR = 0
SIGMA = 0.03
METAGGA = R2SCAN
ICORELEVEL = 2
CLNT = 3
CLN = 1
CLL = 0
CLZ = 1
NELECT = 420.0

       N       E                     dE             d eps       ncg     rms          rms(c)
DAV:   6    -0.218945042155E+04    0.32349E-03   -0.16940E-03  4170   0.632E-02    0.140E-01
DAV:   7    -0.218945043424E+04   -0.12688E-04   -0.60237E-04  3810   0.356E-02
   1 F= -.21894504E+04 E0= -.21894504E+04  d E =-.136649E-16
the core state eigenenergies are
  13-  1s -33096.0942  2s  -5134.4203  2p  -4614.0708  3s  -1041.9416  3p   -872.1335
       3d   -618.0504  4s   -181.8472  4p   -128.0700  4d    -49.0146

       N       E                     dE             d eps       ncg     rms          rms(c)
DAV:  14    -0.160227515155E+04    0.25427E-04   -0.26437E-03  4050   0.772E-02    0.238E-01
DAV:  15    -0.160227515014E+04    0.14152E-05   -0.22802E-04  3000   0.297E-02
   1 F= -.16022752E+04 E0= -.16022752E+04  d E =-.218494E-18
```

The transitions use 1800 bands on a 2×2×2 mesh, and are amplified 4e+07 times. These are VASP's rows round the strongest, with the energy in eV on its own scale and ε₂ along xx, yy and zz, cut of the off-diagonal columns, which aren't used:

```
  32981.707758927972      0.126808344574      0.149792420529      0.087376808988
  32981.732416960673      0.138515454015      0.144419912885      0.072915572645
  32981.757074993373      0.138721619608      0.145024128483      0.067860915664
  32981.781733026066      0.138305202501      0.145428454698      0.078975789912
  32981.806391058766      0.135386027882      0.152650372594      0.107323862004
  32981.831049091466      0.124088657924      0.170884148261      0.137607478952
  32981.855707124159      0.109034473245      0.175448610959      0.153448319422
  32981.880365156860      0.100931640038      0.153339150560      0.155707336802
  32981.905023189560      0.102094363619      0.127910961712      0.154305853700
  32981.929681222253      0.100013859003      0.118023940504      0.152662486883
  32981.954339254953      0.084615181261      0.113848608483      0.148542782902
  32981.978997287653      0.067644520177      0.105986529138      0.143952357015
  32982.003655320346      0.068041370022      0.099431462767      0.144217230176
```

In the strongest row the mean of xx, yy and zz is 0.146, so before any further broadening σ = 32981.9 eV × (0.146/4e+07) × 2809 Å³/(ħc = 1973.3 eV Å) = 0.0171 Mb, as 1 Å² is 100 Mb. The table's scale differs from the bands' by a constant, and on theirs that row is at 5.37 eV.

With the PAW file's arbitrary constant, the hole changes the energy by (-1602.275) − (-2189.450) = 587.175 eV, and the lowest empty level is at 3.574 eV. So on the scale with that constant, which isn't the photon's energy, the transitions begin at 590.749 eV. This site stands for I10.

### RbMg2Tl4HgI10, polymorph F1, ordering F1-2

Within 0.02 Å its space group is P1, and its cell of 36 atoms has these vectors in Å, which fix x, y and z: a₁ = (10.4910, 0.0297, 0.0003); a₂ = (-2.5046, 10.2202, 0.0001); a₃ = (-0.0004, -0.0013, 13.0450). Each atom's number in VASP's tables for this cell (a supercell has its own), its site and its fractional coordinates are:

(This output is printed above, under “Field gradients at the nuclei of RbMg2Tl4HgI10, polymorph F1”.)

(This table is printed above, under “NMR shieldings of RbMg2Tl4HgI10, polymorph F1”.)

Its holes are made in a supercell of 72 atoms, in which a hole's images lie at least 13.0 Å away. The electron leaves the cell, whose charge a uniform background cancels.

With this electronic permittivity, from r²SCAN for independent particles, the images' energy is 0.293 eV.

```
  frequency dependent      REAL DIELECTRIC FUNCTION (independent particle, no local field effects) density-density
     E(ev)        X           Y           Z
  ------------------------------------------------
    0.000000    5.072909    4.984289    4.850713
```

Only the diagonal is shown and used.

A hole in Mg2's 1s shell, on a 2×2×2 mesh. The settings with the hole are below, and then the last cycles without it and with it.

```
ENCUT = 450
LREAL = Auto
NBANDS = 225
ISMEAR = 0
SIGMA = 0.03
NELECT = 428.0
METAGGA = R2SCAN
ICORELEVEL = 2
CLNT = 1
CLN = 1
CLL = 0
CLZ = 1

       N       E                     dE             d eps       ncg     rms          rms(c)
DAV:  12    -0.220349552780E+04   -0.21203E-03   -0.25716E-03  4245   0.864E-02    0.172E-01
DAV:  13    -0.220349550869E+04    0.19115E-04   -0.87456E-05  2295   0.285E-02
   1 F= -.22034955E+04 E0= -.22034955E+04  d E =-.140205E-61
the core state eigenenergies are
   1-  1s  -1275.4426

       N       E                     dE             d eps       ncg     rms          rms(c)
DAV:  15    -0.253513334202E+04    0.35053E-03   -0.14960E-03  3840   0.693E-02    0.200E-01
DAV:  16    -0.253513330772E+04    0.34301E-04   -0.27163E-04  3030   0.303E-02
   1 F= -.25351333E+04 E0= -.25351333E+04  d E =-.235171E-36
```

The transitions use 1800 bands on a 2×2×2 mesh, and are amplified 60000 times. These are VASP's rows round the strongest, with the energy in eV on its own scale and ε₂ along xx, yy and zz, cut of the off-diagonal columns, which aren't used:

```
   1277.514863539137      0.431684065854      0.134083378256      0.033824016418
   1277.547258811706      0.260391950694      0.131981862709      0.065837172159
   1277.579654084275      0.191910431168      0.193544256371      0.110600034372
   1277.612049356845      0.280712519289      0.381354600199      0.125773940047
   1277.644444629414      0.417454349912      0.611295049056      0.137929564085
   1277.676839901984      0.502749687497      0.727246623261      0.230387950663
   1277.709235174553      0.437075006614      0.673084253591      0.385410707396
   1277.741630447123      0.267083673043      0.451486462877      0.467397922456
   1277.774025719692      0.140235024830      0.229456675123      0.418997817936
   1277.806420992262      0.081086558855      0.114970299017      0.329449105465
   1277.838816264831      0.068324655440      0.079717562089      0.300475466212
   1277.871211537401      0.069901349741      0.073685766713      0.279082711435
   1277.903606809970      0.064812160776      0.076091377556      0.198603319284
```

In the strongest row the mean of xx, yy and zz is 0.499, so before any further broadening σ = 1277.7 eV × (0.499/60000) × 2799 Å³/(ħc = 1973.3 eV Å) = 1.51 Mb, as 1 Å² is 100 Mb. The table's scale differs from the bands' by a constant, and on theirs that row is at 5.07 eV.

With the PAW file's arbitrary constant, the hole changes the energy by (-2535.133) − (-2203.496) = -331.638 eV, and the lowest empty level is at 3.299 eV. So on the scale with that constant, which isn't the photon's energy, the transitions begin at -328.339 eV. This site stands for Mg2, Mg4.

A hole in Mg3's 1s shell, on a 2×2×2 mesh. The settings with the hole are below, and then the last cycles without it and with it.

```
ENCUT = 450
LREAL = Auto
NBANDS = 225
ISMEAR = 0
SIGMA = 0.03
NELECT = 428.0
METAGGA = R2SCAN
ICORELEVEL = 2
CLNT = 1
CLN = 1
CLL = 0
CLZ = 1

       N       E                     dE             d eps       ncg     rms          rms(c)
DAV:  12    -0.220349722018E+04    0.66194E-04   -0.39261E-03  4050   0.103E-01    0.857E-02
DAV:  13    -0.220349727404E+04   -0.53853E-04   -0.61381E-04  3510   0.551E-02
   1 F= -.22034973E+04 E0= -.22034973E+04  d E =-.844358E-57
the core state eigenenergies are
   1-  1s  -1275.3913

       N       E                     dE             d eps       ncg     rms          rms(c)
DAV:   4    -0.253516290586E+04   -0.69146E-06   -0.28417E-06  2160   0.558E-03    0.251E-02
DAV:   5    -0.253516289833E+04    0.75298E-05   -0.60778E-06  2160   0.767E-03
   1 F= -.25351629E+04 E0= -.25351629E+04  d E =-.398589E-25
```

The transitions use 1800 bands on a 2×2×2 mesh, and are amplified 60000 times. These are VASP's rows round the strongest, with the energy in eV on its own scale and ε₂ along xx, yy and zz, cut of the off-diagonal columns, which aren't used:

```
   1277.429282996544      0.043006541107      0.082717045712      0.108959829021
   1277.461681116335      0.065231985904      0.162823571767      0.248984405160
   1277.494079236126      0.111501329944      0.233280967472      0.390217130430
   1277.526477355917      0.180611310757      0.318332128294      0.451886341529
   1277.558875475708      0.313438081584      0.511592899538      0.430926090540
   1277.591273595499      0.521399658927      0.670076277646      0.340496701877
   1277.623671715290      0.673687961930      0.601799309142      0.283959270810
   1277.656069835081      0.659985485404      0.427098349769      0.334275851201
   1277.688467954872      0.487919067330      0.302799171423      0.473087719233
   1277.720866074663      0.286369878552      0.215987234739      0.555985720085
   1277.753264194454      0.193849032939      0.159738399695      0.452235867068
   1277.785662314245      0.186810906279      0.145345641028      0.311776224467
   1277.818060434036      0.176134668147      0.124690537724      0.272712919446
```

In the strongest row the mean of xx, yy and zz is 0.52, so before any further broadening σ = 1277.6 eV × (0.52/60000) × 2799 Å³/(ħc = 1973.3 eV Å) = 1.57 Mb, as 1 Å² is 100 Mb. The table's scale differs from the bands' by a constant, and on theirs that row is at 4.99 eV.

With the PAW file's arbitrary constant, the hole changes the energy by (-2535.163) − (-2203.497) = -331.666 eV, and the lowest empty level is at 3.396 eV. So on the scale with that constant, which isn't the photon's energy, the transitions begin at -328.270 eV. This site stands for Mg1, Mg3.

A hole in Rb1's 1s shell, on a 2×2×2 mesh. The settings with the hole are below, and then the last cycles without it and with it.

```
ENCUT = 450
LREAL = Auto
NBANDS = 222
ISMEAR = 0
SIGMA = 0.03
NELECT = 422.0
METAGGA = R2SCAN
ICORELEVEL = 2
CLNT = 2
CLN = 1
CLL = 0
CLZ = 1

       N       E                     dE             d eps       ncg     rms          rms(c)
DAV:   8    -0.219161616962E+04    0.93225E-04   -0.49780E-04  3315   0.458E-02    0.409E-02
DAV:   9    -0.219161617936E+04   -0.97385E-05   -0.15739E-04  2535   0.209E-02
   1 F= -.21916162E+04 E0= -.21916162E+04  d E =-.571295E-15
the core state eigenenergies are
   9-  1s -15107.2304  2s  -2029.2918  2p  -1802.9820  3s   -303.1439  3p   -229.2784
       3d   -106.6988

       N       E                     dE             d eps       ncg     rms          rms(c)
DAV:  77    -0.192176506716E+04   -0.83569E-04   -0.58279E-05  2520   0.195E-02    0.384E-01
DAV:  78    -0.192176508410E+04   -0.16933E-04   -0.37706E-05  2160   0.100E-02
   1 F= -.19217651E+04 E0= -.19217651E+04  d E =-.211303E-15
```

The transitions use 1800 bands on a 2×2×2 mesh, and are amplified 9e+06 times. These are VASP's rows round the strongest, with the energy in eV on its own scale and ε₂ along xx, yy and zz, cut of the off-diagonal columns, which aren't used:

```
  15040.819309690971      0.173615300733      0.191912852422      0.259755179221
  15040.844039412104      0.224753470440      0.212735608220      0.259671719919
  15040.868769133238      0.255477214420      0.233056154593      0.249123389522
  15040.893498854373      0.247712980232      0.249218388982      0.252687170039
  15040.918228575507      0.230775641369      0.279992659376      0.287794647450
  15040.942958296640      0.234881893428      0.327916623821      0.324632763286
  15040.967688017774      0.269494323535      0.361533571329      0.323826080071
  15040.992417738908      0.309293647660      0.339115722212      0.286818847898
  15041.017147460041      0.320787629808      0.265980885979      0.251380219463
  15041.041877181175      0.310503124428      0.195030254020      0.245876131207
  15041.066606902308      0.279796229806      0.154199812807      0.254468098750
  15041.091336623442      0.218998691257      0.129104042498      0.247402464396
  15041.116066344575      0.165982447096      0.113492346055      0.214910844230
```

In the strongest row the mean of xx, yy and zz is 0.318, so before any further broadening σ = 15041.0 eV × (0.318/9e+06) × 2799 Å³/(ħc = 1973.3 eV Å) = 0.0755 Mb, as 1 Å² is 100 Mb. The table's scale differs from the bands' by a constant, and on theirs that row is at 7.68 eV.

With the PAW file's arbitrary constant, the hole changes the energy by (-1921.765) − (-2191.616) = 269.851 eV, and the lowest empty level is at 3.982 eV. So on the scale with that constant, which isn't the photon's energy, the transitions begin at 273.833 eV. This site stands for Rb1, Rb2.

The K edge of Rb2 gave nothing, since the electrons didn't settle.

A hole in I1's 1s shell, on a 2×2×2 mesh. The settings with the hole are below, and then the last cycles without it and with it.

```
ENCUT = 450
LREAL = Auto
NBANDS = 221
ISMEAR = 0
SIGMA = 0.03
METAGGA = R2SCAN
ICORELEVEL = 2
CLNT = 3
CLN = 1
CLL = 0
CLZ = 1
NELECT = 420.0

       N       E                     dE             d eps       ncg     rms          rms(c)
DAV:   6    -0.218935171849E+04    0.32400E-03   -0.21469E-03  4215   0.716E-02    0.107E-01
DAV:   7    -0.218935176507E+04   -0.46577E-04   -0.50523E-04  3915   0.329E-02
   1 F= -.21893518E+04 E0= -.21893518E+04  d E =-.242930E-18
the core state eigenenergies are
  13-  1s -33095.8807  2s  -5134.2054  2p  -4613.8561  3s  -1041.7247  3p   -871.9166
       3d   -617.8337  4s   -181.6271  4p   -127.8496  4d    -48.7933

       N       E                     dE             d eps       ncg     rms          rms(c)
DAV:  13    -0.160231566201E+04   -0.65507E-03   -0.64167E-03  3975   0.123E-01    0.391E-01
DAV:  14    -0.160231563275E+04    0.29252E-04   -0.46133E-04  3765   0.365E-02
   1 F= -.16023156E+04 E0= -.16023156E+04  d E =-.217513E-17
```

The transitions use 1800 bands on a 2×2×2 mesh, and are amplified 4e+07 times. These are VASP's rows round the strongest, with the energy in eV on its own scale and ε₂ along xx, yy and zz, cut of the off-diagonal columns, which aren't used:

```
  32981.136085486731      0.022735294185      0.032872610740      0.051077400539
  32981.160743853783      0.025273770302      0.040097140593      0.079892234732
  32981.185402220835      0.032890698368      0.053183389176      0.123235894786
  32981.210060587888      0.049364266801      0.075550043954      0.165587853919
  32981.234718954933      0.073936748327      0.103896458865      0.184879424867
  32981.259377321985      0.096358371586      0.134325004834      0.176788267020
  32981.284035689037      0.107968650673      0.157942868760      0.162704029836
  32981.308694056090      0.111154950020      0.155187122928      0.150924640139
  32981.333352423142      0.104056675232      0.120313104865      0.123964545409
  32981.358010790194      0.081313788460      0.079461885996      0.083525528062
  32981.382669157247      0.054962648741      0.058721758772      0.055625662686
  32981.407327524299      0.039963898574      0.055349757085      0.050639112342
  32981.431985891351      0.033800214137      0.053753219163      0.057528135673
```

In the strongest row the mean of xx, yy and zz is 0.143, so before any further broadening σ = 32981.3 eV × (0.143/4e+07) × 2799 Å³/(ħc = 1973.3 eV Å) = 0.0167 Mb, as 1 Å² is 100 Mb. The table's scale differs from the bands' by a constant, and on theirs that row is at 4.80 eV.

With the PAW file's arbitrary constant, the hole changes the energy by (-1602.316) − (-2189.352) = 587.036 eV, and the lowest empty level is at 3.728 eV. So on the scale with that constant, which isn't the photon's energy, the transitions begin at 590.764 eV. This site stands for I1, I2, I13, I17.

A hole in I3's 1s shell, on a 2×2×2 mesh. The settings with the hole are below, and then the last cycles without it and with it.

```
ENCUT = 450
LREAL = Auto
NBANDS = 221
ISMEAR = 0
SIGMA = 0.03
METAGGA = R2SCAN
ICORELEVEL = 2
CLNT = 3
CLN = 1
CLL = 0
CLZ = 1
NELECT = 420.0

       N       E                     dE             d eps       ncg     rms          rms(c)
DAV:   6    -0.218935159997E+04    0.30837E-03   -0.20998E-03  4245   0.712E-02    0.108E-01
DAV:   7    -0.218935164742E+04   -0.47450E-04   -0.49622E-04  3915   0.328E-02
   1 F= -.21893516E+04 E0= -.21893516E+04  d E =-.244067E-18
the core state eigenenergies are
  13-  1s -33096.0637  2s  -5134.3893  2p  -4614.0398  3s  -1041.9099  3p   -872.1018
       3d   -618.0187  4s   -181.8143  4p   -128.0371  4d    -48.9812

       N       E                     dE             d eps       ncg     rms          rms(c)
DAV:  14    -0.160222155020E+04    0.35738E-03   -0.44544E-03  4080   0.103E-01    0.473E-01
DAV:  15    -0.160222158251E+04   -0.32309E-04   -0.48602E-04  3795   0.382E-02
   1 F= -.16022216E+04 E0= -.16022216E+04  d E =-.421807E-18
```

The transitions use 1800 bands on a 2×2×2 mesh, and are amplified 4e+07 times. These are VASP's rows round the strongest, with the energy in eV on its own scale and ε₂ along xx, yy and zz, cut of the off-diagonal columns, which aren't used:

```
  32981.546964787347      0.072721204129      0.025497498501      0.103050066765
  32981.571623092335      0.089239529200      0.035560657034      0.139306064094
  32981.596281397324      0.106157776822      0.048641217932      0.187593641373
  32981.620939702305      0.117462528615      0.060820001125      0.218812182545
  32981.645598007293      0.121219645689      0.071198447794      0.226090757133
  32981.670256312282      0.122953394966      0.086069670147      0.229428896375
  32981.694914617270      0.123097018835      0.110842052485      0.230718886194
  32981.719572922259      0.113766172084      0.136771946569      0.210150473829
  32981.744231227240      0.095866506997      0.151768026693      0.170232598135
  32981.768889532228      0.078038762706      0.156349687541      0.136110584331
  32981.793547837216      0.070900023384      0.164755561924      0.125410239489
  32981.818206142205      0.080893568050      0.186725552446      0.133066480093
  32981.842864447186      0.095696875000      0.210374108660      0.136880165568
```

In the strongest row the mean of xx, yy and zz is 0.155, so before any further broadening σ = 32981.7 eV × (0.155/4e+07) × 2799 Å³/(ħc = 1973.3 eV Å) = 0.0181 Mb, as 1 Å² is 100 Mb. The table's scale differs from the bands' by a constant, and on theirs that row is at 5.21 eV.

With the PAW file's arbitrary constant, the hole changes the energy by (-1602.222) − (-2189.352) = 587.130 eV, and the lowest empty level is at 3.766 eV. So on the scale with that constant, which isn't the photon's energy, the transitions begin at 590.896 eV. This site stands for I3, I16.

A hole in I5's 1s shell, on a 2×2×2 mesh. The settings with the hole are below, and then the last cycles without it and with it.

```
ENCUT = 450
LREAL = Auto
NBANDS = 221
ISMEAR = 0
SIGMA = 0.03
METAGGA = R2SCAN
ICORELEVEL = 2
CLNT = 3
CLN = 1
CLL = 0
CLZ = 1
NELECT = 420.0

       N       E                     dE             d eps       ncg     rms          rms(c)
DAV:   6    -0.218935067901E+04    0.31118E-03   -0.22098E-03  4275   0.728E-02    0.109E-01
DAV:   7    -0.218935073346E+04   -0.54451E-04   -0.48618E-04  3855   0.327E-02
   1 F= -.21893507E+04 E0= -.21893507E+04  d E =-.234880E-18
the core state eigenenergies are
  13-  1s -33095.3743  2s  -5133.6959  2p  -4613.3470  3s  -1041.2092  3p   -871.4012
       3d   -617.3188  4s   -181.1015  4p   -127.3230  4d    -48.2636

       N       E                     dE             d eps       ncg     rms          rms(c)
DAV:  17    -0.160306714362E+04   -0.41573E-03   -0.33538E-03  4230   0.833E-02    0.347E-01
DAV:  18    -0.160306715123E+04   -0.76070E-05   -0.59145E-04  3870   0.423E-02
   1 F= -.16030672E+04 E0= -.16030672E+04  d E =-.148357E-13
```

The transitions use 1800 bands on a 2×2×2 mesh, and are amplified 4e+07 times. These are VASP's rows round the strongest, with the energy in eV on its own scale and ε₂ along xx, yy and zz, cut of the off-diagonal columns, which aren't used:

```
  32982.006374173849      0.061160822710      0.079304268394      0.072604462581
  32982.031024314296      0.076809528762      0.099041950109      0.074426390582
  32982.055674454750      0.098074866769      0.142526829444      0.101101546479
  32982.080324595205      0.118839494383      0.189843593264      0.164431903620
  32982.104974735659      0.134758473909      0.222995956964      0.261122085174
  32982.129624876114      0.143383089589      0.237758588024      0.346821337780
  32982.154275016561      0.144574810798      0.231318146574      0.361356395929
  32982.178925157015      0.134664950065      0.196068338658      0.296246449723
  32982.203575297470      0.112628902351      0.144613576415      0.212364410078
  32982.228225437924      0.087016692469      0.105952885095      0.164514893785
  32982.252875578379      0.067899794984      0.091453521520      0.146584262690
  32982.277525718833      0.056640774145      0.087812590493      0.137233693608
  32982.302175859280      0.048331705847      0.080554969842      0.140672631216
```

In the strongest row the mean of xx, yy and zz is 0.246, so before any further broadening σ = 32982.2 eV × (0.246/4e+07) × 2799 Å³/(ħc = 1973.3 eV Å) = 0.0287 Mb, as 1 Å² is 100 Mb. The table's scale differs from the bands' by a constant, and on theirs that row is at 5.67 eV.

With the PAW file's arbitrary constant, the hole changes the energy by (-1603.067) − (-2189.351) = 586.284 eV, and the lowest empty level is at 3.896 eV. So on the scale with that constant, which isn't the photon's energy, the transitions begin at 590.179 eV. This site stands for I5, I7.

A hole in I6's 1s shell, on a 2×2×2 mesh. The settings with the hole are below, and then the last cycles without it and with it.

```
ENCUT = 450
LREAL = Auto
NBANDS = 221
ISMEAR = 0
SIGMA = 0.03
METAGGA = R2SCAN
ICORELEVEL = 2
CLNT = 3
CLN = 1
CLL = 0
CLZ = 1
NELECT = 420.0

       N       E                     dE             d eps       ncg     rms          rms(c)
DAV:   6    -0.218935265033E+04    0.32241E-03   -0.22354E-03  4290   0.729E-02    0.102E-01
DAV:   7    -0.218935270318E+04   -0.52849E-04   -0.48834E-04  3840   0.329E-02
   1 F= -.21893527E+04 E0= -.21893527E+04  d E =-.264596E-18
the core state eigenenergies are
  13-  1s -33096.1612  2s  -5134.4784  2p  -4614.1299  3s  -1041.9898  3p   -872.1818
       3d   -618.0994  4s   -181.8800  4p   -128.1013  4d    -49.0396

       N       E                     dE             d eps       ncg     rms          rms(c)
DAV:  28    -0.160240324938E+04    0.30092E-03   -0.79411E-04  3795   0.685E-02    0.514E-01
DAV:  29    -0.160240325453E+04   -0.51474E-05   -0.15787E-04  2640   0.231E-02
   1 F= -.16024033E+04 E0= -.16024033E+04  d E =-.307299E-12
```

The transitions use 1800 bands on a 2×2×2 mesh, and are amplified 4e+07 times. These are VASP's rows round the strongest, with the energy in eV on its own scale and ε₂ along xx, yy and zz, cut of the off-diagonal columns, which aren't used:

```
  32979.394093765339      0.000245141075      0.000139346871      0.000000018704
  32979.418747777221      0.003386294077      0.001925052322      0.000000260919
  32979.443401789104      0.028918776496      0.016442259422      0.000002239053
  32979.468055800986      0.153219229545      0.087137151641      0.000011822099
  32979.492709812868      0.506560120352      0.288204805492      0.000038419260
  32979.517363824743      1.054472656784      0.600334278885      0.000076895019
  32979.542017836626      1.399950349779      0.797815944406      0.000094889478
  32979.566671848508      1.204522078641      0.687383605019      0.000072333101
  32979.591325860390      0.682273520836      0.390002274642      0.000034172397
  32979.615979872273      0.256848031229      0.147077901984      0.000010060114
  32979.640633884155      0.064179545231      0.036809141745      0.000001861638
  32979.665287896030      0.010523299608      0.006042947961      0.000000219338
  32979.689941907913      0.001114076525      0.000640303561      0.000000016728
```

In the strongest row the mean of xx, yy and zz is 0.733, so before any further broadening σ = 32979.5 eV × (0.733/4e+07) × 2799 Å³/(ħc = 1973.3 eV Å) = 0.0857 Mb, as 1 Å² is 100 Mb. The table's scale differs from the bands' by a constant, and on theirs that row is at 3.06 eV.

With the PAW file's arbitrary constant, the hole changes the energy by (-1602.403) − (-2189.353) = 586.949 eV, and the lowest empty level is at 3.051 eV. So on the scale with that constant, which isn't the photon's energy, the transitions begin at 590.000 eV. This site stands for I6, I8.

A hole in I10's 1s shell, on a 2×2×2 mesh. The settings with the hole are below, and then the last cycles without it and with it.

```
ENCUT = 450
LREAL = Auto
NBANDS = 221
ISMEAR = 0
SIGMA = 0.03
METAGGA = R2SCAN
ICORELEVEL = 2
CLNT = 3
CLN = 1
CLL = 0
CLZ = 1
NELECT = 420.0

       N       E                     dE             d eps       ncg     rms          rms(c)
DAV:   6    -0.218935186484E+04    0.30357E-03   -0.21235E-03  4230   0.722E-02    0.105E-01
DAV:   7    -0.218935191171E+04   -0.46865E-04   -0.49298E-04  3900   0.329E-02
   1 F= -.21893519E+04 E0= -.21893519E+04  d E =-.250942E-18
the core state eigenenergies are
  13-  1s -33096.0334  2s  -5134.3610  2p  -4614.0112  3s  -1041.8838  3p   -872.0757
       3d   -617.9925  4s   -181.7917  4p   -128.0148  4d    -48.9603

       N       E                     dE             d eps       ncg     rms          rms(c)
DAV:  17    -0.160213118086E+04   -0.16401E-03   -0.16632E-03  3840   0.621E-02    0.130E-01
DAV:  18    -0.160213118749E+04   -0.66344E-05   -0.32690E-05  2160   0.141E-02
   1 F= -.16021312E+04 E0= -.16021312E+04  d E =-.503963E-19
```

The transitions use 1800 bands on a 2×2×2 mesh, and are amplified 4e+07 times. These are VASP's rows round the strongest, with the energy in eV on its own scale and ε₂ along xx, yy and zz, cut of the off-diagonal columns, which aren't used:

```
  32982.680777797876      0.113212345687      0.016119264849      0.035973913597
  32982.705437755816      0.158299485902      0.014734498550      0.046563966267
  32982.730097713749      0.241949365204      0.013691919349      0.055716392215
  32982.754757671690      0.338444234164      0.014548872781      0.059731478172
  32982.779417629623      0.413109333063      0.018072697638      0.063324432262
  32982.804077587563      0.459301968474      0.023156390413      0.075607684318
  32982.828737545504      0.473163814849      0.026448122093      0.092705370704
  32982.853397503437      0.432192509926      0.025919205922      0.098579409038
  32982.878057461377      0.337549175692      0.023379217331      0.089139531828
  32982.902717419311      0.237967847585      0.022144417601      0.077814880783
  32982.927377377251      0.184344813614      0.024910828290      0.074494851074
  32982.952037335192      0.184883119718      0.030868580167      0.074832643627
  32982.976697293125      0.198623486249      0.033395670578      0.067686851540
```

In the strongest row the mean of xx, yy and zz is 0.197, so before any further broadening σ = 32982.8 eV × (0.197/4e+07) × 2799 Å³/(ħc = 1973.3 eV Å) = 0.0231 Mb, as 1 Å² is 100 Mb. The table's scale differs from the bands' by a constant, and on theirs that row is at 6.34 eV.

With the PAW file's arbitrary constant, the hole changes the energy by (-1602.131) − (-2189.352) = 587.221 eV, and the lowest empty level is at 3.849 eV. So on the scale with that constant, which isn't the photon's energy, the transitions begin at 591.070 eV. This site stands for I10, I12.

A hole in I11's 1s shell, on a 2×2×2 mesh. The settings with the hole are below, and then the last cycles without it and with it.

```
ENCUT = 450
LREAL = Auto
NBANDS = 221
ISMEAR = 0
SIGMA = 0.03
METAGGA = R2SCAN
ICORELEVEL = 2
CLNT = 3
CLN = 1
CLL = 0
CLZ = 1
NELECT = 420.0

       N       E                     dE             d eps       ncg     rms          rms(c)
DAV:   6    -0.218935195140E+04    0.31698E-03   -0.19852E-03  4245   0.687E-02    0.114E-01
DAV:   7    -0.218935199409E+04   -0.42690E-04   -0.48702E-04  3885   0.323E-02
   1 F= -.21893520E+04 E0= -.21893520E+04  d E =-.435933E-19
the core state eigenenergies are
  13-  1s -33095.9763  2s  -5134.3024  2p  -4613.9528  3s  -1041.8237  3p   -872.0156
       3d   -617.9325  4s   -181.7293  4p   -127.9522  4d    -48.8968

       N       E                     dE             d eps       ncg     rms          rms(c)
DAV:  14    -0.160228590823E+04   -0.38877E-04   -0.86862E-04  4230   0.454E-02    0.221E-01
DAV:  15    -0.160228587547E+04    0.32759E-04   -0.10756E-04  2670   0.258E-02
   1 F= -.16022859E+04 E0= -.16022859E+04  d E =-.208934E-21
```

The transitions use 1800 bands on a 2×2×2 mesh, and are amplified 4e+07 times. These are VASP's rows round the strongest, with the energy in eV on its own scale and ε₂ along xx, yy and zz, cut of the off-diagonal columns, which aren't used:

```
  32982.371602527630      0.094999557434      0.029012077291      0.113610276879
  32982.396260730020      0.095796241624      0.029933316808      0.124045529466
  32982.420918932417      0.098768964074      0.031896694223      0.129779368600
  32982.445577134808      0.109818814302      0.037835472712      0.136205077732
  32982.470235337205      0.139192983664      0.046624789194      0.142249719955
  32982.494893539595      0.189684012957      0.052138936733      0.145125750291
  32982.519551741992      0.234366708677      0.051775550653      0.138473910449
  32982.544209944390      0.229564187434      0.045749924957      0.112183396253
  32982.568868146780      0.179223169632      0.035486035145      0.073910584505
  32982.593526349177      0.138081672265      0.026637778712      0.046876809467
  32982.618184551568      0.138674997943      0.025122467662      0.040748090026
  32982.642842753965      0.161683740458      0.028920770801      0.045135681028
  32982.667500956355      0.174228063554      0.031035721002      0.047751760548
```

In the strongest row the mean of xx, yy and zz is 0.142, so before any further broadening σ = 32982.5 eV × (0.142/4e+07) × 2799 Å³/(ħc = 1973.3 eV Å) = 0.0166 Mb, as 1 Å² is 100 Mb. The table's scale differs from the bands' by a constant, and on theirs that row is at 6.03 eV.

With the PAW file's arbitrary constant, the hole changes the energy by (-1602.286) − (-2189.352) = 587.066 eV, and the lowest empty level is at 3.766 eV. So on the scale with that constant, which isn't the photon's energy, the transitions begin at 590.832 eV. This site stands for I9, I11.

A hole in I18's 1s shell, on a 2×2×2 mesh. The settings with the hole are below, and then the last cycles without it and with it.

```
ENCUT = 450
LREAL = Auto
NBANDS = 221
ISMEAR = 0
SIGMA = 0.03
METAGGA = R2SCAN
ICORELEVEL = 2
CLNT = 3
CLN = 1
CLL = 0
CLZ = 1
NELECT = 420.0

       N       E                     dE             d eps       ncg     rms          rms(c)
DAV:   6    -0.218935192861E+04    0.31885E-03   -0.20397E-03  4275   0.701E-02    0.114E-01
DAV:   7    -0.218935197135E+04   -0.42744E-04   -0.49725E-04  3930   0.327E-02
   1 F= -.21893520E+04 E0= -.21893520E+04  d E =-.960927E-11
the core state eigenenergies are
  13-  1s -33096.1220  2s  -5134.4489  2p  -4614.0992  3s  -1041.9712  3p   -872.1631
       3d   -618.0799  4s   -181.8785  4p   -128.1016  4d    -49.0467

       N       E                     dE             d eps       ncg     rms          rms(c)
DAV:  14    -0.160212569235E+04   -0.12966E-04   -0.52826E-03  3840   0.106E-01    0.331E-01
DAV:  15    -0.160212576081E+04   -0.68457E-04   -0.41953E-04  3615   0.363E-02
   1 F= -.16021258E+04 E0= -.16021258E+04  d E =-.127534E-17
```

The transitions use 1800 bands on a 2×2×2 mesh, and are amplified 4e+07 times. These are VASP's rows round the strongest, with the energy in eV on its own scale and ε₂ along xx, yy and zz, cut of the off-diagonal columns, which aren't used:

```
  32981.598878805569      0.084774589606      0.039371226108      0.057901583594
  32981.623538050473      0.145080686798      0.042282496815      0.068288172914
  32981.648197295377      0.183127485710      0.047575858918      0.078437994201
  32981.672856540281      0.186505389308      0.056306108916      0.088312797600
  32981.697515785192      0.191120658052      0.079593257577      0.104987488598
  32981.722175030096      0.212257826631      0.115776203507      0.127693224359
  32981.746834275000      0.215265887622      0.136093348220      0.142915356308
  32981.771493519904      0.183522023125      0.120599125706      0.146187424863
  32981.796152764808      0.146233628448      0.090122609606      0.143416864615
  32981.820812009719      0.120978594402      0.070970507757      0.128793776154
  32981.845471254623      0.102271035035      0.063791131052      0.101310873170
  32981.870130499527      0.089754224350      0.058512176716      0.081534750945
  32981.894789744430      0.081245402918      0.049971279677      0.084535694840
```

In the strongest row the mean of xx, yy and zz is 0.165, so before any further broadening σ = 32981.7 eV × (0.165/4e+07) × 2799 Å³/(ħc = 1973.3 eV Å) = 0.0193 Mb, as 1 Å² is 100 Mb. The table's scale differs from the bands' by a constant, and on theirs that row is at 5.26 eV.

With the PAW file's arbitrary constant, the hole changes the energy by (-1602.126) − (-2189.352) = 587.226 eV, and the lowest empty level is at 3.894 eV. So on the scale with that constant, which isn't the photon's energy, the transitions begin at 591.121 eV. This site stands for I4, I14, I18, I20.

A hole in I19's 1s shell, on a 2×2×2 mesh. The settings with the hole are below, and then the last cycles without it and with it.

```
ENCUT = 450
LREAL = Auto
NBANDS = 221
ISMEAR = 0
SIGMA = 0.03
METAGGA = R2SCAN
ICORELEVEL = 2
CLNT = 3
CLN = 1
CLL = 0
CLZ = 1
NELECT = 420.0

       N       E                     dE             d eps       ncg     rms          rms(c)
DAV:   6    -0.218935214826E+04    0.32205E-03   -0.21333E-03  4230   0.716E-02    0.110E-01
DAV:   7    -0.218935219525E+04   -0.46981E-04   -0.51093E-04  3915   0.332E-02
   1 F= -.21893522E+04 E0= -.21893522E+04  d E =-.265202E-18
the core state eigenenergies are
  13-  1s -33096.0463  2s  -5134.3738  2p  -4614.0240  3s  -1041.8968  3p   -872.0887
       3d   -618.0055  4s   -181.8052  4p   -128.0283  4d    -48.9738

       N       E                     dE             d eps       ncg     rms          rms(c)
DAV:  14    -0.160216870990E+04    0.91789E-05   -0.25527E-03  4065   0.744E-02    0.284E-01
DAV:  15    -0.160216868156E+04    0.28337E-04   -0.17057E-04  2850   0.277E-02
   1 F= -.16021687E+04 E0= -.16021687E+04  d E =-.309601E-14
```

The transitions use 1800 bands on a 2×2×2 mesh, and are amplified 4e+07 times. These are VASP's rows round the strongest, with the energy in eV on its own scale and ε₂ along xx, yy and zz, cut of the off-diagonal columns, which aren't used:

```
  32983.000510773098      0.085623692840      0.067210114029      0.100236865772
  32983.025169988556      0.088659952937      0.093656212874      0.138283243122
  32983.049829204021      0.083023145182      0.122220631360      0.154609415467
  32983.074488419486      0.078084130295      0.137314505067      0.145929416134
  32983.099147634952      0.087462139008      0.141485678500      0.139552800573
  32983.123806850410      0.104772322990      0.141145713103      0.148492863663
  32983.148466065875      0.112637909390      0.138876191265      0.159308826220
  32983.173125281341      0.107062375376      0.133718392781      0.159248832400
  32983.197784496806      0.097330234958      0.126337722718      0.154045745340
  32983.222443712264      0.091300740166      0.124819684619      0.154362768088
  32983.247102927729      0.088112295865      0.128650515337      0.154106850084
  32983.271762143195      0.082783360000      0.125856384960      0.138760272476
  32983.296421358660      0.076986883274      0.113732006584      0.109394491795
```

In the strongest row the mean of xx, yy and zz is 0.137, so before any further broadening σ = 32983.1 eV × (0.137/4e+07) × 2799 Å³/(ħc = 1973.3 eV Å) = 0.016 Mb, as 1 Å² is 100 Mb. The table's scale differs from the bands' by a constant, and on theirs that row is at 6.66 eV.

With the PAW file's arbitrary constant, the hole changes the energy by (-1602.169) − (-2189.352) = 587.184 eV, and the lowest empty level is at 3.748 eV. So on the scale with that constant, which isn't the photon's energy, the transitions begin at 590.932 eV. This site stands for I15, I19.

### Tl4HgI6, a competing phase

Within 0.02 Å its space group is P4/mnc, and its cell of 22 atoms has these vectors in Å, which fix x, y and z: a₁ = (0.0000, 0.0000, 9.3261); a₂ = (9.3315, 0.0000, 0.0000); a₃ = (0.0000, 9.3315, 0.0000). Each atom's number in VASP's tables for this cell (a supercell has its own), its site and its fractional coordinates are:

(This output is printed above, under “NMR shieldings of RbMg2Tl4HgI10, polymorph F1”.)

(This table is printed above, under “NMR shieldings of RbMg2Tl4HgI10, polymorph F1”.)

Its holes are made in a supercell of 44 atoms, in which a hole's images lie at least 13.2 Å away. The electron leaves the cell, whose charge a uniform background cancels.

With this electronic permittivity, from r²SCAN for independent particles, the images' energy is 0.273 eV.

(This output is printed above, under “Core-level photoemission of RbMg2Tl4HgI10, polymorph F1”.)

A hole in I1's 1s shell, on a 3×2×2 mesh. The settings with the hole are below, and then the last cycles without it and with it.

```
ENCUT = 450
LREAL = Auto
NBANDS = 140
ISMEAR = 0
SIGMA = 0.03
METAGGA = R2SCAN
ICORELEVEL = 2
CLNT = 1
CLN = 1
CLL = 0
CLZ = 1
NELECT = 264.0

       N       E                     dE             d eps       ncg     rms          rms(c)
DAV:   5    -0.166722440801E+04   -0.17669E-03   -0.13773E-03  2550   0.145E-01    0.138E-01
DAV:   6    -0.166722439416E+04    0.13855E-04   -0.18491E-04  1800   0.418E-02
   1 F= -.16672244E+04 E0= -.16672244E+04  d E =-.274573E-13
the core state eigenenergies are
   1-  1s -33095.0608  2s  -5133.3802  2p  -4613.0316  3s  -1040.8912  3p   -871.0831
       3d   -617.0009  4s   -180.7800  4p   -127.0013  4d    -47.9404

       N       E                     dE             d eps       ncg     rms          rms(c)
DAV:  16    -0.108144535444E+04   -0.50462E-04   -0.40726E-04  2170   0.352E-02    0.107E-01
DAV:  17    -0.108144536113E+04   -0.66933E-05   -0.16954E-05  1380   0.118E-02
   1 F= -.10814454E+04 E0= -.10814454E+04  d E =-.160766E-13
```

The transitions use 1080 bands on a 3×3×3 mesh, and are amplified 4e+07 times. These are VASP's rows round the strongest, with the energy in eV on its own scale and ε₂ along xx, yy and zz, cut of the off-diagonal columns, which aren't used:

```
  32983.215825412706      0.108033297989      0.188036853367      0.147517925552
  32983.240475197286      0.081197222423      0.198229560648      0.169530936708
  32983.265124981866      0.071996340350      0.207700441107      0.189477543031
  32983.289774766446      0.089714588469      0.244668852714      0.193221567026
  32983.314424551027      0.130231059126      0.295294379168      0.217078214495
  32983.339074335599      0.165710687062      0.305016585410      0.303505676463
  32983.363724120180      0.176032036282      0.253209245733      0.405149879714
  32983.388373904760      0.174794540707      0.181341260362      0.411217534638
  32983.413023689340      0.186317892467      0.145295175338      0.308661003272
  32983.437673473920      0.207303029689      0.153731362157      0.202462533229
  32983.462323258500      0.207355132065      0.162971699463      0.149653179160
  32983.486973043080      0.175017654230      0.142021454742      0.123425306061
  32983.511622827660      0.137589440202      0.108019583928      0.103636287042
```

In the strongest row the mean of xx, yy and zz is 0.278, so before any further broadening σ = 32983.4 eV × (0.278/4e+07) × 1624 Å³/(ħc = 1973.3 eV Å) = 0.0189 Mb, as 1 Å² is 100 Mb. The table's scale differs from the bands' by a constant, and on theirs that row is at 6.88 eV.

With the PAW file's arbitrary constant, the hole changes the energy by (-1081.445) − (-1667.224) = 585.779 eV, and the lowest empty level is at 3.635 eV. So on the scale with that constant, which isn't the photon's energy, the transitions begin at 589.414 eV. This site stands for I1.

A hole in I2's 1s shell, on a 3×2×2 mesh. The settings with the hole are below, and then the last cycles without it and with it.

```
ENCUT = 450
LREAL = Auto
NBANDS = 140
ISMEAR = 0
SIGMA = 0.03
METAGGA = R2SCAN
ICORELEVEL = 2
CLNT = 1
CLN = 1
CLL = 0
CLZ = 1
NELECT = 264.0

       N       E                     dE             d eps       ncg     rms          rms(c)
DAV:   5    -0.166722659568E+04   -0.17803E-03   -0.14189E-03  2230   0.147E-01    0.131E-01
DAV:   6    -0.166722658685E+04    0.88276E-05   -0.16582E-04  1580   0.401E-02
   1 F= -.16672266E+04 E0= -.16672266E+04  d E =-.248142E-13
the core state eigenenergies are
   1-  1s -33095.7788  2s  -5134.0944  2p  -4613.7461  3s  -1041.6054  3p   -871.7973
       3d   -617.7148  4s   -181.4958  4p   -127.7173  4d    -48.6553

       N       E                     dE             d eps       ncg     rms          rms(c)
DAV:  13    -0.108081138216E+04   -0.16492E-03   -0.26913E-03  2030   0.101E-01    0.211E-01
DAV:  14    -0.108081137031E+04    0.11856E-04   -0.15862E-04  1710   0.317E-02
   1 F= -.10808114E+04 E0= -.10808114E+04  d E =-.168510E-17
```

The transitions use 1080 bands on a 3×3×3 mesh, and are amplified 4e+07 times. These are VASP's rows round the strongest, with the energy in eV on its own scale and ε₂ along xx, yy and zz, cut of the off-diagonal columns, which aren't used:

```
  32979.853307394122      0.000027455025      0.000027455025      0.325977845990
  32979.877960968945      0.000058602404      0.000058602404      0.663677023557
  32979.902614543767      0.000103555007      0.000103555007      1.074331406599
  32979.927268118590      0.000167731142      0.000167731142      1.538863968981
  32979.951921693406      0.000246329247      0.000246329247      1.943934400341
  32979.976575268229      0.000326517997      0.000326517997      2.218848642674
  32980.001228843052      0.000383045878      0.000383045878      2.457672060417
  32980.025882417875      0.000359208048      0.000359208048      2.422954810071
  32980.050535992690      0.000241122628      0.000241122628      1.785048287441
  32980.075189567513      0.000108192410      0.000108192410      0.883943252120
  32980.099843142336      0.000031284351      0.000031284351      0.281691188086
  32980.124496717159      0.000005713239      0.000005713239      0.056778540138
  32980.149150291974      0.000000651422      0.000000651422      0.007184383546
```

In the strongest row the mean of xx, yy and zz is 0.819, so before any further broadening σ = 32980.0 eV × (0.819/4e+07) × 1624 Å³/(ħc = 1973.3 eV Å) = 0.0556 Mb, as 1 Å² is 100 Mb. The table's scale differs from the bands' by a constant, and on theirs that row is at 3.51 eV.

With the PAW file's arbitrary constant, the hole changes the energy by (-1080.811) − (-1667.227) = 586.415 eV, and the lowest empty level is at 3.256 eV. So on the scale with that constant, which isn't the photon's energy, the transitions begin at 589.671 eV. This site stands for I2.

### MgTl4I6, a competing phase

Within 0.02 Å its space group is P4/mnc, and its cell of 22 atoms has these vectors in Å, which fix x, y and z: a₁ = (9.0413, 0.0000, 0.0000); a₂ = (0.0000, 9.0413, 0.0000); a₃ = (0.0000, 0.0000, 9.8275). Each atom's number in VASP's tables for this cell (a supercell has its own), its site and its fractional coordinates are:

(This output is printed above, under “NMR shieldings of RbMg2Tl4HgI10, polymorph F1”.)

(This table is printed above, under “NMR shieldings of RbMg2Tl4HgI10, polymorph F1”.)

Its holes are made in a supercell of 44 atoms, in which a hole's images lie at least 12.8 Å away. The electron leaves the cell, whose charge a uniform background cancels.

With this electronic permittivity, from r²SCAN for independent particles, the images' energy is 0.304 eV.

(This output is printed above, under “Core-level photoemission of RbMg2Tl4HgI10, polymorph F1”.)

A hole in Mg1's 1s shell, on a 2×2×2 mesh. The settings with the hole are below, and then the last cycles without it and with it.

```
ENCUT = 450
LREAL = Auto
NBANDS = 124
ISMEAR = 0
SIGMA = 0.03
NELECT = 232.0
METAGGA = R2SCAN
ICORELEVEL = 2
CLNT = 1
CLN = 1
CLL = 0
CLZ = 1

       N       E                     dE             d eps       ncg     rms          rms(c)
DAV:   4    -0.151066262467E+04    0.50643E-06   -0.27148E-06   680   0.991E-03    0.911E-03
DAV:   5    -0.151066262436E+04    0.30756E-06   -0.17335E-06   650   0.705E-03
   1 F= -.15106626E+04 E0= -.15106626E+04  d E =-.900818E-19
the core state eigenenergies are
   1-  1s  -1274.8534

       N       E                     dE             d eps       ncg     rms          rms(c)
DAV:  14    -0.184300049160E+04   -0.13174E-03   -0.51562E-05   675   0.263E-02    0.720E-02
DAV:  15    -0.184300052043E+04   -0.28822E-04   -0.27224E-05   665   0.153E-02
   1 F= -.18430005E+04 E0= -.18430005E+04  d E =-.590760E-19
```

The transitions use 1020 bands on a 3×3×3 mesh, and are amplified 60000 times. These are VASP's rows round the strongest, with the energy in eV on its own scale and ε₂ along xx, yy and zz, cut of the off-diagonal columns, which aren't used:

```
   1279.623301808009      0.438026797376      0.438026797376      0.290858888789
   1279.655518931858      0.609331281202      0.609331281202      0.320958431592
   1279.687736055707      0.668716581380      0.668716581380      0.383800612581
   1279.719953179556      0.577816160496      0.577816160496      0.476748419353
   1279.752170303406      0.606687618211      0.606687618211      0.510331226876
   1279.784387427255      0.942745195732      0.942745195732      0.396869865065
   1279.816604551104      1.315857699267      1.315857699267      0.304253293932
   1279.848821674953      1.221931465380      1.221931465380      0.298339850337
   1279.881038798802      0.873569199000      0.873569199000      0.253445048686
   1279.913255922652      0.655204508536      0.655204508536      0.348247272863
   1279.945473046501      0.471956834578      0.471956834578      0.812609936972
   1279.977690170350      0.302263375247      0.302263375247      1.596055633044
   1280.009907294199      0.227855245279      0.227855245279      2.179862117690
```

In the strongest row the mean of xx, yy and zz is 0.979, so before any further broadening σ = 1279.8 eV × (0.979/60000) × 1607 Å³/(ħc = 1973.3 eV Å) = 1.7 Mb, as 1 Å² is 100 Mb. The table's scale differs from the bands' by a constant, and on theirs that row is at 7.18 eV.

With the PAW file's arbitrary constant, the hole changes the energy by (-1843.001) − (-1510.663) = -332.338 eV, and the lowest empty level is at 4.018 eV. So on the scale with that constant, which isn't the photon's energy, the transitions begin at -328.320 eV. This site stands for Mg1.

A hole in I1's 1s shell, on a 2×2×2 mesh. The settings with the hole are below, and then the last cycles without it and with it.

```
ENCUT = 450
LREAL = Auto
NBANDS = 120
ISMEAR = 0
SIGMA = 0.03
METAGGA = R2SCAN
ICORELEVEL = 2
CLNT = 2
CLN = 1
CLL = 0
CLZ = 1
NELECT = 224.0

       N       E                     dE             d eps       ncg     rms          rms(c)
DAV:   6    -0.149650399626E+04    0.42049E-03   -0.21293E-03  1785   0.888E-02    0.640E-02
DAV:   7    -0.149650403035E+04   -0.34083E-04   -0.33775E-04  1590   0.378E-02
   1 F= -.14965040E+04 E0= -.14965040E+04  d E =-.149723E-18
the core state eigenenergies are
   5-  1s -33095.1380  2s  -5133.4610  2p  -4613.1118  3s  -1040.9777  3p   -871.1697
       3d   -617.0869  4s   -180.8761  4p   -127.0983  4d    -48.0404

       N       E                     dE             d eps       ncg     rms          rms(c)
DAV:  17    -0.910496905511E+03   -0.55559E-04   -0.10960E-03  1800   0.543E-02    0.158E-01
DAV:  18    -0.910496874430E+03    0.31081E-04   -0.12626E-04  1350   0.270E-02
   1 F= -.91049687E+03 E0= -.91049687E+03  d E =-.116765E-19
```

The transitions use 1020 bands on a 3×3×3 mesh, and are amplified 4e+07 times. These are VASP's rows round the strongest, with the energy in eV on its own scale and ε₂ along xx, yy and zz, cut of the off-diagonal columns, which aren't used:

```
  32998.126581580153      0.050094454280      0.041213976771      0.227290215289
  32998.151225673791      0.067589870021      0.046084727494      0.262986478090
  32998.175869767438      0.088426869878      0.075796234628      0.252283864817
  32998.200513861077      0.116891342546      0.125076418288      0.234440065729
  32998.225157954716      0.162029324621      0.173839527384      0.253221607488
  32998.249802048354      0.210732883191      0.203526901330      0.298418768813
  32998.274446142001      0.233231580041      0.216591281682      0.331951143811
  32998.299090235640      0.213719855562      0.217261945664      0.329433367662
  32998.323734329279      0.167421443914      0.198144217367      0.294213744249
  32998.348378422925      0.124427453526      0.161994214658      0.244549133090
  32998.373022516564      0.101121534154      0.128913025192      0.198859114883
  32998.397666610203      0.101379269257      0.120936591893      0.169215659726
  32998.422310703842      0.121848624092      0.139466927710      0.156007448128
```

In the strongest row the mean of xx, yy and zz is 0.261, so before any further broadening σ = 32998.3 eV × (0.261/4e+07) × 1607 Å³/(ħc = 1973.3 eV Å) = 0.0175 Mb, as 1 Å² is 100 Mb. The table's scale differs from the bands' by a constant, and on theirs that row is at 21.79 eV.

With the PAW file's arbitrary constant, the hole changes the energy by (-910.497) − (-1496.504) = 586.007 eV, and the lowest empty level is at 4.527 eV. So on the scale with that constant, which isn't the photon's energy, the transitions begin at 590.534 eV. This site stands for I1.

A hole in I2's 1s shell, on a 2×2×2 mesh. The settings with the hole are below, and then the last cycles without it and with it.

```
ENCUT = 450
LREAL = Auto
NBANDS = 120
ISMEAR = 0
SIGMA = 0.03
METAGGA = R2SCAN
ICORELEVEL = 2
CLNT = 2
CLN = 1
CLL = 0
CLZ = 1
NELECT = 224.0

       N       E                     dE             d eps       ncg     rms          rms(c)
DAV:   6    -0.149650404295E+04    0.40331E-03   -0.20068E-03  1150   0.861E-02    0.656E-02
DAV:   7    -0.149650407518E+04   -0.32227E-04   -0.32123E-04   990   0.366E-02
   1 F= -.14965041E+04 E0= -.14965041E+04  d E =-.161955E-18
the core state eigenenergies are
   5-  1s -33095.0179  2s  -5133.3447  2p  -4612.9950  3s  -1040.8681  3p   -871.0600
       3d   -616.9766  4s   -180.7780  4p   -127.0014  4d    -47.9472

       N       E                     dE             d eps       ncg     rms          rms(c)
DAV:  13    -0.910562997684E+03   -0.82268E-04   -0.10676E-03  1310   0.648E-02    0.137E-01
DAV:  14    -0.910562987863E+03    0.98203E-05   -0.49241E-05   710   0.158E-02
   1 F= -.91056299E+03 E0= -.91056299E+03  d E =-.200178E-17
```

The transitions use 1020 bands on a 3×3×3 mesh, and are amplified 4e+07 times. These are VASP's rows round the strongest, with the energy in eV on its own scale and ε₂ along xx, yy and zz, cut of the off-diagonal columns, which aren't used:

```
  32999.917644404653      0.181983854531      0.181983854531      0.116379444606
  32999.942288622129      0.157761875338      0.157761875338      0.086693000373
  32999.966932839605      0.166935479599      0.166935479599      0.101630355270
  32999.991577057081      0.211790813620      0.211790813620      0.140257623125
  33000.016221274556      0.276858672317      0.276858672317      0.158982735452
  33000.040865492032      0.333684545748      0.333684545748      0.142891064487
  33000.065509709508      0.357806759983      0.357806759983      0.121764621427
  33000.090153926983      0.347694354402      0.347694354402      0.132261523704
  33000.114798144459      0.315042015606      0.315042015606      0.176993696379
  33000.139442361935      0.276784001682      0.276784001682      0.213329078409
  33000.164086579411      0.245585012463      0.245585012463      0.200139433141
  33000.188730796886      0.220811069712      0.220811069712      0.158203752681
  33000.213375014362      0.205334424125      0.205334424125      0.132474331057
```

In the strongest row the mean of xx, yy and zz is 0.279, so before any further broadening σ = 33000.1 eV × (0.279/4e+07) × 1607 Å³/(ħc = 1973.3 eV Å) = 0.0188 Mb, as 1 Å² is 100 Mb. The table's scale differs from the bands' by a constant, and on theirs that row is at 23.58 eV.

With the PAW file's arbitrary constant, the hole changes the energy by (-910.563) − (-1496.504) = 585.941 eV, and the lowest empty level is at 4.595 eV. So on the scale with that constant, which isn't the photon's energy, the transitions begin at 590.536 eV. This site stands for I2.

### RbMgI3, a competing phase

Within 0.02 Å its space group is Pnma, and its cell of 20 atoms has these vectors in Å, which fix x, y and z: a₁ = (0.0000, -4.3878, 0.0000); a₂ = (-10.1933, 0.0000, 0.0000); a₃ = (0.0000, 0.0000, -16.6306). Each atom's number in VASP's tables for this cell (a supercell has its own), its site and its fractional coordinates are:

(This output is printed above, under “Field gradients at the nuclei of RbMg2Tl4HgI10, polymorph F1”.)

(This table is printed above, under “NMR shieldings of RbMg2Tl4HgI10, polymorph F1”.)

Its holes are made in a supercell of 60 atoms, in which a hole's images lie at least 11.1 Å away. The electron leaves the cell, whose charge a uniform background cancels.

With this electronic permittivity, from r²SCAN for independent particles, the images' energy is 0.382 eV.

(This output is printed above, under “Core-level photoemission of RbMg2Tl4HgI10, polymorph F1”.)

A hole in Mg1's 1s shell, on a 2×2×1 mesh. The settings with the hole are below, and then the last cycles without it and with it.

```
ENCUT = 450
LREAL = Auto
NBANDS = 193
ISMEAR = 0
SIGMA = 0.03
NELECT = 368.0
METAGGA = R2SCAN
ICORELEVEL = 2
CLNT = 1
CLN = 1
CLL = 0
CLZ = 1

       N       E                     dE             d eps       ncg     rms          rms(c)
DAV:  13    -0.120010468333E+04   -0.89359E-04   -0.10617E-03  1635   0.540E-02    0.174E-01
DAV:  14    -0.120010466367E+04    0.19666E-04   -0.63465E-05   960   0.207E-02
   1 F= -.12001047E+04 E0= -.12001047E+04  d E =-.104308E-17
the core state eigenenergies are
   1-  1s  -1276.0711

       N       E                     dE             d eps       ncg     rms          rms(c)
DAV:  23    -0.153105642764E+04    0.48871E-04   -0.11813E-03  1710   0.588E-02    0.162E-01
DAV:  24    -0.153105641093E+04    0.16713E-04   -0.57434E-05   975   0.196E-02
   1 F= -.15310564E+04 E0= -.15310564E+04  d E =-.150491E-27
```

The transitions use 1440 bands on a 3×2×2 mesh, and are amplified 60000 times. These are VASP's rows round the strongest, with the energy in eV on its own scale and ε₂ along xx, yy and zz, cut of the off-diagonal columns, which aren't used:

```
   1277.749061968555      0.573788377997      0.845630993588      0.139660588778
   1277.781530576659      0.624755091327      0.715546180164      0.180279031511
   1277.813999184763      0.618481433477      0.631060716875      0.199585234137
   1277.846467792867      0.881452304783      0.538792231310      0.195301662855
   1277.878936400971      1.450751835043      0.609905630671      0.259325370187
   1277.911405009075      1.576750942739      0.887038596223      0.402121282619
   1277.943873617179      1.075176293418      1.291102985769      0.502321490447
   1277.976342225284      0.593200610219      1.621928375260      0.455826875336
   1278.008810833388      0.384380520651      1.468138561495      0.326374269438
   1278.041279441491      0.277691005142      0.843377450289      0.305667676236
   1278.073748049596      0.262140204802      0.410767639677      0.632510995870
   1278.106216657700      0.275974022905      0.298048051922      1.026993132943
   1278.138685265804      0.265701850404      0.231305318051      0.898931579284
```

In the strongest row the mean of xx, yy and zz is 0.956, so before any further broadening σ = 1277.9 eV × (0.956/60000) × 2231 Å³/(ħc = 1973.3 eV Å) = 2.3 Mb, as 1 Å² is 100 Mb. The table's scale differs from the bands' by a constant, and on theirs that row is at 5.31 eV.

With the PAW file's arbitrary constant, the hole changes the energy by (-1531.056) − (-1200.105) = -330.952 eV, and the lowest empty level is at 2.656 eV. So on the scale with that constant, which isn't the photon's energy, the transitions begin at -328.296 eV. This site stands for Mg1.

The K edge of Rb1 gave nothing, since it stopped with an error.

A hole in I1's 1s shell, on a 2×2×1 mesh. The settings with the hole are below, and then the last cycles without it and with it.

```
ENCUT = 450
LREAL = Auto
NBANDS = 189
ISMEAR = 0
SIGMA = 0.03
METAGGA = R2SCAN
ICORELEVEL = 2
CLNT = 3
CLN = 1
CLL = 0
CLZ = 1
NELECT = 360.0

       N       E                     dE             d eps       ncg     rms          rms(c)
DAV:   8    -0.118594656509E+04   -0.98456E-04   -0.44938E-04  1635   0.345E-02    0.186E-01
DAV:   9    -0.118594655527E+04    0.98214E-05   -0.12339E-05   960   0.861E-03
   1 F= -.11859466E+04 E0= -.11859466E+04  d E =-.197677E-18
the core state eigenenergies are
  25-  1s -33095.8536  2s  -5134.1841  2p  -4613.8340  3s  -1041.7103  3p   -871.9021
       3d   -617.8187  4s   -181.6230  4p   -127.8465  4d    -48.7937

       N       E                     dE             d eps       ncg     rms          rms(c)
DAV:   4    -0.598726811441E+03    0.19441E-04   -0.11329E-05  1020   0.435E-03    0.629E-03
DAV:   5    -0.598726815604E+03   -0.41631E-05   -0.10471E-06   960   0.206E-03
   1 F= -.59872682E+03 E0= -.59872682E+03  d E =-.770729E-20
```

The transitions use 1440 bands on a 3×2×2 mesh, and are amplified 4e+07 times. These are VASP's rows round the strongest, with the energy in eV on its own scale and ε₂ along xx, yy and zz, cut of the off-diagonal columns, which aren't used:

```
  32980.913459386851      0.001666415439      0.000002433124      0.007502260504
  32980.938122537169      0.006984855631      0.000010257235      0.031928497069
  32980.962785687479      0.020707335691      0.000030864200      0.097262917478
  32980.987448837797      0.046678693506      0.000071176296      0.227020920821
  32981.012111988108      0.082697505514      0.000128117469      0.413809153497
  32981.036775138426      0.113825133769      0.000174450341      0.575885427011
  32981.061438288743      0.121131881794      0.000176887010      0.607981073088
  32981.086101439054      0.101966626398      0.000137562470      0.501302263146
  32981.110764589372      0.070373252927      0.000085767414      0.338967669014
  32981.135427739682      0.046193836292      0.000046023563      0.221639853939
  32981.160090890000      0.040455156449      0.000027801476      0.197231505020
  32981.184754040318      0.041198249115      0.000022389472      0.202894272938
  32981.209417190628      0.031677961565      0.000016210894      0.156379572161
```

In the strongest row the mean of xx, yy and zz is 0.243, so before any further broadening σ = 32981.1 eV × (0.243/4e+07) × 2231 Å³/(ħc = 1973.3 eV Å) = 0.0227 Mb, as 1 Å² is 100 Mb. The table's scale differs from the bands' by a constant, and on theirs that row is at 4.57 eV.

With the PAW file's arbitrary constant, the hole changes the energy by (-598.727) − (-1185.947) = 587.220 eV, and the lowest empty level is at 4.504 eV. So on the scale with that constant, which isn't the photon's energy, the transitions begin at 591.724 eV. This site stands for I1.

A hole in I2's 1s shell, on a 2×2×1 mesh. The settings with the hole are below, and then the last cycles without it and with it.

```
ENCUT = 450
LREAL = Auto
NBANDS = 189
ISMEAR = 0
SIGMA = 0.03
METAGGA = R2SCAN
ICORELEVEL = 2
CLNT = 3
CLN = 1
CLL = 0
CLZ = 1
NELECT = 360.0

       N       E                     dE             d eps       ncg     rms          rms(c)
DAV:   8    -0.118594705714E+04   -0.10054E-03   -0.44423E-04  1635   0.341E-02    0.188E-01
DAV:   9    -0.118594704629E+04    0.10854E-04   -0.12430E-05   960   0.862E-03
   1 F= -.11859470E+04 E0= -.11859470E+04  d E =-.210698E-18
the core state eigenenergies are
  25-  1s -33096.1668  2s  -5134.4970  2p  -4614.1469  3s  -1042.0240  3p   -872.2158
       3d   -618.1323  4s   -181.9383  4p   -128.1620  4d    -49.1095

       N       E                     dE             d eps       ncg     rms          rms(c)
DAV:  16    -0.598475519326E+03    0.92258E-04   -0.22694E-03  1680   0.828E-02    0.153E-01
DAV:  17    -0.598475480487E+03    0.38839E-04   -0.23881E-04  1395   0.286E-02
   1 F= -.59847548E+03 E0= -.59847548E+03  d E =-.567053E-12
```

The transitions use 1440 bands on a 3×2×2 mesh, and are amplified 4e+07 times. These are VASP's rows round the strongest, with the energy in eV on its own scale and ε₂ along xx, yy and zz, cut of the off-diagonal columns, which aren't used:

```
  32980.987180703618      0.093507327234      0.196290712667      0.027790876134
  32981.011845141431      0.036968839866      0.335097293974      0.011190879659
  32981.036509579244      0.009250265927      0.395380377972      0.002905912415
  32981.061174017057      0.001634663507      0.366995494690      0.000594806979
  32981.085838454863      0.000704499141      0.394584478552      0.000314905263
  32981.110502892676      0.001067845786      0.583967700258      0.000475158796
  32981.135167330489      0.001430733956      0.786658151686      0.000651476996
  32981.159831768302      0.003015373690      0.755965167804      0.000982160760
  32981.184496206115      0.014854844745      0.489336860004      0.003265588584
  32981.209160643921      0.062360308827      0.209296161836      0.012696402740
  32981.233825081734      0.167437504701      0.058547066110      0.033733716235
  32981.258489519547      0.280850930525      0.011099870309      0.056482188629
  32981.283153957360      0.294250501568      0.001964836870      0.059244893832
```

In the strongest row the mean of xx, yy and zz is 0.263, so before any further broadening σ = 32981.1 eV × (0.263/4e+07) × 2231 Å³/(ħc = 1973.3 eV Å) = 0.0245 Mb, as 1 Å² is 100 Mb. The table's scale differs from the bands' by a constant, and on theirs that row is at 4.65 eV.

With the PAW file's arbitrary constant, the hole changes the energy by (-598.475) − (-1185.947) = 587.472 eV, and the lowest empty level is at 4.419 eV. So on the scale with that constant, which isn't the photon's energy, the transitions begin at 591.891 eV. This site stands for I2.

A hole in I3's 1s shell, on a 2×2×1 mesh. The settings with the hole are below, and then the last cycles without it and with it.

```
ENCUT = 450
LREAL = Auto
NBANDS = 189
ISMEAR = 0
SIGMA = 0.03
METAGGA = R2SCAN
ICORELEVEL = 2
CLNT = 3
CLN = 1
CLL = 0
CLZ = 1
NELECT = 360.0

       N       E                     dE             d eps       ncg     rms          rms(c)
DAV:   8    -0.118594696922E+04   -0.98294E-04   -0.42686E-04  1635   0.335E-02    0.179E-01
DAV:   9    -0.118594695837E+04    0.10848E-04   -0.12396E-05   960   0.860E-03
   1 F= -.11859470E+04 E0= -.11859470E+04  d E =-.222559E-18
the core state eigenenergies are
  25-  1s -33096.3927  2s  -5134.7227  2p  -4614.3725  3s  -1042.2507  3p   -872.4425
       3d   -618.3588  4s   -182.1675  4p   -128.3915  4d    -49.3394

       N       E                     dE             d eps       ncg     rms          rms(c)
DAV:  36    -0.598309621584E+03    0.46277E-03   -0.28689E-03  1695   0.908E-02    0.499E-01
DAV:  37    -0.598309621567E+03    0.17379E-07   -0.43027E-04  1530   0.371E-02
   1 F= -.59830962E+03 E0= -.59830962E+03  d E =-.221403E-11
```

The transitions use 1440 bands on a 3×2×2 mesh, and are amplified 4e+07 times. These are VASP's rows round the strongest, with the energy in eV on its own scale and ε₂ along xx, yy and zz, cut of the off-diagonal columns, which aren't used:

```
  32980.907377898533      0.072769288660      0.001583213914      0.015428889695
  32980.932043029883      0.033145920447      0.004686611864      0.010036356586
  32980.956708161233      0.049939433347      0.022493235298      0.024774066908
  32980.981373292583      0.128111647285      0.078516073790      0.068166197698
  32981.006038423940      0.233431375418      0.190827057141      0.129172931562
  32981.030703555291      0.288885573127      0.329569038765      0.173518750245
  32981.055368686641      0.268447725206      0.420156837646      0.184172881581
  32981.080033817991      0.216027388122      0.442495742769      0.172600982562
  32981.104698949341      0.152723273050      0.493276880388      0.146845530935
  32981.129364080691      0.083208353239      0.629302197760      0.108887582019
  32981.154029212041      0.032515876673      0.711987772815      0.067438180524
  32981.178694343391      0.010165569793      0.612249501498      0.036990262160
  32981.203359474741      0.003259779335      0.420213912455      0.026948206133
```

In the strongest row the mean of xx, yy and zz is 0.291, so before any further broadening σ = 32981.1 eV × (0.291/4e+07) × 2231 Å³/(ħc = 1973.3 eV Å) = 0.0271 Mb, as 1 Å² is 100 Mb. The table's scale differs from the bands' by a constant, and on theirs that row is at 4.57 eV.

With the PAW file's arbitrary constant, the hole changes the energy by (-598.310) − (-1185.947) = 587.637 eV, and the lowest empty level is at 4.327 eV. So on the scale with that constant, which isn't the photon's energy, the transitions begin at 591.965 eV. This site stands for I3.

### MgI2, a competing phase

Within 0.02 Å its space group is P-3m1, and its cell of 3 atoms has these vectors in Å, which fix x, y and z: a₁ = (4.1564, 0.0000, 0.0000); a₂ = (-2.0782, 3.5996, 0.0000); a₃ = (0.0000, 0.0000, 6.8996). Each atom's number in VASP's tables for this cell (a supercell has its own), its site and its fractional coordinates are:

```
  1 Mg1   0.00000 0.00000 0.00000
  2 I1    0.66667 0.33333 0.24156
  3 I1    0.33333 0.66667 0.75844
```

| Site | Atoms in the cell | Neighbours (within 1.2 times either atom's nearest, as they are or scaled by covalent radii, with no atom but hydrogen between; a cation among anions lists only those) |
| --- | --- | --- |
| Mg1 | 1 | 6 I at 2.92 Å |
| I1 | 2 | 3 Mg at 2.92 Å |

Its holes are made in a supercell of 36 atoms, in which a hole's images lie at least 10.8 Å away. The electron leaves the cell, whose charge a uniform background cancels.

With this electronic permittivity, from r²SCAN for independent particles, the images' energy is 0.448 eV.

(This output is printed above, under “Core-level photoemission of RbMg2Tl4HgI10, polymorph F1”.)

A hole in Mg1's 1s shell, on a 2×2×2 mesh. The settings with the hole are below, and then the last cycles without it and with it.

```
ENCUT = 450
LREAL = Auto
NBANDS = 108
ISMEAR = 0
SIGMA = 0.03
NELECT = 200.0
METAGGA = R2SCAN
ICORELEVEL = 2
CLNT = 1
CLN = 1
CLL = 0
CLZ = 1

       N       E                     dE             d eps       ncg     rms          rms(c)
DAV:  11    -0.697282186657E+03    0.38576E-04   -0.56369E-05  1635   0.324E-02    0.850E-02
DAV:  12    -0.697282197117E+03   -0.10460E-04   -0.29087E-04  2385   0.456E-02
   1 F= -.69728220E+03 E0= -.69728220E+03  d E =-.540851E-19
the core state eigenenergies are
   1-  1s  -1274.7866

       N       E                     dE             d eps       ncg     rms          rms(c)
DAV:  15    -0.102964547863E+04    0.13223E-03   -0.17037E-04  2100   0.351E-02    0.162E-01
DAV:  16    -0.102964548938E+04   -0.10743E-04   -0.19119E-05  1320   0.145E-02
   1 F= -.10296455E+04 E0= -.10296455E+04  d E =-.530115E-46
```

The transitions use 840 bands on a 3×3×3 mesh, and are amplified 60000 times. These are VASP's rows round the strongest, with the energy in eV on its own scale and ε₂ along xx, yy and zz, cut of the off-diagonal columns, which aren't used:

```
   1279.439947030074      1.411423581971      1.234471246132      0.583896234164
   1279.472574287387      1.588628438519      1.735630238933      0.807980921035
   1279.505201544701      1.504060157131      1.675594084171      0.988963906823
   1279.537828802014      1.275373939456      1.224824664824      1.157298907347
   1279.570456059328      1.022084809126      0.989262502886      1.981972009625
   1279.603083316642      0.842042014969      0.889005575643      3.573312802320
   1279.635710573956      0.832612955889      0.665450683150      4.988303259463
   1279.668337831269      0.815959739965      0.400031949211      4.732824913048
   1279.700965088583      0.684349113525      0.289591853089      2.998014935381
   1279.733592345896      0.640586872310      0.369798987218      1.847931287044
   1279.766219603210      0.606400459940      0.393389791216      1.407833987525
   1279.798846860524      0.606450464502      0.339530313046      1.068757132744
   1279.831474117837      0.672867323148      0.393593704203      0.998385483659
```

In the strongest row the mean of xx, yy and zz is 2.16, so before any further broadening σ = 1279.6 eV × (2.16/60000) × 1239 Å³/(ħc = 1973.3 eV Å) = 2.89 Mb, as 1 Å² is 100 Mb. The table's scale differs from the bands' by a constant, and on theirs that row is at 7.00 eV.

With the PAW file's arbitrary constant, the hole changes the energy by (-1029.645) − (-697.282) = -332.363 eV, and the lowest empty level is at 4.187 eV. So on the scale with that constant, which isn't the photon's energy, the transitions begin at -328.176 eV. This site stands for Mg1.

A hole in I1's 1s shell, on a 2×2×2 mesh. The settings with the hole are below, and then the last cycles without it and with it.

```
ENCUT = 450
LREAL = Auto
NBANDS = 104
ISMEAR = 0
SIGMA = 0.03
METAGGA = R2SCAN
ICORELEVEL = 2
CLNT = 2
CLN = 1
CLL = 0
CLZ = 1
NELECT = 192.0

       N       E                     dE             d eps       ncg     rms          rms(c)
DAV:   6    -0.683129387504E+03    0.23157E-03   -0.12160E-03  1920   0.808E-02    0.529E-02
DAV:   7    -0.683129410681E+03   -0.23177E-04   -0.21265E-04  1905   0.323E-02
   1 F= -.68312941E+03 E0= -.68312941E+03  d E =-.113645E-15
the core state eigenenergies are
  13-  1s -33095.1546  2s  -5133.4845  2p  -4613.1343  3s  -1041.0131  3p   -871.2049
       3d   -617.1210  4s   -180.9313  4p   -127.1556  4d    -48.1040

       N       E                     dE             d eps       ncg     rms          rms(c)
DAV:  13    -0.968260694811E+02    0.13764E-03   -0.35481E-04  2040   0.516E-02    0.226E-01
DAV:  14    -0.968260808381E+02   -0.11357E-04   -0.24311E-04  1920   0.498E-02
   1 F= -.96826081E+02 E0= -.96826081E+02  d E =-.266475E-21
```

The transitions use 840 bands on a 3×3×3 mesh, and are amplified 4e+07 times. These are VASP's rows round the strongest, with the energy in eV on its own scale and ε₂ along xx, yy and zz, cut of the off-diagonal columns, which aren't used:

```
  32982.435348835774      0.322561784369      0.365081279811      0.031714003771
  32982.460024643180      0.500053179732      0.416962384445      0.035828976151
  32982.484700450586      0.654013517802      0.463702680242      0.037307315949
  32982.509376257993      0.764535010570      0.487737383184      0.041326147666
  32982.534052065399      0.857697725601      0.525034940019      0.058017812586
  32982.558727872805      0.881451522848      0.622238651460      0.082348045933
  32982.583403680212      0.772711516982      0.745886509894      0.092802562262
  32982.608079487625      0.571875953053      0.741832121242      0.080112155757
  32982.632755295032      0.398417726578      0.533627816780      0.065270740772
  32982.657431102438      0.296860283102      0.291414746873      0.083952763321
  32982.682106909844      0.210855535062      0.191726884868      0.157497011946
  32982.706782717250      0.122994552248      0.202732076570      0.264278855578
  32982.731458524657      0.072654689939      0.204425749888      0.348669823502
```

In the strongest row the mean of xx, yy and zz is 0.537, so before any further broadening σ = 32982.6 eV × (0.537/4e+07) × 1239 Å³/(ħc = 1973.3 eV Å) = 0.0278 Mb, as 1 Å² is 100 Mb. The table's scale differs from the bands' by a constant, and on theirs that row is at 6.10 eV.

With the PAW file's arbitrary constant, the hole changes the energy by (-96.826) − (-683.129) = 586.303 eV, and the lowest empty level is at 5.861 eV. So on the scale with that constant, which isn't the photon's energy, the transitions begin at 592.164 eV. This site stands for I1.

### Hg, a competing phase

Within 0.02 Å its space group is C2, and its cell of 3 atoms has these vectors in Å, which fix x, y and z: a₁ = (3.0680, 0.0324, 0.2321); a₂ = (1.0331, 2.8904, 0.2368); a₃ = (1.8014, 1.2464, 8.8057). Each atom's number in VASP's tables for this cell (a supercell has its own), its site and its fractional coordinates are:

```
  1 Hg1   0.15682 0.34215 0.16640
  2 Hg1   0.49192 0.67899 0.83347
  3 Hg2   0.82803 0.00505 0.49979
```

(This table is printed above, under “Field gradients at the nuclei of RbMg2Tl4HgI10, polymorph F1”.)

Its holes are made in a supercell of 36 atoms, in which a hole's images lie at least 10.3 Å away. It has no gap, so the electron stays in the cell, at the Fermi level.

### The spectra

Each is the mean over directions and sites, broadened by a Gaussian of 0.7 eV and a Lorentzian of 0.4 eV. Energies are counted from where the reference's curve first reaches half its greatest height. Two crystals' maxima need not be the same features. So the reference's whole curve is moved, in steps of 0.01 eV up to 4 either way, and scaled, until it fits the other best by least squares, leaving out the last 4 eV. The misfit is the root mean square of what is left, as a share of the curve's own, and the shift is given only where that is under 15%. Transitions are kept up to 20 eV above the lowest empty level, or until bands run out, so an edge with weak low states ends soon after its main peak. A charged cell's images would raise a tightly bound final state by their energy and lower a free one by as much, so they aren't corrected for. The error bar is the largest of the difference between two crystals' image energies, the fit's own uncertainty, taken as half the range of shifts whose misfit is within a tenth of the best, and the spectra's step of 0.05 eV. Hg's edge in RbMg2Tl4HgI10 wasn't calculated. Tl's edge in RbMg2Tl4HgI10 wasn't calculated. Rb's curve in F1-2 rests only on Rb1 (of 2 sites). No edge came from Rb2, which may differ. Rb's edge in RbMgI3 has no result. In F1-1 these sites' edges stand in for their element's other sites: Mg1 (of 2 sites); Rb2 (of 2 sites); I1, I2, I4, I5, I6, I7, I8 and I10 (of 10 sites). In F1-2 these sites' edges stand in for their element's other sites: Mg2 and Mg3 (of 4 sites); I1, I3, I5, I6, I10, I11, I18 and I19 (of 20 sites). Transitions were kept up to at most 20 eV above the lowest empty level, and these curves end within 1 eV of their highest point: I's in RbMg2Tl4HgI10 (F1), Tl4HgI6 and MgTl4I6. So their main peak may be missing from the maxima, and a zero that one of them sets is only at half the height that it had reached.

#### Mg

The curves' zero, the half height of MgTl4I6's, lies at -326.26 eV on the scale with the file's constant. The cross-sections are in Mb per atom.

| Energy (eV) | RbMg2Tl4HgI10 (F1) | MgTl4I6 | RbMgI3 | MgI2 |
| --- | --- | --- | --- | --- |
| -5.10 | 0.00283 | 0.00144 | 0.00174 | 0.00123 |
| -4.85 | 0.00336 | 0.00207 | 0.00248 | 0.00204 |
| -4.60 | 0.00387 | 0.00282 | 0.00326 | 0.00281 |
| -4.35 | 0.00443 | 0.0035 | 0.00378 | 0.00342 |
| -4.10 | 0.0051 | 0.0041 | 0.00427 | 0.00393 |
| -3.85 | 0.00594 | 0.0048 | 0.00487 | 0.0045 |
| -3.60 | 0.00698 | 0.00555 | 0.0056 | 0.00513 |
| -3.35 | 0.00827 | 0.00637 | 0.00645 | 0.00586 |
| -3.10 | 0.00993 | 0.00731 | 0.00752 | 0.00674 |
| -2.85 | 0.0122 | 0.00851 | 0.00898 | 0.00777 |
| -2.60 | 0.0155 | 0.00999 | 0.0112 | 0.00901 |
| -2.35 | 0.0205 | 0.0119 | 0.0143 | 0.0105 |
| -2.10 | 0.0281 | 0.0145 | 0.0178 | 0.0125 |
| -1.85 | 0.0408 | 0.0181 | 0.0206 | 0.015 |
| -1.60 | 0.0659 | 0.0238 | 0.0232 | 0.0183 |
| -1.35 | 0.118 | 0.0334 | 0.0277 | 0.023 |
| -1.10 | 0.21 | 0.0514 | 0.036 | 0.0299 |
| -0.85 | 0.341 | 0.085 | 0.0512 | 0.0412 |
| -0.60 | 0.475 | 0.143 | 0.0826 | 0.0621 |
| -0.35 | 0.551 | 0.231 | 0.153 | 0.107 |
| -0.10 | 0.547 | 0.345 | 0.3 | 0.202 |
| +0.15 | 0.507 | 0.464 | 0.538 | 0.378 |
| +0.40 | 0.474 | 0.563 | 0.794 | 0.631 |
| +0.65 | 0.438 | 0.647 | 0.943 | 0.879 |
| +0.90 | 0.377 | 0.726 | 0.929 | 0.989 |
| +1.15 | 0.3 | 0.757 | 0.78 | 0.906 |
| +1.40 | 0.237 | 0.692 | 0.563 | 0.706 |
| +1.65 | 0.206 | 0.56 | 0.375 | 0.5 |
| +1.90 | 0.201 | 0.435 | 0.273 | 0.358 |
| +2.15 | 0.201 | 0.338 | 0.234 | 0.284 |
| +2.40 | 0.195 | 0.256 | 0.212 | 0.247 |
| +2.65 | 0.184 | 0.191 | 0.189 | 0.221 |
| +2.90 | 0.176 | 0.151 | 0.167 | 0.193 |
| +3.15 | 0.179 | 0.127 | 0.15 | 0.163 |
| +3.40 | 0.193 | 0.112 | 0.136 | 0.135 |
| +3.65 | 0.215 | 0.102 | 0.126 | 0.113 |
| +3.90 | 0.239 | 0.0975 | 0.121 | 0.096 |
| +4.15 | 0.256 | 0.0945 | 0.118 | 0.0837 |
| +4.40 | 0.259 | 0.0931 | 0.114 | 0.0758 |
| +4.65 | 0.248 | 0.0951 | 0.11 | 0.0734 |
| +4.90 | 0.226 | 0.103 | 0.107 | 0.0755 |
| +5.15 | 0.196 | 0.12 | 0.108 | 0.0801 |
| +5.40 | 0.169 | 0.139 | 0.11 | 0.0855 |
| +5.65 | 0.151 | 0.154 | 0.112 | 0.0908 |
| +5.90 | 0.143 | 0.155 | 0.116 | 0.0964 |
| +6.15 | 0.14 | 0.144 | 0.123 | 0.106 |
| +6.40 | 0.139 | 0.13 | 0.134 | 0.122 |
| +6.65 | 0.139 | 0.121 | 0.148 | 0.146 |
| +6.90 | 0.139 | 0.116 | 0.163 | 0.173 |
| +7.15 | 0.137 | 0.116 | 0.17 | 0.198 |
| +7.40 | 0.137 | 0.119 | 0.172 | 0.208 |
| +7.65 | 0.142 | 0.125 | 0.172 | 0.201 |
| +7.90 | 0.149 | 0.133 | 0.171 | 0.182 |
| +8.15 | 0.156 | 0.142 | 0.168 | 0.162 |
| +8.40 | 0.157 | 0.15 | 0.162 | 0.145 |
| +8.65 | 0.154 | 0.154 | 0.156 | 0.133 |
| +8.90 | 0.147 | 0.153 | 0.153 | 0.128 |
| +9.15 | 0.14 | 0.151 | 0.152 | 0.13 |
| +9.40 | 0.133 | 0.15 | 0.153 | 0.137 |
| +9.65 | 0.128 | 0.153 | 0.152 | 0.147 |
| +9.90 | 0.124 | 0.16 | 0.148 | 0.16 |
| +10.15 | 0.123 | 0.169 | 0.143 | 0.171 |
| +10.40 | 0.123 | 0.173 | 0.141 | 0.174 |
| +10.65 | 0.128 | 0.171 | 0.143 | 0.167 |
| +10.90 | 0.135 | 0.165 | 0.147 | 0.155 |
| +11.15 | 0.142 | 0.163 | 0.149 | 0.148 |
| +11.40 | 0.146 | 0.166 | 0.147 | 0.15 |
| +11.65 | 0.15 | 0.172 | 0.141 | 0.152 |
| +11.90 | 0.16 | 0.175 | 0.134 | 0.15 |
| +12.15 | 0.177 | 0.172 | 0.13 | 0.146 |
| +12.40 | 0.196 | 0.166 | 0.131 | 0.143 |
| +12.65 | 0.214 | 0.157 | 0.137 | 0.141 |
| +12.90 | 0.227 | 0.146 | 0.145 | 0.141 |
| +13.15 | 0.232 | 0.136 | 0.155 | 0.141 |
| +13.40 | 0.227 | 0.129 | 0.161 | 0.14 |
| +13.65 | 0.214 | 0.127 | 0.161 | 0.139 |
| +13.90 | 0.202 | 0.13 | 0.159 | 0.139 |
| +14.15 | 0.192 | 0.143 | 0.154 | 0.139 |
| +14.40 | 0.181 | 0.163 | 0.149 | 0.141 |
| +14.65 | 0.169 | 0.179 | 0.145 | 0.144 |
| +14.90 | 0.158 | 0.187 | 0.146 | 0.149 |
| +15.15 | 0.15 | 0.19 | 0.151 | 0.157 |
| +15.40 | 0.145 | 0.193 | 0.156 | 0.167 |
| +15.65 | 0.14 | 0.198 | 0.158 | 0.175 |
| +15.90 | 0.132 | 0.203 | 0.157 | 0.177 |
| +16.15 | 0.123 | 0.204 | 0.157 | 0.173 |
| +16.40 | 0.115 | 0.199 | 0.157 | 0.166 |
| +16.65 | 0.109 | 0.185 | 0.155 | 0.16 |
| +16.90 |  |  |  | 0.155 |

#### Rb

The curves' zero, the half height of RbMg2Tl4HgI10 (F1)'s, lies at 276.80 eV on the scale with the file's constant. The cross-sections are in Mb per atom.

| Energy (eV) | RbMg2Tl4HgI10 (F1) |
| --- | --- |
| -6.25 | 0 |
| -6.00 | 0 |
| -5.75 | 0.0000424 |
| -5.50 | 0.0000598 |
| -5.25 | 0.000089 |
| -5.00 | 0.000123 |
| -4.75 | 0.000159 |
| -4.50 | 0.000197 |
| -4.25 | 0.000238 |
| -4.00 | 0.000284 |
| -3.75 | 0.000342 |
| -3.50 | 0.00042 |
| -3.25 | 0.000527 |
| -3.00 | 0.000678 |
| -2.75 | 0.000906 |
| -2.50 | 0.00127 |
| -2.25 | 0.0018 |
| -2.00 | 0.00252 |
| -1.75 | 0.00338 |
| -1.50 | 0.00434 |
| -1.25 | 0.00538 |
| -1.00 | 0.00665 |
| -0.75 | 0.00838 |
| -0.50 | 0.0109 |
| -0.25 | 0.0145 |
| +0.00 | 0.0197 |
| +0.25 | 0.0262 |
| +0.50 | 0.0329 |
| +0.75 | 0.037 |
| +1.00 | 0.0371 |
| +1.25 | 0.0341 |
| +1.50 | 0.0297 |
| +1.75 | 0.0254 |
| +2.00 | 0.0219 |
| +2.25 | 0.019 |
| +2.50 | 0.0166 |
| +2.75 | 0.0144 |
| +3.00 | 0.0127 |
| +3.25 | 0.0115 |
| +3.50 | 0.0108 |
| +3.75 | 0.0103 |
| +4.00 | 0.0103 |
| +4.25 | 0.0103 |
| +4.50 | 0.0102 |
| +4.75 | 0.00983 |
| +5.00 | 0.00962 |
| +5.25 | 0.00965 |
| +5.50 | 0.00986 |
| +5.75 | 0.0102 |
| +6.00 | 0.0107 |
| +6.25 | 0.011 |
| +6.50 | 0.011 |
| +6.75 | 0.0111 |
| +7.00 | 0.0115 |
| +7.25 | 0.0121 |
| +7.50 | 0.0126 |
| +7.75 | 0.013 |
| +8.00 | 0.0133 |
| +8.25 | 0.0138 |
| +8.50 | 0.0141 |
| +8.75 | 0.0144 |
| +9.00 | 0.0148 |
| +9.25 | 0.0157 |
| +9.50 | 0.0167 |
| +9.75 | 0.0174 |
| +10.00 | 0.0179 |
| +10.25 | 0.0183 |
| +10.50 | 0.0185 |
| +10.75 | 0.0182 |
| +11.00 | 0.0173 |
| +11.25 | 0.016 |
| +11.50 | 0.0149 |
| +11.75 | 0.014 |
| +12.00 | 0.0131 |
| +12.25 | 0.0123 |
| +12.50 | 0.0119 |
| +12.75 | 0.0117 |
| +13.00 | 0.0118 |
| +13.25 | 0.0122 |
| +13.50 | 0.0128 |
| +13.75 | 0.0133 |
| +14.00 | 0.0139 |
| +14.25 | 0.0147 |
| +14.50 | 0.0155 |
| +14.75 | 0.0161 |
| +15.00 | 0.0164 |
| +15.25 | 0.0165 |
| +15.50 | 0.0163 |

#### I

The curves' zero, the half height of Tl4HgI6's, lies at 591.55 eV on the scale with the file's constant. The cross-sections are in Mb per atom.

| Energy (eV) | RbMg2Tl4HgI10 (F1) | Tl4HgI6 | MgTl4I6 | RbMgI3 | MgI2 |
| --- | --- | --- | --- | --- | --- |
| -5.15 | 0.0000191 | 0.0000421 | 0.0000205 | 0 | 0 |
| -4.90 | 0.0000263 | 0.0000526 | 0.0000277 | 0.0000128 | 0.0000131 |
| -4.65 | 0.0000335 | 0.0000651 | 0.0000363 | 0.0000158 | 0.0000177 |
| -4.40 | 0.0000414 | 0.0000794 | 0.0000452 | 0.0000188 | 0.0000237 |
| -4.15 | 0.0000504 | 0.0000965 | 0.0000555 | 0.0000219 | 0.0000293 |
| -3.90 | 0.0000609 | 0.000117 | 0.0000672 | 0.000026 | 0.0000349 |
| -3.65 | 0.0000742 | 0.000144 | 0.0000794 | 0.0000314 | 0.0000407 |
| -3.40 | 0.0000902 | 0.000179 | 0.0000924 | 0.0000387 | 0.0000481 |
| -3.15 | 0.00011 | 0.000231 | 0.000107 | 0.0000478 | 0.0000561 |
| -2.90 | 0.000137 | 0.000318 | 0.000125 | 0.000059 | 0.0000672 |
| -2.65 | 0.000179 | 0.000495 | 0.000147 | 0.0000731 | 0.0000812 |
| -2.40 | 0.000256 | 0.0009 | 0.000175 | 0.0000901 | 0.000098 |
| -2.15 | 0.000415 | 0.00172 | 0.000211 | 0.000111 | 0.000119 |
| -1.90 | 0.000685 | 0.00285 | 0.000262 | 0.000137 | 0.000144 |
| -1.65 | 0.000956 | 0.0035 | 0.000334 | 0.00017 | 0.000175 |
| -1.40 | 0.00105 | 0.00319 | 0.000452 | 0.000213 | 0.000215 |
| -1.15 | 0.00102 | 0.00255 | 0.000665 | 0.000275 | 0.000267 |
| -0.90 | 0.00112 | 0.00244 | 0.00108 | 0.000371 | 0.00034 |
| -0.65 | 0.0015 | 0.00299 | 0.00189 | 0.000549 | 0.000454 |
| -0.40 | 0.00223 | 0.00391 | 0.00322 | 0.00093 | 0.000654 |
| -0.15 | 0.00337 | 0.00496 | 0.00493 | 0.00173 | 0.00107 |
| +0.10 | 0.00482 | 0.00608 | 0.00662 | 0.00303 | 0.00204 |
| +0.35 | 0.00629 | 0.00718 | 0.00802 | 0.00447 | 0.00393 |
| +0.60 | 0.00748 | 0.00808 | 0.00903 | 0.00526 | 0.00641 |
| +0.85 | 0.00811 | 0.0087 | 0.00963 | 0.00505 | 0.0081 |
| +1.10 | 0.00816 | 0.00897 | 0.00989 | 0.00433 | 0.00817 |
| +1.35 | 0.00793 | 0.00878 | 0.00986 | 0.00379 | 0.00739 |
| +1.60 | 0.00779 | 0.00821 | 0.00958 | 0.00375 | 0.00658 |
| +1.85 | 0.00787 | 0.00745 | 0.00897 | 0.00429 | 0.00592 |
| +2.10 | 0.00803 | 0.00656 | 0.00791 | 0.00533 | 0.00556 |
| +2.35 | 0.00804 | 0.00557 | 0.00664 | 0.00664 | 0.00569 |
| +2.60 | 0.00783 | 0.00458 | 0.00554 | 0.00799 | 0.00635 |
| +2.85 | 0.00755 | 0.00371 | 0.00488 | 0.00928 | 0.00747 |
| +3.10 | 0.0073 | 0.00308 | 0.00463 | 0.0105 | 0.00874 |
| +3.35 | 0.00699 | 0.00279 | 0.00463 | 0.0114 | 0.00978 |
| +3.60 | 0.00657 | 0.00281 | 0.0047 | 0.0121 | 0.0104 |
| +3.85 | 0.00612 | 0.00298 | 0.00468 | 0.0124 | 0.0105 |
| +4.10 | 0.00576 | 0.00321 | 0.00452 | 0.0124 | 0.0103 |
| +4.35 | 0.00552 | 0.00356 | 0.00428 | 0.0123 | 0.0098 |
| +4.60 | 0.00536 | 0.0041 | 0.00416 | 0.0119 | 0.00914 |
| +4.85 | 0.00529 | 0.00469 | 0.00432 | 0.0114 | 0.0086 |
| +5.10 | 0.00526 | 0.00514 | 0.00474 | 0.0106 | 0.00835 |
| +5.35 | 0.00528 | 0.0054 | 0.00523 | 0.00985 | 0.00848 |
| +5.60 | 0.00534 | 0.00563 | 0.00561 | 0.00929 | 0.00891 |
| +5.85 | 0.00546 | 0.00589 | 0.00586 | 0.00871 | 0.00928 |
| +6.10 | 0.00561 | 0.00606 | 0.00604 | 0.00803 | 0.00925 |
| +6.35 | 0.00579 | 0.00606 | 0.0062 | 0.00737 | 0.0088 |
| +6.60 | 0.00598 | 0.006 | 0.00636 | 0.00689 | 0.00809 |
| +6.85 | 0.00615 | 0.00596 | 0.00651 | 0.00659 | 0.0073 |
| +7.10 | 0.00625 | 0.00599 | 0.00658 | 0.00643 | 0.00666 |
| +7.35 | 0.0063 | 0.00608 | 0.00656 | 0.00628 | 0.00631 |
| +7.60 | 0.0063 | 0.00619 | 0.00648 | 0.00607 | 0.00633 |
| +7.85 | 0.00626 | 0.00632 | 0.00652 | 0.00576 | 0.00666 |
| +8.10 | 0.00619 | 0.00644 | 0.00671 | 0.00541 | 0.00702 |
| +8.35 | 0.00614 | 0.00646 | 0.00688 | 0.00512 | 0.00706 |
| +8.60 | 0.00614 | 0.00638 | 0.00689 | 0.00496 | 0.0067 |
| +8.85 | 0.00617 | 0.00626 | 0.00671 | 0.00489 | 0.00619 |
| +9.10 | 0.00615 | 0.00611 | 0.00645 | 0.00484 | 0.00584 |
| +9.35 | 0.00607 | 0.00602 | 0.00615 | 0.00475 | 0.00573 |
| +9.60 | 0.00601 | 0.00603 | 0.00585 | 0.00469 | 0.00584 |
| +9.85 | 0.006 | 0.00605 | 0.0056 | 0.00473 | 0.00611 |
| +10.10 | 0.00602 | 0.00595 | 0.00541 | 0.00488 | 0.0063 |
| +10.35 | 0.00604 | 0.00572 | 0.00524 | 0.00511 | 0.00624 |
| +10.60 | 0.00607 | 0.00544 | 0.00512 | 0.00535 | 0.0061 |
| +10.85 | 0.00616 | 0.00527 | 0.00513 | 0.00564 | 0.00608 |
| +11.10 | 0.00629 | 0.00527 | 0.00531 | 0.006 | 0.00619 |
| +11.35 | 0.00647 | 0.0055 | 0.00567 | 0.00638 | 0.00633 |
| +11.60 | 0.0067 | 0.00588 | 0.00614 | 0.00667 | 0.00641 |
| +11.85 | 0.00698 | 0.00629 | 0.0066 | 0.00682 | 0.00647 |
| +12.10 | 0.00723 | 0.00657 | 0.00693 | 0.00686 | 0.00664 |
| +12.35 | 0.00742 | 0.00673 | 0.00715 | 0.00687 | 0.00692 |
| +12.60 | 0.00757 | 0.00685 | 0.00735 | 0.00691 | 0.00724 |
| +12.85 | 0.00776 | 0.00702 | 0.00759 | 0.00698 | 0.00744 |
| +13.10 | 0.00804 | 0.00728 | 0.00785 | 0.00703 | 0.00742 |
| +13.35 | 0.00837 | 0.00753 | 0.00801 | 0.00707 | 0.00722 |
| +13.60 | 0.0087 | 0.00764 | 0.00803 | 0.00722 | 0.00699 |
| +13.85 | 0.00903 | 0.00765 | 0.00797 | 0.00741 | 0.00689 |
| +14.10 | 0.00933 | 0.00777 | 0.00783 | 0.00756 | 0.00693 |
| +14.35 | 0.0095 | 0.00807 | 0.00767 | 0.00765 | 0.00701 |
| +14.60 | 0.00948 | 0.00841 | 0.00768 | 0.00771 | 0.00707 |
| +14.85 | 0.00932 | 0.0086 | 0.00793 | 0.00769 | 0.00708 |
| +15.10 | 0.00916 | 0.00866 | 0.00821 | 0.00754 | 0.00708 |
| +15.35 | 0.00909 | 0.00875 | 0.00826 | 0.00739 | 0.00707 |
| +15.60 | 0.00921 | 0.00904 | 0.00821 | 0.0074 | 0.00701 |
| +15.85 | 0.0095 | 0.00947 | 0.00842 | 0.00756 | 0.0069 |
| +16.10 | 0.00985 | 0.0099 | 0.009 | 0.00781 | 0.00681 |
| +16.35 | 0.0102 | 0.0103 | 0.00961 | 0.00804 | 0.00687 |
| +16.60 | 0.0104 | 0.0107 | 0.01 | 0.00817 | 0.00709 |
| +16.85 | 0.0105 |  | 0.0104 | 0.00816 | 0.00735 |
| +17.10 | 0.0104 |  | 0.0107 | 0.00809 | 0.00762 |
| +17.35 |  |  | 0.0109 | 0.00808 | 0.0079 |
| +17.60 |  |  | 0.0109 | 0.00815 | 0.00808 |
| +17.85 |  |  | 0.0108 | 0.00827 | 0.00803 |
| +18.10 |  |  |  | 0.00837 | 0.00778 |
| +18.35 |  |  |  | 0.00839 | 0.00753 |
| +18.60 |  |  |  | 0.00829 | 0.0074 |
| +18.85 |  |  |  | 0.00809 | 0.00742 |
| +19.10 |  |  |  |  | 0.00746 |
| +19.35 |  |  |  |  | 0.00749 |

| Element | Phase | Reference | Up to five most prominent maxima, in eV (height in Mb) | Misfit to the reference (%) | Shift that aligns them (eV) |
| --- | --- | --- | --- | --- | --- |
| Mg | RbMg2Tl4HgI10 (F1) | MgTl4I6 | -0.2 (0.558), +4.4 (0.26), +8.3 (0.158), +13.1 (0.232) | 28.8 | shapes differ |
| Mg | MgTl4I6 | MgTl4I6 | +1.1 (0.758), +5.8 (0.157), +11.9 (0.175), +16.1 (0.204) | the reference |  |
| Mg | RbMgI3 | MgTl4I6 | +0.8 (0.957), +7.6 (0.172) | 21.6 | shapes differ |
| Mg | MgI2 | MgTl4I6 | +0.9 (0.989), +7.4 (0.208), +10.3 (0.175) | 22.2 | shapes differ |
| Rb | RbMg2Tl4HgI10 (F1) | RbMg2Tl4HgI10 (F1) | +0.9 (0.0376), +10.5 (0.0185) | the reference |  |
| I | RbMg2Tl4HgI10 (F1) | Tl4HgI6 | +1.0 (0.00819), +14.4 (0.00952) | 20.7 | shapes differ |
| I | Tl4HgI6 | Tl4HgI6 | -1.6 (0.00351), +1.1 (0.00897), +8.3 (0.00646) | the reference |  |
| I | MgTl4I6 | Tl4HgI6 | +1.2 (0.00991), +8.5 (0.00691), +13.5 (0.00804) | 15.9 | shapes differ |
| I | RbMgI3 | Tl4HgI6 | +0.6 (0.00529), +4.0 (0.0125), +18.2 (0.0084) | 31.9 | shapes differ |
| I | MgI2 | Tl4HgI6 | +1.0 (0.00831), +3.8 (0.0106), +5.9 (0.00933), +8.2 (0.0071), +17.6 (0.00809) | 32.1 | shapes differ |

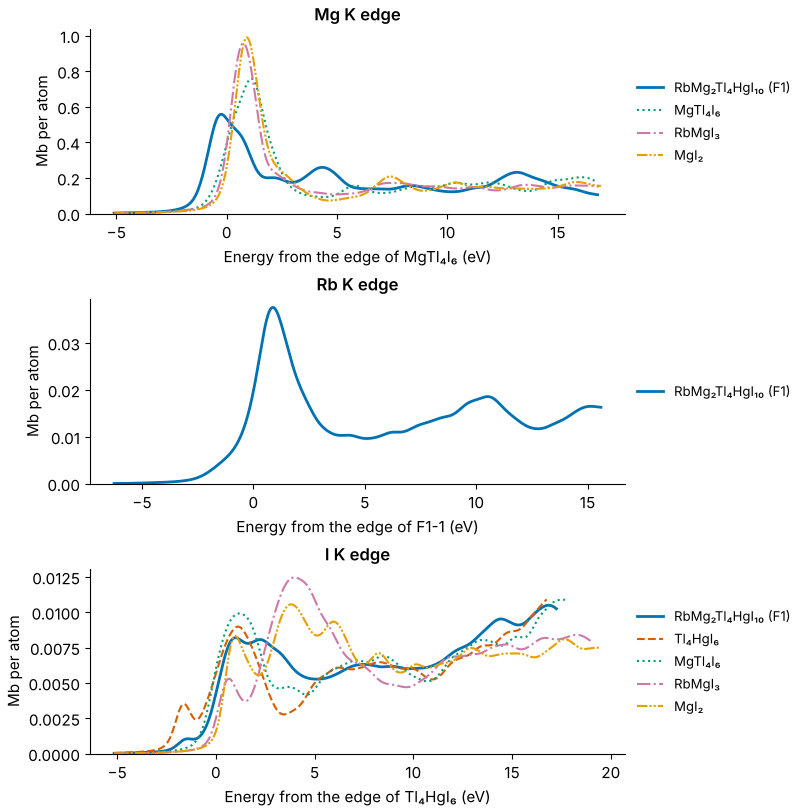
The K edges of a powder of RbMg2Tl4HgI10 (F1) and of its competing phases, with a whole core hole, in r²SCAN. Lines are broadened by a Gaussian of 0.7 eV and a Lorentzian of 0.4 eV. The hole's lifetime isn't included, and would blur a heavy element's edge much more.

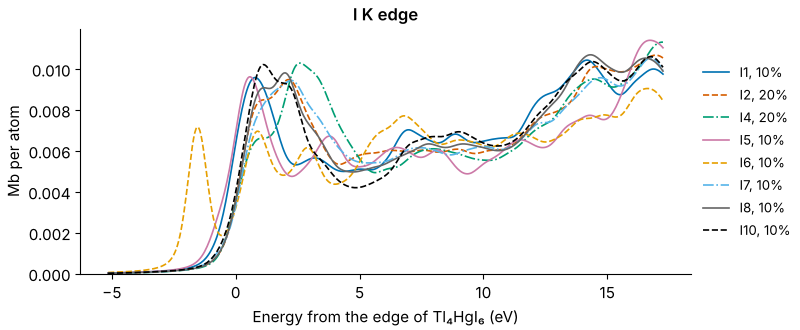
The K edges of single sites of RbMg2Tl4HgI10 (F1-1), each with the share of the element's atoms that it stands for.


Each is the whole time from the start to the converged result. Like runs can differ several times over from one machine to another.

```
```

Further known sources of error: the limited number of empty bands.

